# Simulated properties of Si3SnGeO9, polymorph F1 (part 4 of 5)

The nominal charges in Si3SnGeO9 are Si +4, Sn +2, Ge +4 and O -2. A structure search gave the polymorphs and their orderings their names. “The learned potential” is the interatomic potential of that search. PET-MAD and PET-OMat are open learned potentials, and are named wherever they're used. Our DFT code, like VASP, is a plane-wave DFT code. These logs supplement a report on the compound, whose other calculations supply the inputs that aren't derived here.

F1-28, an ordering of polymorph F1, as relaxed in r²SCAN+rVV10 with no U, in fractional coordinates:
P1; a 4.975, b 8.229, c 19.475, α 95.2, β 93.2, γ 92.9
Si 0.296 0.870 0.354
Si 0.258 0.666 0.610
Si 0.747 0.335 0.391
Si 0.232 0.295 0.604
Si 0.789 0.710 0.398
Si 0.259 0.177 0.450
Si 0.747 0.821 0.551
Si 0.318 0.365 0.849
Si 0.662 0.634 0.148
Si 0.742 0.840 0.893
Si 0.169 0.785 0.103
Si 0.813 0.210 0.894
Sn 0.695 0.585 0.745
Sn 0.304 0.413 0.257
Sn 0.693 0.063 0.246
Sn 0.304 0.931 0.757
Ge 0.722 0.133 0.651
Ge 0.252 0.159 0.106
Ge 0.256 0.673 0.949
Ge 0.740 0.332 0.047
O 0.006 0.781 0.601
O 0.515 0.305 0.444
O 0.338 0.995 0.424
O 0.546 0.307 0.633
O 0.181 0.190 0.529
O 0.835 0.810 0.473
O 0.999 0.220 0.402
O 0.490 0.692 0.556
O 0.659 0.002 0.575
O 0.480 0.715 0.368
O 0.984 0.796 0.346
O 0.063 0.201 0.659
O 0.140 0.478 0.597
O 0.861 0.523 0.404
O 0.621 0.290 0.313
O 0.389 0.711 0.688
O 0.642 0.044 0.724
O 0.370 0.956 0.287
O 0.005 0.304 0.108
O 0.530 0.816 0.952
O 0.368 0.484 0.921
O 0.477 0.790 0.136
O 0.129 0.669 0.030
O 0.869 0.326 0.966
O 0.985 0.715 0.893
O 0.481 0.177 0.041
O 0.610 0.516 0.075
O 0.503 0.210 0.863
O 0.008 0.288 0.840
O 0.973 0.706 0.156
O 0.086 0.967 0.089
O 0.876 0.024 0.905
O 0.587 0.798 0.817
O 0.410 0.198 0.188
O 0.594 0.545 0.214
O 0.390 0.452 0.782
Si has 4 O at 1.58–1.65 Å; Sn has 3 O at 2.03–2.24 Å; Ge has 4 O at 1.71–1.77 Å.
By those neighbours, the Si polyhedra share corners with one another and form chains and sheets; the Sn polyhedra share edges with one another and form isolated groups; the Ge polyhedra share corners with one another and form isolated groups and chains. All the bonds between cations and anions together form a three-dimensional network.

F1-1, one ordering of polymorph F1, as relaxed in r²SCAN+rVV10 with no U, in fractional coordinates:
P-1; a 4.986, b 8.206, c 19.466, α 95.3, β 93.0, γ 92.9
Si 2i 0.292 0.869 0.353
Si 2i 0.261 0.664 0.609
Si 2i 0.215 0.289 0.603
Si 2i 0.250 0.176 0.449
Si 2i 0.342 0.363 0.851
Si 2i 0.164 0.787 0.103
Sn 2i 0.701 0.587 0.743
Sn 2i 0.691 0.065 0.246
Ge 2i 0.254 0.161 0.104
Ge 2i 0.256 0.664 0.952
O 2i 0.011 0.780 0.598
O 2i 0.504 0.306 0.444
O 2i 0.332 0.995 0.423
O 2i 0.522 0.285 0.633
O 2i 0.170 0.184 0.528
O 2i 0.982 0.794 0.345
O 2i 0.146 0.476 0.595
O 2i 0.615 0.292 0.313
O 2i 0.633 0.044 0.714
O 2i 0.006 0.307 0.108
O 2i 0.515 0.819 0.960
O 2i 0.392 0.481 0.923
O 2i 0.470 0.792 0.136
O 2i 0.119 0.665 0.033
O 2i 0.034 0.287 0.843
O 2i 0.087 0.969 0.087
O 2i 0.589 0.800 0.813
O 2i 0.589 0.549 0.215
Si has 4 O at 1.58–1.65 Å; Sn has 3 O at 2.03–2.23 Å; Ge has 4 O at 1.73–1.76 Å.
By those neighbours, the Si polyhedra share corners with one another and form chains and sheets; the Sn polyhedra share edges with one another and form isolated groups; the Ge polyhedra share corners with one another and form chains. All the bonds between cations and anions together form a three-dimensional network.

F1-127, an ordering of polymorph F1, as relaxed in r²SCAN+rVV10 with no U, in fractional coordinates:
P1; a 4.969, b 8.223, c 19.441, α 95.5, β 93.2, γ 92.9
Si 0.313 0.865 0.349
Si 0.743 0.340 0.391
Si 0.197 0.292 0.602
Si 0.806 0.711 0.395
Si 0.745 0.829 0.546
Si 0.307 0.365 0.852
Si 0.699 0.629 0.150
Si 0.255 0.163 0.109
Si 0.742 0.840 0.892
Si 0.203 0.787 0.106
Si 0.797 0.210 0.898
Si 0.744 0.322 0.052
Sn 0.691 0.576 0.747
Sn 0.302 0.429 0.256
Sn 0.691 0.081 0.244
Sn 0.292 0.923 0.758
Ge 0.691 0.134 0.649
Ge 0.256 0.666 0.605
Ge 0.258 0.175 0.449
Ge 0.258 0.677 0.951
O 0.000 0.804 0.601
O 0.528 0.321 0.451
O 0.370 0.986 0.420
O 0.511 0.308 0.632
O 0.144 0.172 0.531
O 0.849 0.819 0.469
O 0.984 0.213 0.393
O 0.503 0.687 0.546
O 0.630 0.004 0.572
O 0.497 0.709 0.362
O 0.001 0.793 0.342
O 0.028 0.209 0.660
O 0.100 0.471 0.588
O 0.878 0.524 0.404
O 0.592 0.297 0.315
O 0.395 0.706 0.690
O 0.615 0.045 0.722
O 0.383 0.951 0.282
O 0.002 0.277 0.100
O 0.529 0.822 0.953
O 0.367 0.486 0.923
O 0.514 0.783 0.135
O 0.144 0.676 0.033
O 0.834 0.313 0.973
O 0.985 0.714 0.895
O 0.486 0.194 0.055
O 0.662 0.503 0.079
O 0.489 0.208 0.865
O 0.993 0.297 0.846
O 0.008 0.707 0.159
O 0.140 0.974 0.096
O 0.876 0.024 0.904
O 0.588 0.794 0.817
O 0.385 0.206 0.187
O 0.623 0.542 0.216
O 0.379 0.449 0.785
Si has 4 O at 1.58–1.64 Å; Sn has 3 O at 2.04–2.25 Å; Ge has 4 O at 1.70–1.78 Å.
By those neighbours, the Si polyhedra share corners with one another and form isolated groups, chains and sheets; the Sn polyhedra share edges with one another and form isolated groups; no two Ge share an anion. All the bonds between cations and anions together form a three-dimensional network.

A calculation below may use another cell or other axes, or relax the structure again.

## Thermal expansion and heat capacity of polymorph F1

The phonons here are calculated in the learned interatomic potential that was used for the structure search.

A harmonic crystal doesn't expand. A real one does because its frequencies change with strain, so that straining it can lower the phonons' free energy at the cost of some elastic energy. Two routes are taken. The first expands to first order about the static structure, which gives every direction. The second finds the least of the free energy over several volumes, which also gives the bulk modulus against temperature, but it keeps the static shape of the cell at each volume. Neither includes the change of frequency that the phonons' own amplitudes bring.

Polymorph F1 is an ensemble of orderings. The values are for ordering F1-28 (P1, 56 atoms), ordering F1-1 (P-1, 56 atoms) and ordering F1-127 (P1, 56 atoms), which stand for 66%, 17% and 13% of its weight at 300 K, each for itself and for any uncalculated orderings that are assigned to it. Its values are their averages with those weights, scaled to add up to one, at every temperature, and a spread is their weighted standard deviation. Each is a periodic ordering, so disorder within a crystal isn't included.

### Ordering F1-28

The ordering (P1, 56 atoms) was taken from DFT and relaxed again in the learned potential, since phonons need a structure at rest in the forces that are used. Its volume went from 14.134 to 14.483 Å³ per atom, a change of 2.5%, and the furthest that an atom moved within the cell was 0.149 Å. The conventional cell is then a = 4.983, b = 8.307 and c = 19.713 Å, with α = 94.9°, β = 92.8° and γ = 92.5°.

The force constants come from moving each of the 56 atoms of the primitive cell by ±0.02 Å along three axes, in a supercell of 2968 atoms whose shortest repeat is 37.2 Å. On a mesh of 12×8×4 wave vectors, which avoids Γ, the frequencies reach 37.10 THz and average 14.95 THz. The lowest is 0.14 THz, so none on this mesh is imaginary.

The softest interpolated modes were calculated again in supercells that hold their wave vectors, which are given in the conventional cell's reciprocal axes.

| q | Atoms in the supercell | Lowest mode as interpolated (THz) | Calculated directly (THz) |
| --- | --- | --- | --- |
| (0, 0, −1/5) | 280 | 0.18i | 0.25 |
| (0, 0, 1/4) | 224 | 0.20i | 0.31 |

The mesh's modes are spread as follows, per atom of the crystal. Each mode is divided among the elements by their shares of its kinetic energy.

| Frequency (THz) | All | O | Si | Ge | Sn |
| --- | --- | --- | --- | --- | --- |
| 0.00 to 1.24 | 0.0389 | 0.0121 | 0.0047 | 0.0051 | 0.0170 |
| 1.24 to 2.47 | 0.1815 | 0.0708 | 0.0226 | 0.0222 | 0.0659 |
| 2.47 to 3.71 | 0.2091 | 0.1049 | 0.0251 | 0.0265 | 0.0526 |
| 3.71 to 4.95 | 0.1716 | 0.0946 | 0.0227 | 0.0210 | 0.0333 |
| 4.95 to 6.18 | 0.1584 | 0.0985 | 0.0211 | 0.0164 | 0.0224 |
| 6.18 to 7.42 | 0.1411 | 0.0972 | 0.0191 | 0.0185 | 0.0063 |
| 7.42 to 8.66 | 0.1390 | 0.1011 | 0.0185 | 0.0161 | 0.0033 |
| 8.66 to 9.89 | 0.1578 | 0.1215 | 0.0211 | 0.0134 | 0.0018 |
| 9.89 to 11.13 | 0.1717 | 0.1378 | 0.0209 | 0.0112 | 0.0018 |
| 11.13 to 12.37 | 0.1565 | 0.1225 | 0.0231 | 0.0079 | 0.0031 |
| 12.37 to 13.60 | 0.1785 | 0.1370 | 0.0340 | 0.0053 | 0.0022 |
| 13.60 to 14.84 | 0.1267 | 0.0921 | 0.0277 | 0.0046 | 0.0022 |
| 14.84 to 16.08 | 0.0464 | 0.0317 | 0.0104 | 0.0035 | 0.0008 |
| 16.08 to 17.31 | 0.0899 | 0.0565 | 0.0259 | 0.0068 | 0.0007 |
| 17.31 to 18.55 | 0.0498 | 0.0291 | 0.0140 | 0.0065 | 0.0002 |
| 18.55 to 19.79 | 0.0465 | 0.0238 | 0.0174 | 0.0050 | 0.0003 |
| 19.79 to 21.02 | 0.0721 | 0.0351 | 0.0289 | 0.0080 | 0.0001 |
| 21.02 to 22.26 | 0.0482 | 0.0188 | 0.0273 | 0.0020 | 0.0001 |
| 22.26 to 23.50 | 0.0640 | 0.0231 | 0.0386 | 0.0023 | 0.0000 |
| 23.50 to 24.74 | 0.1244 | 0.0385 | 0.0832 | 0.0027 | 0.0000 |
| 24.74 to 25.97 | 0.0030 | 0.0007 | 0.0023 | 0.0000 | 0.0000 |
| 25.97 to 27.21 | 0.0357 | 0.0309 | 0.0009 | 0.0039 | 0.0001 |
| 27.21 to 28.45 | 0.0536 | 0.0385 | 0.0137 | 0.0014 | 0.0000 |
| 28.45 to 29.68 | 0.0444 | 0.0323 | 0.0114 | 0.0007 | 0.0000 |
| 29.68 to 30.92 | 0.0806 | 0.0631 | 0.0158 | 0.0017 | 0.0000 |
| 30.92 to 32.16 | 0.1200 | 0.0886 | 0.0310 | 0.0004 | 0.0001 |
| 32.16 to 33.39 | 0.0962 | 0.0747 | 0.0208 | 0.0007 | 0.0000 |
| 33.39 to 34.63 | 0.0964 | 0.0757 | 0.0202 | 0.0004 | 0.0000 |
| 34.63 to 35.87 | 0.0624 | 0.0495 | 0.0127 | 0.0002 | 0.0000 |
| 35.87 to 37.10 | 0.0358 | 0.0280 | 0.0077 | 0.0000 | 0.0000 |

#### Heat capacity and entropy

With x = hν/kT, a mode adds k·x²eˣ/(eˣ − 1)² to the heat capacity, k[x/(eˣ − 1) − ln(1 − e⁻ˣ)] to the entropy, and hν/2 + kT ln(1 − e⁻ˣ) to the free energy. These are averaged over the mesh, and given per atom. The mean square frequency is 333.76 THz², which corresponds to a Debye temperature of (h/k)·√(5⟨ν²⟩/3) = 1132 K.

| T (K) | Free energy (meV) | Energy (meV) | Entropy (k) | Cv (k) | Cv (J/(g K)) |
| --- | --- | --- | --- | --- | --- |
| 0 | 92.76 | 92.76 | 0.0000 | 0.0000 | 0.0000 |
| 30 | 92.71 | 92.90 | 0.0759 | 0.1690 | 0.0469 |
| 40 | 92.62 | 93.09 | 0.1381 | 0.2684 | 0.0745 |
| 50 | 92.47 | 93.37 | 0.2085 | 0.3659 | 0.1015 |
| 75 | 91.81 | 94.41 | 0.4011 | 0.5964 | 0.1655 |
| 100 | 90.73 | 95.92 | 0.6024 | 0.8110 | 0.2250 |
| 125 | 89.22 | 97.89 | 0.8049 | 1.0078 | 0.2796 |
| 150 | 87.27 | 100.25 | 1.0046 | 1.1849 | 0.3287 |
| 200 | 82.10 | 106.03 | 1.3882 | 1.4854 | 0.4121 |
| 250 | 75.34 | 112.97 | 1.7468 | 1.7297 | 0.4799 |
| 300 | 67.09 | 120.87 | 2.0805 | 1.9310 | 0.5357 |
| 350 | 57.45 | 129.56 | 2.3910 | 2.0968 | 0.5817 |
| 400 | 46.51 | 138.90 | 2.6802 | 2.2329 | 0.6194 |
| 450 | 34.38 | 148.77 | 2.9499 | 2.3444 | 0.6504 |
| 500 | 21.12 | 159.07 | 3.2018 | 2.4359 | 0.6758 |
| 600 | −8.48 | 180.69 | 3.6588 | 2.5736 | 0.7140 |
| 700 | −41.79 | 203.31 | 4.0632 | 2.6691 | 0.7405 |
| 800 | −78.39 | 226.62 | 4.4242 | 2.7370 | 0.7593 |
| 900 | −117.94 | 250.43 | 4.7496 | 2.7866 | 0.7731 |
| 1000 | −160.16 | 274.61 | 5.0452 | 2.8238 | 0.7834 |

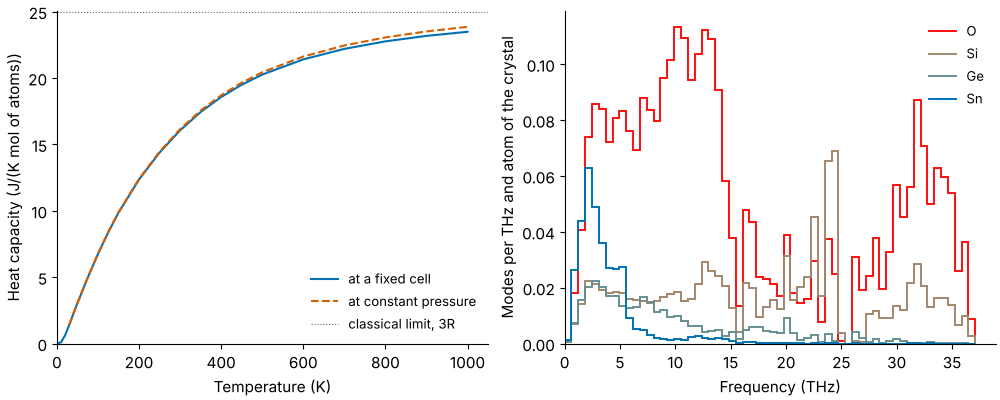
The lattice's heat capacity in ordering F1-28 (left), and the density of the phonons from which it comes, divided among the elements by their shares of each mode's kinetic energy (right).

#### Stiffness

The cell was strained by ±0.6% in each of the six Voigt directions, with shears as engineering strains, and its atoms were relaxed each time. x, y and z are the Cartesian axes in which the conventional cell's unit vectors are a = (1.000, 0.001, −0.001), b = (−0.044, 0.999, 0.002), c = (−0.048, −0.089, 0.995). Stresses are in GPa, and positive in tension.

| Strain | xx | yy | zz | yz | xz | xy | Energy (meV/atom) | Largest shift (Å) |
| --- | --- | --- | --- | --- | --- | --- | --- | --- |
| +xx | 0.485 | 0.104 | 0.062 | −0.060 | −0.014 | −0.021 | 0.137 | 0.027 |
| −xx | −0.488 | −0.112 | −0.068 | 0.061 | 0.016 | 0.018 | 0.132 | 0.026 |
| +yy | 0.106 | 0.333 | 0.015 | −0.033 | −0.032 | 0.016 | 0.090 | 0.049 |
| −yy | −0.111 | −0.340 | −0.022 | 0.032 | 0.031 | −0.013 | 0.092 | 0.049 |
| +zz | 0.064 | 0.015 | 0.200 | −0.024 | −0.009 | −0.045 | 0.060 | 0.048 |
| −zz | −0.066 | −0.023 | −0.214 | 0.018 | 0.013 | 0.046 | 0.062 | 0.047 |
| +yz | −0.060 | −0.035 | −0.023 | 0.160 | 0.024 | −0.021 | 0.049 | 0.019 |
| −yz | 0.062 | 0.030 | 0.020 | −0.163 | −0.024 | 0.020 | 0.049 | 0.018 |
| +xz | −0.016 | −0.033 | −0.012 | 0.024 | 0.138 | −0.042 | 0.042 | 0.018 |
| −xz | 0.014 | 0.030 | 0.010 | −0.023 | −0.138 | 0.043 | 0.042 | 0.017 |
| +xy | −0.018 | 0.014 | −0.045 | −0.021 | −0.042 | 0.194 | 0.058 | 0.019 |
| −xy | 0.020 | −0.015 | 0.046 | 0.020 | 0.042 | −0.194 | 0.053 | 0.019 |

Each column of the stiffness is the difference between two such stresses over 0.012. So C₁₁ = (0.485 − (−0.488))/0.012 = 81.1 GPa. Making the matrix symmetric and giving it the relaxed structure's symmetry changes no entry by more than 0.1 GPa.

| C (GPa) | xx | yy | zz | yz | xz | xy |
| --- | --- | --- | --- | --- | --- | --- |
| xx | 81.1 | 18.0 | 10.8 | −10.1 | −2.5 | −3.2 |
| yy | 18.0 | 56.1 | 3.1 | −5.4 | −5.2 | 2.4 |
| zz | 10.8 | 3.1 | 34.6 | −3.6 | −1.8 | −7.6 |
| yz | −10.1 | −5.4 | −3.6 | 26.9 | 4.0 | −3.4 |
| xz | −2.5 | −5.2 | −1.8 | 4.0 | 23.0 | −7.0 |
| xy | −3.2 | 2.4 | −7.6 | −3.4 | −7.0 | 32.3 |

Its least eigenvalue is 17.3 GPa, so it resists every strain. Its inverse is the compliance S, and one over the sum of S's upper left nine entries is the static bulk modulus under even pressure, 19.6 GPa.

#### Grüneisen parameters

The force constants were calculated again in each of the twelve strained cells. A mode with eigenvector e and angular frequency ω then has γᵢ = −⟨e|∂D/∂εᵢ|e⟩/(2ω²) = −∂ln ω/∂εᵢ, where D is the dynamical matrix, and its volume parameter is the mean of γ along x, y and z. The optical modes at Γ are these. Modes within 0.005 THz share their mean. No separate long-range electric term is added to the phonons, so the splitting of longitudinal from transverse optical modes is missing at Γ and rough near it.

| Mode | THz | Mostly | γ xx | γ yy | γ zz | γ volume |
| --- | --- | --- | --- | --- | --- | --- |
| 4 | 0.93 | O 36% | −0.17 | −0.02 | 0.97 | 0.26 |
| 5 | 1.05 | O 38% | 3.10 | 1.01 | 5.53 | 3.21 |
| 6 | 1.22 | Sn 47% | −1.02 | 1.65 | 2.58 | 1.07 |
| 7 | 1.28 | O 42% | 0.21 | 0.44 | 2.04 | 0.90 |
| 8 | 1.39 | O 48% | −1.14 | 2.12 | 3.41 | 1.46 |
| 9 | 1.43 | O 48% | 0.13 | 0.74 | 1.66 | 0.84 |
| 10 | 1.59 | O 49% | −1.00 | 3.54 | 1.73 | 1.42 |
| 11 | 1.78 | O 59% | −0.15 | 2.10 | 0.01 | 0.65 |
| 12 | 1.93 | O 59% | 0.62 | 1.23 | 0.16 | 0.67 |
| 13 | 2.01 | O 44% | 0.71 | 1.46 | 0.84 | 1.00 |
| 14 | 2.12 | O 43% | 0.58 | 0.31 | 1.14 | 0.68 |
| 15 | 2.16 | O 43% | 0.08 | 0.71 | 1.17 | 0.65 |
| 16 | 2.21 | O 43% | 0.37 | 1.68 | 0.98 | 1.01 |
| 17 | 2.45 | Sn 50% | 1.01 | 0.39 | 1.62 | 1.01 |
| 18 | 2.54 | Sn 48% | 0.09 | 1.25 | 2.28 | 1.21 |
| 19 | 2.69 | O 43% | 0.46 | −0.20 | 1.68 | 0.65 |
| 20 | 2.79 | Sn 45% | 0.86 | −0.82 | 2.13 | 0.72 |
| 21 | 2.99 | O 72% | 0.40 | −0.22 | 2.85 | 1.01 |
| 22 | 3.12 | O 69% | 0.78 | 0.14 | 1.57 | 0.83 |
| 23 | 3.24 | O 45% | −0.18 | 0.32 | 1.73 | 0.62 |
| 24 | 3.32 | O 57% | 0.41 | 0.51 | 1.82 | 0.91 |
| 25 | 3.58 | O 56% | 0.43 | 1.25 | 1.48 | 1.05 |
| 26 | 3.64 | Sn 46% | 0.47 | 0.81 | 0.89 | 0.73 |
| 27 | 3.78 | O 41% | −0.11 | 0.55 | 0.42 | 0.29 |
| 28 | 3.97 | O 49% | 2.13 | 1.39 | 0.39 | 1.30 |
| 29 | 4.10 | O 60% | 2.46 | 0.67 | 0.87 | 1.33 |
| 30 | 4.22 | O 54% | 1.99 | 0.71 | 0.31 | 1.00 |
| 31 | 4.30 | O 56% | 1.95 | 0.19 | 0.48 | 0.87 |
| 32 | 4.46 | O 57% | 1.10 | 0.44 | 0.72 | 0.75 |
| 33 | 4.48 | O 72% | 1.52 | 0.77 | 0.91 | 1.07 |
| 34 | 4.59 | O 68% | 0.47 | 0.86 | 0.83 | 0.72 |
| 35 | 4.79 | O 64% | 0.26 | 1.36 | 0.73 | 0.78 |
| 36 | 4.95 | O 49% | 0.36 | 0.43 | 0.25 | 0.35 |
| 37 | 5.10 | O 60% | 0.27 | −0.05 | 0.14 | 0.12 |
| 38 | 5.17 | O 47% | 0.96 | 0.19 | 0.30 | 0.49 |
| 39 | 5.21 | O 61% | 0.51 | 0.17 | −0.46 | 0.07 |
| 40 | 5.28 | O 65% | 0.61 | −0.07 | −0.35 | 0.07 |
| 41 | 5.48 | O 65% | 1.47 | 0.40 | −0.01 | 0.62 |
| 42 | 5.78 | O 62% | 1.07 | 0.25 | 0.06 | 0.46 |
| 43 | 5.94 | O 67% | 0.59 | 0.07 | 0.47 | 0.38 |
| 44 | 6.48 | O 74% | 1.87 | 1.18 | 0.01 | 1.02 |
| 45 | 6.58 | O 65% | −0.06 | 0.50 | 0.23 | 0.22 |
| 46 | 6.72 | O 50% | 0.28 | −0.29 | 0.31 | 0.10 |
| 47 | 6.94 | O 77% | 0.63 | 1.84 | 0.56 | 1.01 |
| 48 | 7.00 | O 68% | 0.74 | 1.14 | 0.13 | 0.67 |
| 49 | 7.09 | O 70% | 0.45 | 0.69 | 0.10 | 0.41 |
| 50 | 7.26 | O 67% | 0.02 | 0.30 | 0.51 | 0.28 |
| 51 | 7.35 | O 70% | −0.15 | 0.35 | 0.08 | 0.09 |
| 52 | 7.73 | O 77% | −0.01 | −0.11 | 0.20 | 0.02 |
| 53 | 7.81 | O 64% | −0.14 | −0.02 | 0.11 | −0.01 |
| 54 | 7.96 | O 69% | 0.02 | 0.12 | 0.03 | 0.06 |
| 55 | 8.04 | O 63% | 0.29 | 0.36 | 0.37 | 0.34 |
| 56 | 8.23 | O 72% | 0.12 | 0.30 | 0.10 | 0.17 |
| 57 | 8.39 | O 65% | −0.02 | −0.13 | −0.14 | −0.10 |
| 58 | 8.47 | O 76% | 0.28 | 0.17 | 0.13 | 0.20 |
| 59 | 8.72 | O 73% | −0.07 | 0.18 | 0.10 | 0.07 |
| 60 | 8.86 | O 71% | 0.08 | 0.56 | 0.05 | 0.23 |
| 61 | 8.90 | O 75% | 0.80 | 0.52 | −0.28 | 0.35 |
| 62 | 8.97 | O 78% | 0.61 | 0.19 | −0.15 | 0.22 |
| 63 | 9.16 | O 83% | −0.05 | 1.35 | 0.18 | 0.49 |
| 64 | 9.31 | O 77% | 0.44 | 0.61 | −0.06 | 0.33 |
| 65 | 9.52 | O 75% | 0.18 | 0.30 | −0.03 | 0.15 |
| 66 | 9.69 | O 80% | 0.08 | 0.86 | −0.18 | 0.25 |
| 67 | 9.87 | O 81% | 0.73 | 0.15 | −0.12 | 0.25 |
| 68 | 10.03 | O 80% | −0.05 | 0.46 | 0.06 | 0.16 |
| 69 | 10.16 | O 75% | 0.01 | 0.22 | 0.18 | 0.14 |
| 70 | 10.26 | O 86% | 0.06 | 0.25 | −0.13 | 0.06 |
| 71 | 10.35 | O 89% | −0.17 | 0.28 | −0.07 | 0.02 |
| 72 | 10.52 | O 85% | 0.27 | 0.27 | −0.07 | 0.16 |
| 73 | 10.63 | O 85% | 0.72 | 0.12 | 0.33 | 0.39 |
| 74 | 10.73 | O 84% | −0.12 | 0.22 | 0.31 | 0.14 |
| 75 | 10.98 | O 88% | −0.11 | 0.25 | 0.32 | 0.15 |
| 76 | 11.10 | O 86% | 0.09 | 0.25 | 0.26 | 0.20 |
| 77 | 11.24 | O 83% | 0.13 | 0.66 | 0.22 | 0.34 |
| 78 | 11.43 | O 84% | 0.02 | 0.20 | 0.05 | 0.09 |
| 79 | 11.64 | O 82% | 0.65 | 0.42 | 0.13 | 0.40 |
| 80 | 11.66 | O 73% | 0.82 | 0.49 | 0.11 | 0.47 |
| 81 | 11.80 | O 80% | 0.46 | 0.66 | 0.17 | 0.43 |
| 82 | 11.96 | O 78% | 0.42 | 0.34 | 0.36 | 0.37 |
| 83 | 12.06 | O 78% | 0.11 | 0.31 | 0.05 | 0.16 |
| 84 | 12.20 | O 74% | 0.53 | 0.28 | 0.04 | 0.28 |
| 85 | 12.23 | O 73% | 0.33 | 0.25 | 0.06 | 0.21 |
| 86 | 12.43 | O 76% | 0.36 | 0.14 | 0.27 | 0.25 |
| 87 | 12.62 | O 75% | 0.21 | 0.42 | 0.04 | 0.22 |
| 88 | 12.70 | O 73% | −0.07 | 0.39 | 0.55 | 0.29 |
| 89 | 12.75 | O 82% | 0.71 | 0.55 | 0.21 | 0.49 |
| 90 | 12.86 | O 83% | 0.67 | 0.45 | 0.22 | 0.44 |
| 91 | 12.92 | O 71% | 0.48 | 0.16 | 0.12 | 0.25 |
| 92 | 13.08 | O 76% | 0.59 | 0.15 | −0.01 | 0.24 |
| 93 | 13.20 | O 80% | 0.41 | 0.25 | 0.17 | 0.28 |
| 94 | 13.36 | O 79% | 0.49 | 0.16 | 0.26 | 0.30 |
| 95 | 13.49 | O 77% | 0.34 | 0.24 | 0.29 | 0.29 |
| 96 | 13.60 | O 71% | 0.34 | 0.47 | 0.32 | 0.38 |
| 97 | 13.70 | O 67% | 0.39 | 0.35 | 0.17 | 0.30 |
| 98 | 13.76 | O 70% | 0.37 | 0.45 | 0.08 | 0.30 |
| 99 | 13.94 | O 77% | 0.80 | 0.46 | 0.29 | 0.52 |
| 100 | 14.16 | O 75% | 0.39 | 0.14 | 0.12 | 0.22 |
| 101 | 14.26 | O 70% | 0.35 | 0.43 | −0.05 | 0.24 |
| 102 | 14.41 | O 67% | 0.33 | 0.41 | 0.31 | 0.35 |
| 103 | 14.58 | O 69% | 0.59 | 0.51 | 0.26 | 0.45 |
| 104 | 14.98 | O 67% | 0.86 | 0.31 | 0.16 | 0.44 |
| 105 | 15.23 | O 70% | 0.60 | 0.28 | 0.22 | 0.37 |
| 106 | 15.85 | O 68% | 0.61 | 0.48 | 0.28 | 0.46 |
| 107 | 16.42 | O 64% | 0.54 | 0.10 | 0.42 | 0.35 |
| 108 | 16.50 | O 64% | 0.60 | 0.27 | 0.34 | 0.40 |
| 109 | 16.63 | O 62% | 0.62 | 0.20 | 0.34 | 0.39 |
| 110 | 16.82 | O 60% | 0.43 | 0.36 | 0.22 | 0.34 |
| 111 | 17.16 | O 59% | 0.63 | 0.33 | 0.39 | 0.45 |
| 112 | 18.01 | O 64% | 0.94 | 0.33 | 0.40 | 0.55 |
| 113 | 18.31 | O 55% | 0.23 | 0.32 | 0.02 | 0.19 |
| 114 | 18.52 | O 52% | 0.62 | 0.49 | 0.31 | 0.47 |
| 115 | 19.11 | O 46% | 0.26 | 0.33 | 0.19 | 0.26 |
| 116 | 19.78 | O 50% | 0.33 | 0.40 | −0.12 | 0.20 |
| 117 | 19.97 | O 43% | 0.40 | 0.81 | 0.16 | 0.46 |
| 118 | 20.24 | O 54% | 0.80 | 0.46 | 0.00 | 0.42 |
| 119 | 20.60 | O 48% | 0.79 | 0.33 | 0.17 | 0.43 |
| 120 | 21.14 | Si 53% | 0.32 | 0.45 | 0.00 | 0.25 |
| 121 | 22.03 | Si 48% | 0.36 | 0.55 | 0.15 | 0.35 |
| 122 | 22.36 | Si 57% | 0.43 | 0.50 | 0.17 | 0.37 |
| 123 | 22.47 | Si 58% | 0.42 | 0.54 | 0.12 | 0.36 |
| 124 | 22.63 | Si 63% | 0.49 | 0.57 | 0.10 | 0.38 |
| 125 | 22.77 | Si 75% | 0.18 | 0.38 | 0.31 | 0.29 |
| 126 | 23.47 | Si 80% | 0.44 | 0.33 | 0.11 | 0.30 |
| 127 | 23.78 | Si 80% | 0.59 | 0.22 | 0.18 | 0.33 |
| 128 | 23.96 | Si 58% | 0.46 | 0.30 | 0.16 | 0.31 |
| 129 | 24.13 | Si 70% | 0.63 | 0.30 | 0.13 | 0.35 |
| 130 | 24.16 | Si 69% | 0.61 | 0.29 | 0.14 | 0.35 |
| 131 | 24.33 | O 48% | 0.54 | 0.30 | 0.25 | 0.36 |
| 132 | 24.46 | Si 71% | 0.59 | 0.42 | 0.11 | 0.37 |
| 133 | 24.60 | Si 78% | 0.44 | 0.50 | 0.17 | 0.37 |
| 134 | 26.40 | O 85% | 0.19 | 0.31 | 0.18 | 0.22 |
| 135 | 26.43 | O 87% | 0.07 | 0.22 | 0.04 | 0.11 |
| 136 | 27.75 | O 75% | 0.23 | 0.06 | 0.16 | 0.15 |
| 137 | 27.80 | O 80% | 0.13 | 0.03 | 0.06 | 0.07 |
| 138 | 28.37 | O 64% | 0.36 | 0.21 | 0.32 | 0.30 |
| 139 | 28.85 | O 71% | 0.24 | 0.14 | 0.23 | 0.20 |
| 140 | 29.18 | O 71% | −0.09 | −0.23 | −0.08 | −0.13 |
| 141 | 29.36 | O 76% | 0.04 | 0.11 | −0.18 | −0.01 |
| 142 | 29.74 | O 83% | −0.06 | 0.06 | 0.05 | 0.02 |
| 143 | 30.12 | O 79% | 0.08 | −0.01 | −0.01 | 0.02 |
| 144 | 30.38 | O 76% | 0.02 | 0.02 | 0.11 | 0.05 |
| 145 | 30.76 | O 79% | −0.07 | −0.14 | −0.20 | −0.14 |
| 146 | 30.98 | O 86% | −0.03 | −0.01 | 0.04 | 0.00 |
| 147 | 31.10 | O 75% | −0.02 | −0.10 | −0.07 | −0.06 |
| 148 | 31.25 | O 76% | −0.05 | −0.22 | −0.11 | −0.13 |
| 149 | 31.41 | O 73% | 0.20 | 0.12 | 0.05 | 0.12 |
| 150 | 31.71 | O 78% | 0.10 | 0.13 | 0.05 | 0.10 |
| 151 | 31.78 | O 77% | 0.12 | 0.15 | 0.06 | 0.11 |
| 152 | 31.90 | O 76% | 0.06 | 0.09 | −0.10 | 0.02 |
| 153 | 32.08 | O 74% | 0.10 | 0.04 | 0.06 | 0.07 |
| 154 | 32.15 | O 77% | 0.06 | 0.05 | −0.07 | 0.01 |
| 155 | 32.44 | O 77% | −0.04 | −0.02 | 0.03 | −0.01 |
| 156 | 32.76 | O 78% | 0.04 | −0.11 | −0.09 | −0.05 |
| 157 | 32.83 | O 77% | 0.05 | −0.16 | 0.04 | −0.03 |
| 158 | 33.22 | O 77% | 0.04 | −0.07 | −0.14 | −0.06 |
| 159 | 33.49 | O 80% | 0.01 | −0.17 | −0.13 | −0.10 |
| 160 | 33.55 | O 82% | 0.00 | −0.17 | −0.13 | −0.10 |
| 161 | 34.01 | O 74% | 0.00 | 0.01 | −0.08 | −0.02 |
| 162 | 34.35 | O 77% | −0.04 | −0.13 | −0.01 | −0.06 |
| 163 | 34.42 | O 83% | −0.06 | −0.22 | −0.16 | −0.14 |
| 164 | 34.71 | O 80% | −0.07 | −0.29 | −0.04 | −0.13 |
| 165 | 35.19 | O 79% | −0.09 | −0.22 | −0.04 | −0.12 |
| 166 | 35.48 | O 81% | −0.12 | −0.09 | −0.08 | −0.10 |
| 167 | 36.06 | O 80% | −0.12 | −0.20 | −0.17 | −0.16 |
| 168 | 36.87 | O 74% | −0.03 | −0.06 | −0.16 | −0.08 |

Over the whole mesh, with the branches numbered by frequency at each wave vector:

| Branch | Range (THz) | Mean γ | Its standard deviation | Heat capacity at 300 K (k) | Mostly |
| --- | --- | --- | --- | --- | --- |
| 1 | 0.14 to 1.18 | 1.04 | 0.69 | 0.998 | Sn 48% |
| 2 | 0.27 to 1.39 | 1.08 | 0.51 | 0.997 | Sn 53% |
| 3 | 0.49 to 1.77 | 0.93 | 0.59 | 0.996 | Sn 38% |
| 4 | 0.75 to 1.89 | 0.97 | 0.51 | 0.995 | Sn 37% |
| 5 | 0.86 to 2.06 | 1.13 | 0.44 | 0.994 | Sn 40% |
| 6 | 1.00 to 2.17 | 0.98 | 0.42 | 0.993 | Sn 38% |
| 7 | 1.30 to 2.22 | 1.04 | 0.33 | 0.992 | Sn 38% |
| 8 | 1.43 to 2.32 | 0.94 | 0.32 | 0.991 | O 38% |
| 9 | 1.52 to 2.40 | 0.93 | 0.34 | 0.991 | O 41% |
| 10 | 1.63 to 2.45 | 0.92 | 0.31 | 0.990 | O 39% |
| 11 | 1.82 to 2.60 | 0.75 | 0.27 | 0.989 | O 46% |
| 12 | 1.94 to 2.78 | 0.79 | 0.23 | 0.988 | O 49% |
| 13 | 2.00 to 2.88 | 0.72 | 0.21 | 0.987 | O 49% |
| 14 | 2.10 to 2.94 | 0.63 | 0.21 | 0.986 | O 47% |
| 15 | 2.17 to 3.04 | 0.68 | 0.22 | 0.985 | O 47% |
| 16 | 2.24 to 3.08 | 0.68 | 0.25 | 0.984 | O 48% |
| 17 | 2.38 to 3.27 | 0.65 | 0.26 | 0.982 | O 48% |
| 18 | 2.56 to 3.33 | 0.66 | 0.24 | 0.981 | O 48% |
| 19 | 2.69 to 3.45 | 0.62 | 0.23 | 0.980 | O 51% |
| 20 | 2.79 to 3.47 | 0.62 | 0.20 | 0.978 | O 52% |
| 21 | 2.96 to 3.70 | 0.59 | 0.22 | 0.977 | O 51% |
| 22 | 3.06 to 3.79 | 0.58 | 0.19 | 0.975 | O 53% |
| 23 | 3.23 to 3.94 | 0.60 | 0.19 | 0.973 | O 52% |
| 24 | 3.32 to 3.99 | 0.56 | 0.21 | 0.972 | O 52% |
| 25 | 3.39 to 4.18 | 0.56 | 0.26 | 0.970 | O 55% |
| 26 | 3.50 to 4.26 | 0.45 | 0.21 | 0.968 | O 53% |
| 27 | 3.64 to 4.39 | 0.39 | 0.23 | 0.966 | O 53% |
| 28 | 3.90 to 4.58 | 0.46 | 0.30 | 0.963 | O 54% |
| 29 | 4.04 to 4.67 | 0.47 | 0.27 | 0.961 | O 55% |
| 30 | 4.11 to 4.82 | 0.49 | 0.30 | 0.959 | O 56% |
| 31 | 4.26 to 4.92 | 0.50 | 0.30 | 0.956 | O 56% |
| 32 | 4.33 to 4.99 | 0.49 | 0.28 | 0.955 | O 59% |
| 33 | 4.45 to 5.12 | 0.47 | 0.31 | 0.952 | O 57% |
| 34 | 4.50 to 5.22 | 0.41 | 0.27 | 0.950 | O 56% |
| 35 | 4.65 to 5.37 | 0.35 | 0.20 | 0.947 | O 57% |
| 36 | 4.84 to 5.55 | 0.28 | 0.14 | 0.945 | O 56% |
| 37 | 4.93 to 5.67 | 0.26 | 0.18 | 0.942 | O 63% |
| 38 | 5.01 to 5.78 | 0.23 | 0.21 | 0.939 | O 63% |
| 39 | 5.13 to 5.97 | 0.29 | 0.19 | 0.936 | O 65% |
| 40 | 5.29 to 6.17 | 0.29 | 0.13 | 0.933 | O 65% |
| 41 | 5.35 to 6.34 | 0.26 | 0.17 | 0.930 | O 65% |
| 42 | 5.51 to 6.53 | 0.29 | 0.15 | 0.927 | O 67% |
| 43 | 5.64 to 6.70 | 0.33 | 0.16 | 0.923 | O 66% |
| 44 | 5.86 to 6.93 | 0.26 | 0.16 | 0.918 | O 67% |
| 45 | 6.05 to 7.02 | 0.29 | 0.17 | 0.915 | O 68% |
| 46 | 6.27 to 7.22 | 0.24 | 0.14 | 0.910 | O 69% |
| 47 | 6.43 to 7.32 | 0.27 | 0.20 | 0.907 | O 68% |
| 48 | 6.70 to 7.41 | 0.29 | 0.24 | 0.902 | O 69% |
| 49 | 6.98 to 7.53 | 0.33 | 0.24 | 0.898 | O 70% |
| 50 | 7.12 to 7.65 | 0.32 | 0.22 | 0.894 | O 71% |
| 51 | 7.22 to 7.74 | 0.39 | 0.27 | 0.891 | O 72% |
| 52 | 7.42 to 7.81 | 0.31 | 0.20 | 0.886 | O 73% |
| 53 | 7.52 to 7.95 | 0.26 | 0.12 | 0.882 | O 70% |
| 54 | 7.61 to 8.07 | 0.24 | 0.09 | 0.878 | O 72% |
| 55 | 7.69 to 8.26 | 0.24 | 0.09 | 0.873 | O 74% |
| 56 | 8.00 to 8.46 | 0.21 | 0.06 | 0.868 | O 74% |
| 57 | 8.12 to 8.53 | 0.20 | 0.07 | 0.864 | O 73% |
| 58 | 8.33 to 8.76 | 0.19 | 0.10 | 0.858 | O 73% |
| 59 | 8.41 to 8.87 | 0.18 | 0.06 | 0.854 | O 73% |
| 60 | 8.68 to 9.04 | 0.19 | 0.09 | 0.848 | O 74% |
| 61 | 8.84 to 9.12 | 0.18 | 0.08 | 0.844 | O 77% |
| 62 | 8.97 to 9.25 | 0.16 | 0.09 | 0.840 | O 77% |
| 63 | 9.09 to 9.48 | 0.22 | 0.17 | 0.836 | O 78% |
| 64 | 9.24 to 9.62 | 0.18 | 0.09 | 0.830 | O 77% |
| 65 | 9.42 to 9.73 | 0.17 | 0.07 | 0.826 | O 79% |
| 66 | 9.58 to 9.86 | 0.17 | 0.06 | 0.821 | O 77% |
| 67 | 9.67 to 10.02 | 0.16 | 0.09 | 0.818 | O 79% |
| 68 | 9.78 to 10.15 | 0.19 | 0.06 | 0.812 | O 80% |
| 69 | 9.93 to 10.21 | 0.18 | 0.08 | 0.809 | O 80% |
| 70 | 10.04 to 10.39 | 0.12 | 0.06 | 0.804 | O 81% |
| 71 | 10.13 to 10.48 | 0.15 | 0.06 | 0.799 | O 79% |
| 72 | 10.18 to 10.60 | 0.17 | 0.08 | 0.796 | O 81% |
| 73 | 10.31 to 10.74 | 0.18 | 0.08 | 0.793 | O 81% |
| 74 | 10.39 to 10.85 | 0.18 | 0.07 | 0.788 | O 82% |
| 75 | 10.59 to 11.00 | 0.18 | 0.05 | 0.785 | O 82% |
| 76 | 10.71 to 11.14 | 0.20 | 0.06 | 0.779 | O 80% |
| 77 | 10.86 to 11.36 | 0.18 | 0.07 | 0.774 | O 79% |
| 78 | 11.03 to 11.46 | 0.23 | 0.08 | 0.768 | O 81% |
| 79 | 11.19 to 11.64 | 0.31 | 0.12 | 0.762 | O 79% |
| 80 | 11.36 to 11.75 | 0.36 | 0.08 | 0.757 | O 77% |
| 81 | 11.56 to 11.89 | 0.30 | 0.05 | 0.753 | O 80% |
| 82 | 11.69 to 12.01 | 0.36 | 0.08 | 0.748 | O 77% |
| 83 | 11.83 to 12.19 | 0.30 | 0.06 | 0.743 | O 77% |
| 84 | 11.90 to 12.34 | 0.27 | 0.05 | 0.738 | O 78% |
| 85 | 12.12 to 12.47 | 0.24 | 0.06 | 0.733 | O 77% |
| 86 | 12.23 to 12.57 | 0.21 | 0.04 | 0.728 | O 76% |
| 87 | 12.33 to 12.65 | 0.25 | 0.06 | 0.724 | O 76% |
| 88 | 12.41 to 12.75 | 0.28 | 0.08 | 0.719 | O 76% |
| 89 | 12.49 to 12.90 | 0.31 | 0.10 | 0.716 | O 76% |
| 90 | 12.66 to 13.01 | 0.30 | 0.07 | 0.711 | O 76% |
| 91 | 12.84 to 13.09 | 0.31 | 0.06 | 0.707 | O 77% |
| 92 | 12.88 to 13.19 | 0.30 | 0.05 | 0.703 | O 77% |
| 93 | 13.17 to 13.37 | 0.35 | 0.05 | 0.696 | O 78% |
| 94 | 13.29 to 13.48 | 0.34 | 0.05 | 0.691 | O 77% |
| 95 | 13.40 to 13.58 | 0.34 | 0.05 | 0.688 | O 77% |
| 96 | 13.52 to 13.71 | 0.35 | 0.05 | 0.683 | O 77% |
| 97 | 13.60 to 13.90 | 0.37 | 0.05 | 0.678 | O 75% |
| 98 | 13.70 to 14.08 | 0.35 | 0.05 | 0.673 | O 75% |
| 99 | 13.89 to 14.16 | 0.36 | 0.06 | 0.668 | O 74% |
| 100 | 14.06 to 14.37 | 0.33 | 0.05 | 0.661 | O 72% |
| 101 | 14.18 to 14.51 | 0.32 | 0.05 | 0.656 | O 70% |
| 102 | 14.34 to 14.90 | 0.32 | 0.06 | 0.646 | O 69% |
| 103 | 14.44 to 15.10 | 0.29 | 0.06 | 0.640 | O 69% |
| 104 | 14.89 to 15.22 | 0.41 | 0.08 | 0.629 | O 68% |
| 105 | 15.24 to 15.86 | 0.38 | 0.14 | 0.614 | O 70% |
| 106 | 15.87 to 16.33 | 0.49 | 0.11 | 0.588 | O 66% |
| 107 | 16.30 to 16.46 | 0.48 | 0.09 | 0.581 | O 63% |
| 108 | 16.47 to 16.85 | 0.44 | 0.05 | 0.571 | O 62% |
| 109 | 16.61 to 17.24 | 0.37 | 0.04 | 0.562 | O 63% |
| 110 | 16.84 to 17.41 | 0.41 | 0.05 | 0.552 | O 62% |
| 111 | 17.10 to 17.94 | 0.43 | 0.05 | 0.541 | O 60% |
| 112 | 17.68 to 18.35 | 0.49 | 0.05 | 0.525 | O 59% |
| 113 | 18.00 to 18.77 | 0.33 | 0.08 | 0.507 | O 56% |
| 114 | 18.32 to 19.25 | 0.34 | 0.07 | 0.498 | O 53% |
| 115 | 19.07 to 19.32 | 0.24 | 0.02 | 0.481 | O 50% |
| 116 | 19.65 to 19.93 | 0.37 | 0.06 | 0.460 | O 47% |
| 117 | 19.75 to 20.11 | 0.39 | 0.07 | 0.456 | O 49% |
| 118 | 20.18 to 20.47 | 0.39 | 0.02 | 0.444 | O 50% |
| 119 | 20.26 to 20.73 | 0.41 | 0.03 | 0.438 | O 49% |
| 120 | 20.41 to 21.46 | 0.34 | 0.04 | 0.423 | Si 52% |
| 121 | 21.20 to 22.04 | 0.36 | 0.03 | 0.400 | Si 55% |
| 122 | 21.52 to 22.44 | 0.33 | 0.01 | 0.394 | Si 57% |
| 123 | 22.03 to 22.48 | 0.34 | 0.04 | 0.381 | Si 58% |
| 124 | 22.39 to 22.80 | 0.40 | 0.04 | 0.372 | Si 59% |
| 125 | 22.63 to 22.89 | 0.42 | 0.03 | 0.367 | Si 58% |
| 126 | 23.16 to 23.78 | 0.31 | 0.02 | 0.348 | Si 71% |
| 127 | 23.38 to 23.88 | 0.34 | 0.05 | 0.341 | Si 56% |
| 128 | 23.67 to 24.07 | 0.31 | 0.03 | 0.336 | Si 53% |
| 129 | 23.74 to 24.15 | 0.33 | 0.04 | 0.332 | Si 64% |
| 130 | 23.91 to 24.21 | 0.38 | 0.03 | 0.329 | Si 72% |
| 131 | 24.01 to 24.40 | 0.36 | 0.03 | 0.325 | Si 72% |
| 132 | 24.31 to 24.62 | 0.37 | 0.02 | 0.318 | Si 73% |
| 133 | 24.57 to 24.80 | 0.35 | 0.01 | 0.313 | Si 76% |
| 134 | 26.13 to 26.46 | 0.28 | 0.06 | 0.272 | O 85% |
| 135 | 26.43 to 27.03 | 0.02 | 0.08 | 0.260 | O 88% |
| 136 | 27.35 to 27.79 | 0.26 | 0.06 | 0.244 | O 64% |
| 137 | 27.78 to 28.13 | 0.01 | 0.05 | 0.235 | O 87% |
| 138 | 28.00 to 28.39 | 0.26 | 0.03 | 0.230 | O 65% |
| 139 | 28.62 to 28.86 | 0.23 | 0.01 | 0.218 | O 67% |
| 140 | 29.19 to 29.61 | −0.06 | 0.04 | 0.204 | O 77% |
| 141 | 29.36 to 29.78 | −0.02 | 0.04 | 0.200 | O 77% |
| 142 | 29.69 to 29.93 | −0.03 | 0.05 | 0.197 | O 77% |
| 143 | 29.94 to 30.57 | −0.02 | 0.03 | 0.189 | O 81% |
| 144 | 30.24 to 30.74 | 0.02 | 0.04 | 0.185 | O 77% |
| 145 | 30.59 to 30.84 | −0.04 | 0.03 | 0.180 | O 78% |
| 146 | 30.93 to 31.21 | 0.18 | 0.12 | 0.173 | O 70% |
| 147 | 31.11 to 31.55 | 0.12 | 0.10 | 0.169 | O 71% |
| 148 | 31.25 to 31.61 | 0.10 | 0.13 | 0.167 | O 71% |
| 149 | 31.39 to 31.72 | 0.00 | 0.06 | 0.165 | O 74% |
| 150 | 31.57 to 32.00 | 0.02 | 0.06 | 0.161 | O 77% |
| 151 | 31.79 to 32.10 | 0.00 | 0.03 | 0.159 | O 76% |
| 152 | 31.92 to 32.36 | −0.02 | 0.04 | 0.156 | O 77% |
| 153 | 32.09 to 32.42 | −0.03 | 0.04 | 0.154 | O 77% |
| 154 | 32.15 to 32.67 | −0.03 | 0.04 | 0.152 | O 77% |
| 155 | 32.55 to 32.80 | −0.04 | 0.01 | 0.147 | O 77% |
| 156 | 32.71 to 32.98 | −0.08 | 0.03 | 0.145 | O 78% |
| 157 | 32.83 to 33.34 | −0.10 | 0.04 | 0.142 | O 79% |
| 158 | 33.22 to 33.69 | −0.09 | 0.01 | 0.136 | O 79% |
| 159 | 33.51 to 34.07 | −0.10 | 0.02 | 0.132 | O 79% |
| 160 | 33.56 to 34.21 | −0.10 | 0.02 | 0.130 | O 78% |
| 161 | 33.84 to 34.30 | −0.09 | 0.02 | 0.128 | O 78% |
| 162 | 34.15 to 34.51 | −0.10 | 0.02 | 0.125 | O 78% |
| 163 | 34.43 to 34.72 | −0.10 | 0.03 | 0.122 | O 80% |
| 164 | 34.69 to 35.19 | −0.10 | 0.02 | 0.118 | O 78% |
| 165 | 35.06 to 35.40 | −0.10 | 0.02 | 0.115 | O 80% |
| 166 | 35.43 to 35.87 | −0.13 | 0.02 | 0.110 | O 80% |
| 167 | 35.89 to 36.47 | −0.12 | 0.02 | 0.105 | O 78% |
| 168 | 36.09 to 37.10 | −0.14 | 0.02 | 0.101 | O 78% |

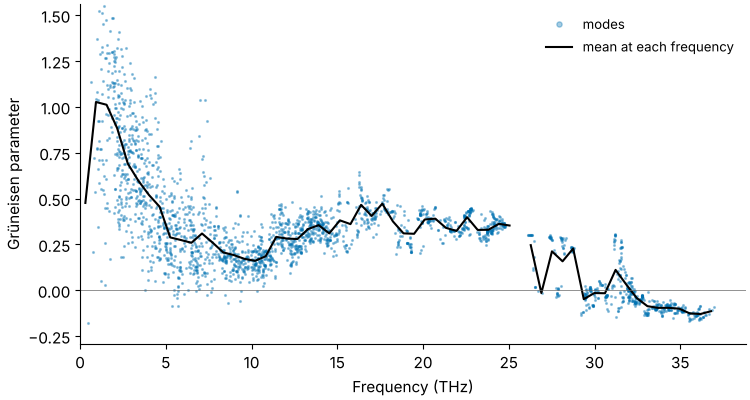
The volume Grüneisen parameters of 2,500 modes of ordering F1-28 picked at random from the mesh, of which 18 lie outside the plot. A positive one softens as the crystal swells. Modes with a negative one hold 4.1% of the heat capacity at 300 K.

#### Expansion to first order

Warming at a fixed cell builds up a thermal pressure, positive in compression, whose slope with temperature is Σ c·γᵢ/V over the modes, where c is a mode's heat capacity. Letting the cell yield turns that into α = S·Σ c·γ/V. At 300 K, Cv = 1.9310 k per atom and V = 14.483 Å³ per atom, so Cv/V = 1.8408 MPa/K.

| Direction | γ, weighted by heat capacity | Thermal pressure's slope (MPa/K) | α (10⁻⁶/K) |
| --- | --- | --- | --- |
| xx | 0.365 | 0.672 | 4.39 |
| yy | 0.399 | 0.734 | 11.94 |
| zz | 0.431 | 0.793 | 24.50 |
| yz | 0.043 | 0.078 | 9.77 |
| xz | 0.068 | 0.126 | 12.22 |
| xy | 0.030 | 0.055 | 10.70 |

The first three add up to a volume coefficient of 40.8×10⁻⁶/K, and the shears are engineering strains. The tensor's principal values are 1.1, 11.2, 28.6×10⁻⁶/K. Zero-point motion alone swells the static cell by 0.76% in volume. The heat capacity at constant pressure adds T·V·α·C·α, which is 0.0107 k per atom at 300 K.

| T (K) | γ = αBV/Cv | α along a (10⁻⁶/K) | along b | along c | α volume | Volume over the static one (%) | Cp (J/(K mol of atoms)) |
| --- | --- | --- | --- | --- | --- | --- | --- |
| 30 | 1.189 | 0.31 | 1.70 | 7.06 | 9.75 | 0.769 | 1.406 |
| 40 | 1.070 | 0.60 | 2.47 | 9.92 | 13.93 | 0.781 | 2.233 |
| 50 | 0.974 | 0.84 | 3.17 | 12.14 | 17.29 | 0.796 | 3.045 |
| 75 | 0.799 | 1.30 | 4.68 | 15.68 | 23.11 | 0.847 | 4.967 |
| 100 | 0.686 | 1.68 | 5.98 | 17.71 | 27.00 | 0.910 | 6.757 |
| 125 | 0.613 | 2.06 | 7.11 | 19.06 | 29.98 | 0.982 | 8.401 |
| 150 | 0.564 | 2.44 | 8.08 | 20.07 | 32.42 | 1.060 | 9.881 |
| 200 | 0.502 | 3.20 | 9.62 | 21.46 | 36.21 | 1.232 | 12.398 |
| 250 | 0.464 | 3.85 | 10.71 | 22.36 | 38.91 | 1.420 | 14.450 |
| 300 | 0.436 | 4.38 | 11.48 | 22.96 | 40.83 | 1.619 | 16.144 |
| 350 | 0.415 | 4.79 | 12.02 | 23.36 | 42.21 | 1.827 | 17.544 |
| 400 | 0.399 | 5.11 | 12.41 | 23.64 | 43.20 | 2.041 | 18.697 |
| 450 | 0.386 | 5.36 | 12.69 | 23.84 | 43.94 | 2.259 | 19.645 |
| 500 | 0.376 | 5.55 | 12.90 | 23.99 | 44.49 | 2.480 | 20.427 |
| 600 | 0.362 | 5.83 | 13.18 | 24.18 | 45.23 | 2.929 | 21.613 |
| 700 | 0.353 | 6.01 | 13.36 | 24.29 | 45.69 | 3.384 | 22.447 |
| 800 | 0.346 | 6.14 | 13.47 | 24.36 | 46.00 | 3.842 | 23.052 |
| 900 | 0.342 | 6.23 | 13.55 | 24.41 | 46.21 | 4.303 | 23.505 |
| 1000 | 0.338 | 6.29 | 13.61 | 24.44 | 46.36 | 4.766 | 23.854 |

Under 30 K the mesh is too coarse for the few modes that count.

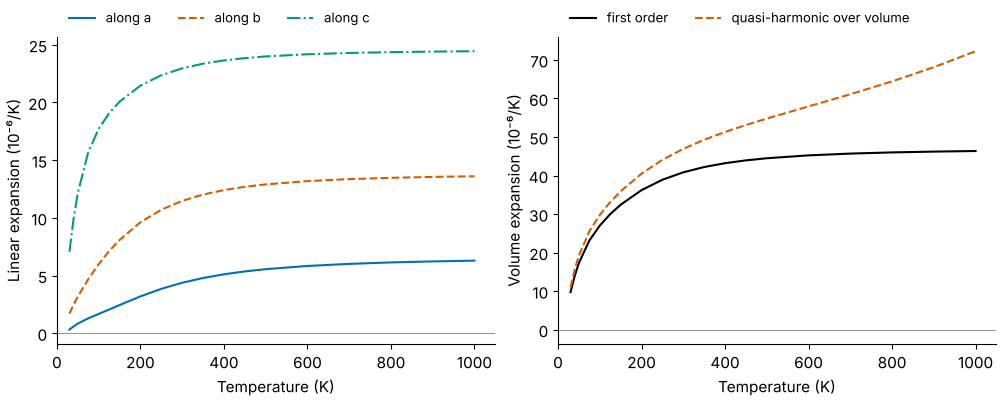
The coefficients of thermal expansion of ordering F1-28, along the conventional cell's axes to first order (left) and of its volume (right). The quasi-harmonic curve ends where its least free energy leaves the volumes in the fit, or at 1,000 K.

#### The quasi-harmonic approximation over volume

At each of these volumes the cell's shape and the atoms were relaxed in the static potential, and the phonons were calculated again. Energies are in meV per atom, the static one being measured from the static minimum.

| Change (%) | Volume (Å³/atom) | Static energy | Static pressure (GPa) | Lowest mode (THz) | Mean (THz) | Phonons' free energy at 0 K | 300 K | 600 K | 900 K | In the fit |
| --- | --- | --- | --- | --- | --- | --- | --- | --- | --- | --- |
| −3.5 | 13.976 | 1.24 | 0.835 | 0.14 | 15.041 | 93.30 | 68.20 | −6.48 | −115.01 | yes |
| −2.0 | 14.194 | 0.38 | 0.440 | 0.14 | 15.001 | 93.06 | 67.70 | −7.37 | −116.31 | yes |
| −1.0 | 14.338 | 0.09 | 0.208 | 0.15 | 14.976 | 92.90 | 67.39 | −7.94 | −117.14 | yes |
| 0.0 | 14.483 | 0.00 | 0.000 | 0.13 | 14.953 | 92.76 | 67.09 | −8.49 | −117.94 | yes |
| 1.0 | 14.628 | 0.09 | −0.185 | 0.14 | 14.933 | 92.63 | 66.80 | −9.00 | −118.69 | yes |
| 2.0 | 14.773 | 0.33 | −0.346 | 0.15 | 14.914 | 92.52 | 66.53 | −9.50 | −119.44 | yes |
| 3.5 | 14.990 | 0.94 | −0.542 | 0.15 | 14.889 | 92.36 | 66.15 | −10.20 | −120.48 | yes |
| 5.0 | 15.207 | 1.77 | −0.678 | 0.14 | 14.869 | 92.24 | 65.80 | −10.89 | −121.49 | yes |
| 7.0 | 15.497 | 3.09 | −0.754 | 0.12 | 14.855 | 92.15 | 65.40 | −11.67 | −122.67 | yes |
| 9.5 | 15.859 | 4.53 | −0.500 | 0.08 | 14.878 | 92.30 | 65.27 | −12.05 | −123.29 | no |

Modes that are imaginary or under 0.1 THz are left out of the sums, and take their entropy with them. So the fit uses the longest run of volumes round the static one in which a real lowest mode keeps a third of its frequency, the share that is left out changes by under 0.05%, the cell relaxed, and the results lie on smooth curves.

The static energy is fitted by a third-order Birch–Murnaghan curve, which gives the calculated pressures within 0.04 GPa, and the phonons' free energy by a parabola, which misses it at 300 K by at most 0.010 meV per atom. Their sum F is least at the equilibrium volume. There B = V·∂²F/∂V², α = (∂s/∂V)/B with s the entropy, and Cp = Cv + T·V·B·α².

| T (K) | Volume (Å³/atom) | B (GPa) | α volume (10⁻⁶/K) | The same to first order | Cp (J/(K mol of atoms)) |
| --- | --- | --- | --- | --- | --- |
| 0 | 14.5842 | 19.1 | 0.0 | 0.0 | 0.000 |
| 50 | 14.5903 | 19.0 | 19.2 | 17.3 | 3.064 |
| 75 | 14.5987 | 18.8 | 25.5 | 23.1 | 4.985 |
| 100 | 14.6089 | 18.6 | 29.8 | 27.0 | 6.777 |
| 125 | 14.6203 | 18.5 | 33.1 | 30.0 | 8.423 |
| 150 | 14.6329 | 18.3 | 35.9 | 32.4 | 9.907 |
| 200 | 14.6610 | 17.8 | 40.5 | 36.2 | 12.428 |
| 250 | 14.6922 | 17.4 | 44.1 | 38.9 | 14.484 |
| 300 | 14.7257 | 16.9 | 46.9 | 40.8 | 16.180 |
| 350 | 14.7610 | 16.5 | 49.3 | 42.2 | 17.582 |
| 400 | 14.7983 | 16.0 | 51.3 | 43.2 | 18.738 |
| 450 | 14.8371 | 15.5 | 53.1 | 43.9 | 19.689 |
| 500 | 14.8770 | 15.1 | 54.8 | 44.5 | 20.474 |
| 600 | 14.9610 | 14.1 | 57.9 | 45.2 | 21.669 |
| 700 | 15.0503 | 13.2 | 61.1 | 45.7 | 22.516 |
| 800 | 15.1450 | 12.2 | 64.4 | 46.0 | 23.136 |
| 900 | 15.2458 | 11.2 | 68.1 | 46.2 | 23.608 |
| 1000 | 15.3530 | 10.3 | 72.3 | 46.4 | 23.981 |

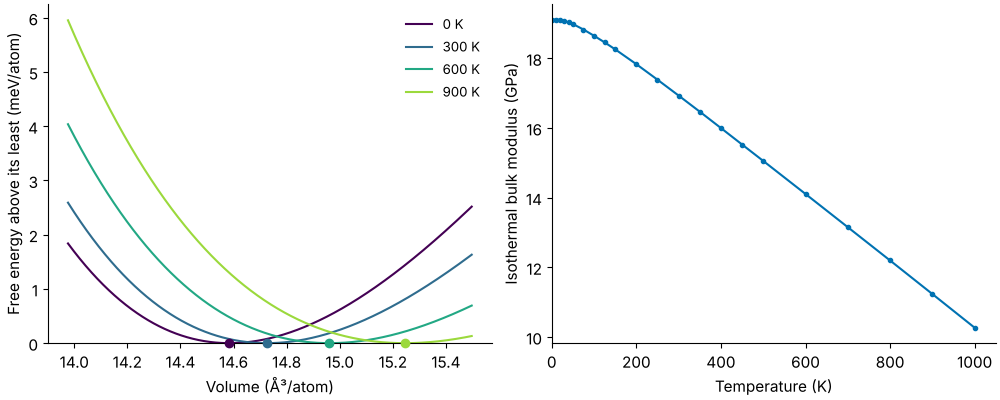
The fitted quasi-harmonic free energy of ordering F1-28 against volume, each curve measured from its own lowest value, with a dot on each minimum that lies inside the range (left). The bulk modulus is the curvature at the minimum (right).

#### Error bars

The first-order calculation was repeated with a supercell of 1176 atoms, a mesh of 10×6×2 and strains of ±1.0%. Its lowest mode is 0.28 THz. At 300 K the two runs give the following.

| Run | α along a (10⁻⁶/K) | along b | along c | α volume | γ = αBV/Cv | Static B (GPa) | Cp (J/(K mol of atoms)) | Entropy (J/(K mol of atoms)) |
| --- | --- | --- | --- | --- | --- | --- | --- | --- |
| Main | 4.38 | 11.48 | 22.96 | 40.83 | 0.44 | 19.65 | 16.14 | 17.30 |
| Repeated | 4.66 | 11.59 | 23.23 | 41.59 | 0.44 | 19.69 | 16.15 | 17.31 |

The fit over volume was repeated without an outer volume.

| Fit | B (GPa) | α volume (10⁻⁶/K) |
| --- | --- | --- |
| All volumes | 16.93 | 46.92 |
| Without the smallest | 17.21 | 46.06 |
| Without the largest | 17.17 | 46.18 |

The potential was tested against r²SCAN+rVV10 in a cell of 56 atoms of ordering F1-28, at rest and with every atom moved at random by about 0.06 Å along each axis, one way and then the opposite way. The part of the forces that changes sign is harmonic, and the part that keeps its sign is anharmonic.

| Part | DFT's rms force (eV/Å) | The potential's over DFT's, by least squares | Rms miss |
| --- | --- | --- | --- |
| Harmonic | 2.3344 | 1.00 | 2% |
| Anharmonic | 0.6215 | 1.00 | 4% |

Scaling each set of constants to match DFT gives a further row. The expansion goes as the cubic constants over the square of the harmonic ones, γ as their plain ratio, B as the harmonic ones, and the entropy as −1.5R times their logarithm.

| Value | Source | Arithmetic | Change |
| --- | --- | --- | --- |
| Volume expansion, first order (10⁻⁶/K) | supercell, mesh and strain | 41.59 − 40.83 | 0.76 |
| Volume expansion, first order (10⁻⁶/K) | the two theories | 46.92 − 40.83 | 6.09 |
| Volume expansion, first order (10⁻⁶/K) | the overall force ratio to DFT | 40.83 × (1.00²/1.00 − 1) | 0.00 |
| Volume expansion, quasi-harmonic over volume (10⁻⁶/K) | the two theories | 40.83 − 46.92 | −6.09 |
| Volume expansion, quasi-harmonic over volume (10⁻⁶/K) | the fit's range | 46.06 − 46.92 | −0.86 |
| Volume expansion, quasi-harmonic over volume (10⁻⁶/K) | the overall force ratio to DFT | 46.92 × (1.00²/1.00 − 1) | 0.00 |
| Grüneisen parameter, αBV/Cv | supercell, mesh and strain | 0.44 − 0.44 | 0.00 |
| Grüneisen parameter, αBV/Cv | the two theories | 6.09 × 0.0107, which is BV/Cv in 10⁶ K | 0.07 |
| Grüneisen parameter, αBV/Cv | the overall force ratio to DFT | 0.44 × (1.00/1.00 − 1) | 0.00 |
| Cp (J/(K mol of atoms)) | supercell, mesh and strain | 16.15 − 16.14 | 0.01 |
| Cp (J/(K mol of atoms)) | the expansion's bar | 2 × 6.14/40.83 × 0.09, which is Cp − Cv | 0.03 |
| Vibrational entropy (J/(K mol of atoms)) | supercell, mesh and strain | 17.31 − 17.30 | 0.01 |
| Vibrational entropy (J/(K mol of atoms)) | the overall force ratio to DFT | 1.5R × ln 1.00 | 0.00 |
| Static bulk modulus (GPa) | supercell, mesh and strain | 19.69 − 19.65 | 0.04 |
| Static bulk modulus (GPa) | the overall force ratio to DFT | 19.65 × (1/1.00 − 1) | 0.00 |
| Bulk modulus, quasi-harmonic over volume (GPa) | the fit's range | 17.21 − 16.93 | 0.28 |
| Bulk modulus, quasi-harmonic over volume (GPa) | the overall force ratio to DFT | 16.93 × (1/1.00 − 1) | 0.00 |

A value's bar is the root of the sum of the squares of its changes, and at least one in the last place that is printed.

### Ordering F1-1

The ordering (P-1, 56 atoms) was taken from DFT and relaxed again in the learned potential, since phonons need a structure at rest in the forces that are used. Its volume went from 14.119 to 14.465 Å³ per atom, a change of 2.4%, and the furthest that an atom moved within the cell was 0.138 Å. The conventional cell is then a = 4.993, b = 8.279 and c = 19.714 Å, with α = 95.0°, β = 92.6° and γ = 92.5°.

The force constants come from moving each of the 56 atoms of the primitive cell by ±0.02 Å along three axes, in a supercell of 2968 atoms whose shortest repeat is 37.0 Å. On a mesh of 12×8×4 wave vectors, which avoids Γ, the frequencies reach 37.08 THz and average 14.96 THz. The lowest is 0.20 THz, so none on this mesh is imaginary.

The softest interpolated modes were calculated again in supercells that hold their wave vectors, which are given in the conventional cell's reciprocal axes.

| q | Atoms in the supercell | Lowest mode as interpolated (THz) | Calculated directly (THz) |
| --- | --- | --- | --- |
| (0, 0, −1/5) | 280 | 0.20i | 0.24 |
| (0, 0, 1/2) | 112 | 0.12i | 0.57 |
| (0, 0, 1/3) | 168 | 0.23i | 0.40 |

The mesh's modes are spread as follows, per atom of the crystal. Each mode is divided among the elements by their shares of its kinetic energy.

| Frequency (THz) | All | O | Si | Ge | Sn |
| --- | --- | --- | --- | --- | --- |
| 0.00 to 1.24 | 0.0401 | 0.0122 | 0.0045 | 0.0059 | 0.0175 |
| 1.24 to 2.47 | 0.1765 | 0.0673 | 0.0224 | 0.0204 | 0.0664 |
| 2.47 to 3.71 | 0.2120 | 0.1098 | 0.0268 | 0.0246 | 0.0508 |
| 3.71 to 4.94 | 0.1729 | 0.0945 | 0.0228 | 0.0224 | 0.0331 |
| 4.94 to 6.18 | 0.1545 | 0.0976 | 0.0209 | 0.0134 | 0.0226 |
| 6.18 to 7.42 | 0.1463 | 0.0992 | 0.0191 | 0.0209 | 0.0071 |
| 7.42 to 8.65 | 0.1357 | 0.0967 | 0.0173 | 0.0182 | 0.0035 |
| 8.65 to 9.89 | 0.1576 | 0.1193 | 0.0223 | 0.0140 | 0.0019 |
| 9.89 to 11.13 | 0.1770 | 0.1397 | 0.0219 | 0.0133 | 0.0020 |
| 11.13 to 12.36 | 0.1458 | 0.1162 | 0.0215 | 0.0061 | 0.0021 |
| 12.36 to 13.60 | 0.1747 | 0.1349 | 0.0338 | 0.0038 | 0.0021 |
| 13.60 to 14.83 | 0.1281 | 0.0937 | 0.0284 | 0.0039 | 0.0021 |
| 14.83 to 16.07 | 0.0718 | 0.0499 | 0.0147 | 0.0058 | 0.0014 |
| 16.07 to 17.31 | 0.0712 | 0.0447 | 0.0193 | 0.0066 | 0.0006 |
| 17.31 to 18.54 | 0.0603 | 0.0365 | 0.0149 | 0.0086 | 0.0003 |
| 18.54 to 19.78 | 0.0463 | 0.0241 | 0.0175 | 0.0044 | 0.0003 |
| 19.78 to 21.02 | 0.0568 | 0.0248 | 0.0261 | 0.0059 | 0.0001 |
| 21.02 to 22.25 | 0.0356 | 0.0137 | 0.0217 | 0.0001 | 0.0001 |
| 22.25 to 23.49 | 0.0630 | 0.0241 | 0.0367 | 0.0022 | 0.0000 |
| 23.49 to 24.72 | 0.1473 | 0.0538 | 0.0888 | 0.0047 | 0.0001 |
| 24.72 to 25.96 | 0.0194 | 0.0044 | 0.0150 | 0.0000 | 0.0000 |
| 25.96 to 27.20 | 0.0357 | 0.0317 | 0.0004 | 0.0036 | 0.0000 |
| 27.20 to 28.43 | 0.0710 | 0.0545 | 0.0137 | 0.0027 | 0.0000 |
| 28.43 to 29.67 | 0.0048 | 0.0039 | 0.0008 | 0.0002 | 0.0000 |
| 29.67 to 30.91 | 0.0366 | 0.0294 | 0.0063 | 0.0009 | 0.0000 |
| 30.91 to 32.14 | 0.1784 | 0.1323 | 0.0455 | 0.0006 | 0.0001 |
| 32.14 to 33.38 | 0.1008 | 0.0781 | 0.0218 | 0.0008 | 0.0000 |
| 33.38 to 34.61 | 0.0785 | 0.0619 | 0.0162 | 0.0003 | 0.0000 |
| 34.61 to 35.85 | 0.0565 | 0.0443 | 0.0121 | 0.0000 | 0.0000 |
| 35.85 to 37.09 | 0.0448 | 0.0351 | 0.0097 | 0.0000 | 0.0000 |

#### Heat capacity and entropy

With x = hν/kT, a mode adds k·x²eˣ/(eˣ − 1)² to the heat capacity, k[x/(eˣ − 1) − ln(1 − e⁻ˣ)] to the entropy, and hν/2 + kT ln(1 − e⁻ˣ) to the free energy. These are averaged over the mesh, and given per atom. The mean square frequency is 334.12 THz², which corresponds to a Debye temperature of (h/k)·√(5⟨ν²⟩/3) = 1133 K.

| T (K) | Free energy (meV) | Energy (meV) | Entropy (k) | Cv (k) | Cv (J/(g K)) |
| --- | --- | --- | --- | --- | --- |
| 0 | 92.83 | 92.83 | 0.0000 | 0.0000 | 0.0000 |
| 30 | 92.77 | 92.97 | 0.0756 | 0.1682 | 0.0467 |
| 40 | 92.68 | 93.15 | 0.1376 | 0.2675 | 0.0742 |
| 50 | 92.53 | 93.43 | 0.2078 | 0.3651 | 0.1013 |
| 75 | 91.88 | 94.46 | 0.4001 | 0.5958 | 0.1653 |
| 100 | 90.80 | 95.98 | 0.6013 | 0.8102 | 0.2248 |
| 125 | 89.29 | 97.94 | 0.8035 | 1.0068 | 0.2793 |
| 150 | 87.34 | 100.31 | 1.0030 | 1.1837 | 0.3284 |
| 200 | 82.19 | 106.08 | 1.3863 | 1.4842 | 0.4118 |
| 250 | 75.43 | 113.02 | 1.7446 | 1.7287 | 0.4796 |
| 300 | 67.19 | 120.91 | 2.0782 | 1.9302 | 0.5355 |
| 350 | 57.56 | 129.60 | 2.3886 | 2.0961 | 0.5815 |
| 400 | 46.63 | 138.93 | 2.6777 | 2.2323 | 0.6193 |
| 450 | 34.51 | 148.80 | 2.9473 | 2.3439 | 0.6502 |
| 500 | 21.26 | 159.10 | 3.1991 | 2.4354 | 0.6756 |
| 600 | −8.32 | 180.72 | 3.6561 | 2.5732 | 0.7139 |
| 700 | −41.60 | 203.33 | 4.0604 | 2.6688 | 0.7404 |
| 800 | −78.17 | 226.64 | 4.4215 | 2.7367 | 0.7592 |
| 900 | −117.70 | 250.44 | 4.7468 | 2.7864 | 0.7730 |
| 1000 | −159.90 | 274.62 | 5.0424 | 2.8236 | 0.7833 |

#### Stiffness

The cell was strained by ±0.6% in each of the six Voigt directions, with shears as engineering strains, and its atoms were relaxed each time. x, y and z are the Cartesian axes in which the conventional cell's unit vectors are a = (1.000, 0.000, 0.000), b = (−0.043, 0.999, 0.000), c = (−0.045, −0.090, 0.995). Stresses are in GPa, and positive in tension.

| Strain | xx | yy | zz | yz | xz | xy | Energy (meV/atom) | Largest shift (Å) |
| --- | --- | --- | --- | --- | --- | --- | --- | --- |
| +xx | 0.500 | 0.105 | 0.060 | −0.059 | −0.018 | −0.024 | 0.136 | 0.022 |
| −xx | −0.501 | −0.111 | −0.067 | 0.059 | 0.019 | 0.021 | 0.140 | 0.021 |
| +yy | 0.105 | 0.326 | 0.022 | −0.036 | −0.031 | 0.017 | 0.094 | 0.045 |
| −yy | −0.110 | −0.335 | −0.032 | 0.034 | 0.031 | −0.013 | 0.090 | 0.044 |
| +zz | 0.063 | 0.024 | 0.199 | −0.022 | −0.010 | −0.045 | 0.060 | 0.046 |
| −zz | −0.065 | −0.030 | −0.217 | 0.016 | 0.014 | 0.047 | 0.063 | 0.044 |
| +yz | −0.058 | −0.035 | −0.021 | 0.161 | 0.025 | −0.021 | 0.049 | 0.017 |
| −yz | 0.060 | 0.033 | 0.017 | −0.164 | −0.024 | 0.021 | 0.049 | 0.017 |
| +xz | −0.019 | −0.031 | −0.014 | 0.025 | 0.133 | −0.040 | 0.041 | 0.016 |
| −xz | 0.017 | 0.031 | 0.010 | −0.025 | −0.133 | 0.041 | 0.041 | 0.016 |
| +xy | −0.021 | 0.015 | −0.046 | −0.021 | −0.040 | 0.197 | 0.058 | 0.018 |
| −xy | 0.023 | −0.015 | 0.045 | 0.020 | 0.041 | −0.197 | 0.053 | 0.018 |

Each column of the stiffness is the difference between two such stresses over 0.012. So C₁₁ = (0.500 − (−0.501))/0.012 = 83.4 GPa. Making the matrix symmetric and giving it the relaxed structure's symmetry changes no entry by more than 0.1 GPa.

| C (GPa) | xx | yy | zz | yz | xz | xy |
| --- | --- | --- | --- | --- | --- | --- |
| xx | 83.4 | 17.9 | 10.6 | −9.8 | −3.1 | −3.7 |
| yy | 17.9 | 55.1 | 4.5 | −5.8 | −5.1 | 2.5 |
| zz | 10.6 | 4.5 | 34.7 | −3.2 | −2.0 | −7.6 |
| yz | −9.8 | −5.8 | −3.2 | 27.1 | 4.1 | −3.5 |
| xz | −3.1 | −5.1 | −2.0 | 4.1 | 22.2 | −6.7 |
| xy | −3.7 | 2.5 | −7.6 | −3.5 | −6.7 | 32.8 |

Its least eigenvalue is 17.1 GPa, so it resists every strain. Its inverse is the compliance S, and one over the sum of S's upper left nine entries is the static bulk modulus under even pressure, 20.1 GPa.

#### Grüneisen parameters

The force constants were calculated again in each of the twelve strained cells. A mode with eigenvector e and angular frequency ω then has γᵢ = −⟨e|∂D/∂εᵢ|e⟩/(2ω²) = −∂ln ω/∂εᵢ, where D is the dynamical matrix, and its volume parameter is the mean of γ along x, y and z. The optical modes at Γ are these. Modes within 0.005 THz share their mean. No separate long-range electric term is added to the phonons, so the splitting of longitudinal from transverse optical modes is missing at Γ and rough near it.

| Mode | THz | Mostly | γ xx | γ yy | γ zz | γ volume |
| --- | --- | --- | --- | --- | --- | --- |
| 4 | 0.91 | O 36% | −0.91 | −0.78 | 1.15 | −0.18 |
| 5 | 1.02 | O 37% | 3.00 | 0.66 | 4.71 | 2.79 |
| 6 | 1.26 | Sn 55% | −1.22 | 1.52 | 1.65 | 0.65 |
| 7 | 1.30 | O 44% | −0.33 | 0.63 | 2.24 | 0.85 |
| 8 | 1.37 | O 41% | −0.48 | 1.10 | 1.46 | 0.69 |
| 9 | 1.55 | O 53% | −1.35 | 3.70 | 3.27 | 1.87 |
| 10 | 1.69 | O 51% | −0.66 | 3.30 | 2.10 | 1.58 |
| 11 | 1.80 | O 63% | 0.62 | 2.52 | −0.95 | 0.73 |
| 12 | 1.96 | O 70% | 1.02 | 1.42 | 0.23 | 0.89 |
| 13 | 2.06 | O 41% | 0.98 | 1.69 | 1.11 | 1.26 |
| 14 | 2.15 | Sn 47% | −0.42 | 0.36 | 1.16 | 0.37 |
| 15 | 2.16 | O 46% | 0.67 | 1.43 | 1.19 | 1.10 |
| 16 | 2.24 | O 38% | 0.60 | 1.24 | 0.95 | 0.93 |
| 17 | 2.50 | Sn 51% | 1.25 | 0.03 | 1.27 | 0.85 |
| 18 | 2.60 | Sn 49% | 0.39 | 0.13 | 1.89 | 0.80 |
| 19 | 2.68 | O 38% | 0.07 | 0.65 | 1.49 | 0.74 |
| 20 | 2.77 | Sn 46% | 1.03 | −0.02 | 2.05 | 1.02 |
| 21 | 3.03 | O 76% | 0.16 | −0.72 | 3.14 | 0.86 |
| 22 | 3.11 | O 66% | 0.45 | 0.61 | 1.59 | 0.88 |
| 23 | 3.24 | O 62% | 0.10 | −0.37 | 2.10 | 0.61 |
| 24 | 3.46 | O 70% | 0.87 | 1.32 | 1.96 | 1.39 |
| 25 | 3.51 | Sn 45% | 0.80 | 0.37 | 0.59 | 0.59 |
| 26 | 3.69 | O 54% | 0.17 | 1.34 | 1.54 | 1.02 |
| 27 | 3.81 | Sn 46% | 0.08 | 0.26 | 0.03 | 0.12 |
| 28 | 4.03 | O 52% | 2.70 | 1.22 | 0.13 | 1.35 |
| 29 | 4.06 | O 64% | 1.89 | 0.23 | 0.73 | 0.95 |
| 30 | 4.23 | O 59% | 1.69 | 0.17 | −0.07 | 0.60 |
| 31 | 4.30 | O 58% | 0.89 | 0.97 | 0.99 | 0.95 |
| 32 | 4.30 | O 60% | 2.76 | 0.89 | 0.19 | 1.28 |
| 33 | 4.44 | O 66% | 0.65 | 0.88 | −0.17 | 0.45 |
| 34 | 4.53 | O 65% | 1.50 | 1.45 | 1.17 | 1.37 |
| 35 | 4.77 | O 71% | 0.57 | 1.85 | 1.52 | 1.31 |
| 36 | 4.97 | Sn 50% | 0.36 | 0.44 | 0.36 | 0.38 |
| 37 | 5.10 | O 55% | 0.79 | 0.48 | 0.13 | 0.47 |
| 38 | 5.17 | O 49% | 0.58 | 0.03 | 0.23 | 0.28 |
| 39 | 5.25 | O 57% | 0.54 | 0.43 | −0.20 | 0.26 |
| 40 | 5.29 | O 83% | 0.61 | −0.37 | −0.69 | −0.15 |
| 41 | 5.51 | O 69% | 1.22 | 0.42 | 0.17 | 0.60 |
| 42 | 5.80 | O 65% | 0.59 | 0.11 | 0.79 | 0.50 |
| 43 | 6.05 | O 65% | 1.06 | 0.41 | −0.36 | 0.37 |
| 44 | 6.46 | O 61% | −0.07 | 0.70 | 0.35 | 0.33 |
| 45 | 6.55 | O 82% | 2.52 | 1.78 | 0.31 | 1.54 |
| 46 | 6.63 | O 44% | 0.63 | −0.08 | 0.10 | 0.22 |
| 47 | 6.75 | O 54% | 0.15 | −0.30 | 0.42 | 0.09 |
| 48 | 6.99 | O 65% | 0.18 | 0.23 | 0.15 | 0.19 |
| 49 | 7.05 | O 65% | 0.70 | 1.48 | 0.18 | 0.79 |
| 50 | 7.10 | O 70% | −0.09 | 0.86 | 0.30 | 0.36 |
| 51 | 7.33 | O 74% | 0.18 | 0.54 | 1.02 | 0.58 |
| 52 | 7.51 | O 73% | −0.31 | 0.39 | −0.18 | −0.04 |
| 53 | 7.57 | O 52% | 0.12 | 0.23 | −0.03 | 0.11 |
| 54 | 7.93 | O 67% | 0.29 | 0.35 | 0.49 | 0.38 |
| 55 | 8.19 | O 75% | −0.24 | −0.18 | 0.10 | −0.11 |
| 56 | 8.39 | O 67% | 0.37 | 0.02 | −0.15 | 0.08 |
| 57 | 8.41 | O 75% | 0.02 | 0.33 | 0.26 | 0.21 |
| 58 | 8.50 | O 71% | 0.41 | 0.32 | −0.10 | 0.21 |
| 59 | 8.54 | O 78% | 0.13 | 0.10 | 0.27 | 0.17 |
| 60 | 8.86 | O 73% | 0.24 | 0.29 | 0.14 | 0.22 |
| 61 | 8.99 | O 78% | −0.24 | 0.51 | 0.06 | 0.11 |
| 62 | 9.09 | O 76% | 0.73 | 0.69 | −0.23 | 0.39 |
| 63 | 9.20 | O 70% | 0.00 | 0.43 | −0.15 | 0.09 |
| 64 | 9.42 | O 77% | 0.41 | 0.63 | 0.03 | 0.36 |
| 65 | 9.50 | O 70% | 0.03 | 0.01 | 0.10 | 0.05 |
| 66 | 9.54 | O 76% | −0.04 | 0.53 | 0.06 | 0.19 |
| 67 | 9.75 | O 75% | 0.17 | 0.88 | −0.46 | 0.19 |
| 68 | 10.05 | O 78% | −0.21 | 0.29 | −0.28 | −0.07 |
| 69 | 10.12 | O 84% | 0.95 | −0.09 | −0.45 | 0.14 |
| 70 | 10.18 | O 85% | −0.19 | 0.12 | 0.84 | 0.26 |
| 71 | 10.21 | O 90% | −0.18 | 0.19 | −0.06 | −0.01 |
| 72 | 10.41 | O 68% | 0.18 | 0.57 | 0.01 | 0.25 |
| 73 | 10.57 | O 83% | −0.20 | 0.12 | 0.21 | 0.04 |
| 74 | 10.89 | O 87% | 0.62 | 0.01 | 0.63 | 0.42 |
| 75 | 11.07 | O 84% | −0.11 | 0.17 | 0.34 | 0.13 |
| 76 | 11.07 | O 91% | −0.11 | 0.17 | 0.34 | 0.13 |
| 77 | 11.25 | O 80% | 0.06 | 1.31 | 0.51 | 0.62 |
| 78 | 11.44 | O 77% | −0.46 | 0.12 | 0.16 | −0.06 |
| 79 | 11.55 | O 93% | 0.42 | 0.24 | −0.12 | 0.18 |
| 80 | 11.68 | O 69% | 0.98 | 0.47 | 0.09 | 0.52 |
| 81 | 11.70 | O 76% | 0.73 | 0.48 | 0.16 | 0.46 |
| 82 | 11.82 | O 82% | 0.26 | 0.50 | 0.15 | 0.30 |
| 83 | 11.94 | O 76% | 0.27 | 0.23 | 0.13 | 0.21 |
| 84 | 12.13 | O 78% | 0.36 | 0.48 | −0.17 | 0.23 |
| 85 | 12.19 | O 84% | 0.55 | 0.34 | 0.03 | 0.31 |
| 86 | 12.49 | O 85% | 0.25 | 0.42 | 0.21 | 0.29 |
| 87 | 12.62 | O 71% | −0.09 | 0.16 | 0.31 | 0.13 |
| 88 | 12.75 | O 74% | −0.03 | 0.31 | 0.47 | 0.25 |
| 89 | 12.77 | O 91% | 0.97 | 0.40 | 0.36 | 0.57 |
| 90 | 12.99 | O 77% | 0.40 | 0.36 | 0.07 | 0.28 |
| 91 | 13.04 | O 76% | 0.48 | 0.17 | 0.02 | 0.23 |
| 92 | 13.18 | O 85% | 0.44 | 0.42 | 0.44 | 0.43 |
| 93 | 13.34 | O 74% | 0.23 | 0.31 | 0.41 | 0.32 |
| 94 | 13.44 | O 82% | 0.47 | 0.33 | 0.31 | 0.37 |
| 95 | 13.72 | O 69% | 0.23 | 0.41 | 0.00 | 0.22 |
| 96 | 13.85 | O 77% | 0.66 | 0.68 | 0.16 | 0.50 |
| 97 | 13.86 | O 63% | 0.47 | 0.02 | 0.09 | 0.20 |
| 98 | 14.08 | O 78% | 0.76 | 0.68 | 0.20 | 0.55 |
| 99 | 14.09 | O 71% | 0.44 | 0.25 | 0.08 | 0.26 |
| 100 | 14.24 | O 74% | 0.12 | 0.34 | 0.01 | 0.16 |
| 101 | 14.26 | O 72% | 0.45 | 0.36 | −0.07 | 0.24 |
| 102 | 14.42 | O 67% | 0.48 | 0.62 | 0.35 | 0.48 |
| 103 | 14.81 | O 78% | 1.00 | 0.44 | 0.33 | 0.59 |
| 104 | 14.96 | O 68% | 0.82 | 0.36 | 0.13 | 0.43 |
| 105 | 15.26 | O 64% | 0.51 | 0.24 | 0.06 | 0.27 |
| 106 | 15.35 | O 71% | 0.84 | 0.40 | 0.21 | 0.48 |
| 107 | 16.52 | O 61% | 0.81 | 0.30 | 0.41 | 0.51 |
| 108 | 16.65 | O 61% | 0.47 | 0.14 | 0.23 | 0.28 |
| 109 | 16.81 | O 62% | 0.30 | 0.18 | 0.14 | 0.21 |
| 110 | 16.99 | O 62% | 0.72 | 0.45 | 0.31 | 0.49 |
| 111 | 17.12 | O 58% | 0.81 | 0.47 | 0.43 | 0.57 |
| 112 | 17.94 | O 65% | 0.90 | 0.33 | 0.43 | 0.55 |
| 113 | 18.06 | O 64% | 0.94 | 0.38 | 0.30 | 0.54 |
| 114 | 18.36 | O 57% | 0.19 | 0.29 | 0.10 | 0.20 |
| 115 | 19.01 | O 51% | 0.63 | 0.47 | 0.25 | 0.45 |
| 116 | 19.23 | O 47% | 0.27 | 0.32 | 0.22 | 0.27 |
| 117 | 20.02 | Si 42% | 0.40 | 0.78 | 0.15 | 0.44 |
| 118 | 20.07 | O 47% | 0.28 | 0.78 | 0.21 | 0.43 |
| 119 | 20.47 | Si 55% | 0.35 | 0.49 | −0.09 | 0.25 |
| 120 | 22.00 | Si 64% | 0.35 | 0.62 | −0.07 | 0.30 |
| 121 | 22.25 | O 53% | 0.51 | 0.32 | 0.24 | 0.36 |
| 122 | 22.52 | Si 50% | 0.51 | 0.36 | 0.25 | 0.37 |
| 123 | 22.81 | Si 79% | 0.16 | 0.40 | 0.26 | 0.27 |
| 124 | 23.32 | Si 80% | 0.33 | 0.39 | 0.01 | 0.24 |
| 125 | 23.53 | Si 80% | 0.59 | 0.26 | 0.16 | 0.33 |
| 126 | 23.67 | Si 53% | 0.48 | 0.22 | 0.21 | 0.30 |
| 127 | 23.87 | Si 50% | 0.52 | 0.19 | 0.33 | 0.34 |
| 128 | 24.12 | Si 62% | 0.55 | 0.27 | 0.18 | 0.33 |
| 129 | 24.17 | Si 75% | 0.61 | 0.32 | 0.13 | 0.35 |
| 130 | 24.23 | Si 68% | 0.38 | 0.39 | 0.15 | 0.31 |
| 131 | 24.36 | Si 66% | 0.59 | 0.44 | 0.13 | 0.39 |
| 132 | 24.53 | O 60% | 0.46 | 0.30 | 0.26 | 0.34 |
| 133 | 24.56 | Si 66% | 0.67 | 0.37 | 0.09 | 0.38 |
| 134 | 24.88 | Si 80% | 0.34 | 0.55 | 0.22 | 0.37 |
| 135 | 26.25 | O 89% | −0.01 | 0.14 | −0.10 | 0.01 |
| 136 | 26.31 | O 89% | 0.00 | 0.14 | −0.10 | 0.01 |
| 137 | 27.63 | O 91% | 0.03 | −0.09 | −0.05 | −0.04 |
| 138 | 27.75 | O 91% | 0.03 | −0.08 | −0.05 | −0.04 |
| 139 | 28.04 | O 66% | 0.36 | 0.15 | 0.29 | 0.27 |
| 140 | 28.43 | O 62% | 0.38 | 0.21 | 0.31 | 0.30 |
| 141 | 29.65 | O 83% | −0.03 | 0.05 | 0.04 | 0.02 |
| 142 | 30.48 | O 82% | −0.08 | 0.03 | 0.00 | −0.02 |
| 143 | 30.75 | O 83% | −0.04 | −0.07 | −0.07 | −0.06 |
| 144 | 30.82 | O 78% | −0.06 | −0.12 | −0.16 | −0.11 |
| 145 | 31.12 | O 75% | 0.10 | 0.02 | 0.01 | 0.04 |
| 146 | 31.23 | O 75% | −0.07 | −0.28 | −0.13 | −0.16 |
| 147 | 31.32 | O 74% | 0.11 | −0.11 | −0.07 | −0.02 |
| 148 | 31.42 | O 76% | 0.13 | 0.10 | 0.08 | 0.10 |
| 149 | 31.68 | O 78% | 0.15 | 0.15 | 0.05 | 0.12 |
| 150 | 31.70 | O 77% | 0.14 | 0.18 | 0.01 | 0.11 |
| 151 | 31.99 | O 75% | 0.12 | 0.12 | −0.05 | 0.06 |
| 152 | 31.99 | O 76% | 0.12 | 0.12 | −0.05 | 0.06 |
| 153 | 32.07 | O 75% | 0.06 | 0.02 | 0.09 | 0.06 |
| 154 | 32.20 | O 76% | 0.07 | −0.05 | 0.02 | 0.01 |
| 155 | 32.50 | O 77% | −0.03 | −0.18 | −0.03 | −0.08 |
| 156 | 32.78 | O 74% | 0.19 | 0.05 | 0.12 | 0.12 |
| 157 | 32.87 | O 77% | 0.03 | −0.14 | −0.07 | −0.06 |
| 158 | 32.98 | O 78% | 0.10 | −0.07 | −0.05 | −0.01 |
| 159 | 33.11 | O 81% | −0.06 | −0.13 | −0.12 | −0.10 |
| 160 | 33.47 | O 81% | 0.03 | −0.14 | −0.11 | −0.08 |
| 161 | 33.80 | O 75% | 0.08 | 0.00 | −0.06 | 0.00 |
| 162 | 34.11 | O 79% | −0.06 | −0.18 | −0.06 | −0.10 |
| 163 | 34.55 | O 76% | −0.03 | −0.15 | −0.01 | −0.06 |
| 164 | 34.68 | O 84% | −0.04 | −0.18 | −0.13 | −0.12 |
| 165 | 35.57 | O 80% | −0.08 | −0.10 | −0.09 | −0.09 |
| 166 | 35.62 | O 77% | −0.15 | −0.28 | −0.07 | −0.17 |
| 167 | 36.21 | O 81% | −0.15 | −0.22 | −0.13 | −0.17 |
| 168 | 36.78 | O 74% | −0.01 | −0.10 | −0.17 | −0.10 |

Over the whole mesh, with the branches numbered by frequency at each wave vector:

| Branch | Range (THz) | Mean γ | Its standard deviation | Heat capacity at 300 K (k) | Mostly |
| --- | --- | --- | --- | --- | --- |
| 1 | 0.20 to 1.23 | 1.23 | 0.57 | 0.998 | Sn 48% |
| 2 | 0.25 to 1.37 | 1.16 | 0.53 | 0.997 | Sn 51% |
| 3 | 0.50 to 1.76 | 0.95 | 0.57 | 0.996 | Sn 39% |
| 4 | 0.75 to 1.90 | 0.92 | 0.50 | 0.995 | Sn 39% |
| 5 | 0.85 to 2.01 | 1.07 | 0.48 | 0.994 | Sn 42% |
| 6 | 0.98 to 2.15 | 0.97 | 0.42 | 0.993 | Sn 41% |
| 7 | 1.31 to 2.27 | 0.92 | 0.34 | 0.992 | Sn 40% |
| 8 | 1.44 to 2.35 | 0.89 | 0.33 | 0.992 | Sn 40% |
| 9 | 1.60 to 2.37 | 0.96 | 0.35 | 0.991 | O 41% |
| 10 | 1.70 to 2.45 | 0.87 | 0.32 | 0.990 | O 42% |
| 11 | 1.85 to 2.59 | 0.77 | 0.28 | 0.989 | O 49% |
| 12 | 1.96 to 2.81 | 0.73 | 0.24 | 0.987 | O 51% |
| 13 | 2.04 to 2.86 | 0.70 | 0.23 | 0.986 | O 50% |
| 14 | 2.15 to 2.97 | 0.63 | 0.26 | 0.985 | O 49% |
| 15 | 2.17 to 3.05 | 0.67 | 0.25 | 0.984 | O 48% |
| 16 | 2.25 to 3.11 | 0.64 | 0.25 | 0.983 | O 51% |
| 17 | 2.41 to 3.23 | 0.64 | 0.30 | 0.982 | O 50% |
| 18 | 2.60 to 3.39 | 0.58 | 0.23 | 0.981 | O 49% |
| 19 | 2.69 to 3.51 | 0.59 | 0.21 | 0.979 | O 49% |
| 20 | 2.79 to 3.60 | 0.63 | 0.24 | 0.978 | O 52% |
| 21 | 3.01 to 3.72 | 0.63 | 0.25 | 0.977 | O 55% |
| 22 | 3.08 to 3.86 | 0.64 | 0.27 | 0.975 | O 55% |
| 23 | 3.19 to 3.95 | 0.57 | 0.23 | 0.974 | O 52% |
| 24 | 3.29 to 4.07 | 0.60 | 0.29 | 0.972 | O 53% |
| 25 | 3.35 to 4.19 | 0.55 | 0.26 | 0.970 | O 51% |
| 26 | 3.49 to 4.27 | 0.47 | 0.25 | 0.969 | O 53% |
| 27 | 3.69 to 4.39 | 0.37 | 0.27 | 0.966 | O 52% |
| 28 | 3.81 to 4.52 | 0.39 | 0.28 | 0.964 | O 54% |
| 29 | 4.02 to 4.67 | 0.40 | 0.27 | 0.962 | O 55% |
| 30 | 4.15 to 4.80 | 0.47 | 0.34 | 0.959 | O 55% |
| 31 | 4.27 to 4.87 | 0.41 | 0.33 | 0.957 | O 57% |
| 32 | 4.33 to 5.04 | 0.50 | 0.36 | 0.955 | O 59% |
| 33 | 4.41 to 5.11 | 0.50 | 0.26 | 0.953 | O 59% |
| 34 | 4.47 to 5.21 | 0.51 | 0.29 | 0.950 | O 54% |
| 35 | 4.63 to 5.33 | 0.50 | 0.30 | 0.948 | O 59% |
| 36 | 4.78 to 5.48 | 0.28 | 0.24 | 0.945 | O 58% |
| 37 | 4.96 to 5.60 | 0.27 | 0.22 | 0.942 | O 62% |
| 38 | 5.05 to 5.67 | 0.27 | 0.17 | 0.940 | O 61% |
| 39 | 5.13 to 5.92 | 0.29 | 0.23 | 0.937 | O 67% |
| 40 | 5.25 to 6.23 | 0.34 | 0.22 | 0.933 | O 68% |
| 41 | 5.42 to 6.39 | 0.35 | 0.14 | 0.930 | O 68% |
| 42 | 5.52 to 6.47 | 0.30 | 0.17 | 0.926 | O 66% |
| 43 | 5.68 to 6.58 | 0.32 | 0.18 | 0.923 | O 67% |
| 44 | 5.92 to 6.74 | 0.30 | 0.15 | 0.919 | O 66% |
| 45 | 6.13 to 7.05 | 0.21 | 0.26 | 0.913 | O 69% |
| 46 | 6.22 to 7.28 | 0.24 | 0.23 | 0.910 | O 67% |
| 47 | 6.53 to 7.32 | 0.28 | 0.20 | 0.906 | O 66% |
| 48 | 6.73 to 7.47 | 0.24 | 0.15 | 0.901 | O 67% |
| 49 | 6.87 to 7.56 | 0.29 | 0.19 | 0.898 | O 70% |
| 50 | 6.98 to 7.61 | 0.34 | 0.24 | 0.895 | O 69% |
| 51 | 7.18 to 7.73 | 0.40 | 0.23 | 0.891 | O 71% |
| 52 | 7.31 to 7.86 | 0.34 | 0.29 | 0.888 | O 71% |
| 53 | 7.42 to 7.95 | 0.25 | 0.15 | 0.883 | O 68% |
| 54 | 7.68 to 8.22 | 0.29 | 0.16 | 0.878 | O 73% |
| 55 | 7.78 to 8.50 | 0.20 | 0.11 | 0.873 | O 71% |
| 56 | 7.85 to 8.56 | 0.20 | 0.14 | 0.868 | O 71% |
| 57 | 8.14 to 8.82 | 0.23 | 0.11 | 0.863 | O 73% |
| 58 | 8.21 to 8.92 | 0.20 | 0.14 | 0.859 | O 74% |
| 59 | 8.39 to 8.97 | 0.20 | 0.16 | 0.853 | O 73% |
| 60 | 8.65 to 9.11 | 0.19 | 0.15 | 0.848 | O 74% |
| 61 | 8.75 to 9.21 | 0.22 | 0.20 | 0.844 | O 77% |
| 62 | 8.90 to 9.41 | 0.20 | 0.15 | 0.839 | O 75% |
| 63 | 8.99 to 9.52 | 0.14 | 0.12 | 0.836 | O 75% |
| 64 | 9.20 to 9.58 | 0.15 | 0.10 | 0.831 | O 76% |
| 65 | 9.31 to 9.70 | 0.17 | 0.11 | 0.827 | O 76% |
| 66 | 9.54 to 9.80 | 0.14 | 0.15 | 0.822 | O 77% |
| 67 | 9.67 to 10.03 | 0.14 | 0.10 | 0.817 | O 75% |
| 68 | 9.79 to 10.10 | 0.16 | 0.09 | 0.813 | O 78% |
| 69 | 9.91 to 10.32 | 0.14 | 0.10 | 0.808 | O 77% |
| 70 | 10.10 to 10.43 | 0.17 | 0.14 | 0.803 | O 80% |
| 71 | 10.19 to 10.61 | 0.15 | 0.10 | 0.799 | O 81% |
| 72 | 10.30 to 10.69 | 0.16 | 0.10 | 0.795 | O 78% |
| 73 | 10.48 to 10.81 | 0.17 | 0.10 | 0.790 | O 78% |
| 74 | 10.54 to 10.93 | 0.24 | 0.10 | 0.786 | O 80% |
| 75 | 10.61 to 11.05 | 0.23 | 0.11 | 0.782 | O 81% |
| 76 | 10.79 to 11.12 | 0.24 | 0.08 | 0.778 | O 82% |
| 77 | 10.89 to 11.32 | 0.22 | 0.11 | 0.774 | O 80% |
| 78 | 10.99 to 11.48 | 0.22 | 0.10 | 0.770 | O 79% |
| 79 | 11.08 to 11.75 | 0.26 | 0.11 | 0.764 | O 81% |
| 80 | 11.31 to 11.86 | 0.25 | 0.14 | 0.758 | O 80% |
| 81 | 11.54 to 11.89 | 0.39 | 0.11 | 0.752 | O 78% |
| 82 | 11.69 to 12.02 | 0.31 | 0.09 | 0.747 | O 79% |
| 83 | 11.83 to 12.11 | 0.28 | 0.09 | 0.743 | O 79% |
| 84 | 11.95 to 12.33 | 0.27 | 0.07 | 0.736 | O 81% |
| 85 | 12.13 to 12.61 | 0.24 | 0.09 | 0.732 | O 80% |
| 86 | 12.27 to 12.66 | 0.21 | 0.07 | 0.725 | O 76% |
| 87 | 12.35 to 12.72 | 0.23 | 0.08 | 0.722 | O 75% |
| 88 | 12.43 to 12.83 | 0.25 | 0.07 | 0.719 | O 75% |
| 89 | 12.48 to 12.92 | 0.27 | 0.11 | 0.716 | O 77% |
| 90 | 12.57 to 13.09 | 0.23 | 0.12 | 0.711 | O 75% |
| 91 | 12.75 to 13.21 | 0.28 | 0.11 | 0.705 | O 79% |
| 92 | 13.00 to 13.30 | 0.31 | 0.08 | 0.700 | O 79% |
| 93 | 13.23 to 13.49 | 0.34 | 0.06 | 0.692 | O 78% |
| 94 | 13.36 to 13.58 | 0.32 | 0.07 | 0.689 | O 79% |
| 95 | 13.41 to 13.79 | 0.33 | 0.07 | 0.684 | O 76% |
| 96 | 13.48 to 13.90 | 0.39 | 0.05 | 0.680 | O 77% |
| 97 | 13.65 to 14.04 | 0.35 | 0.07 | 0.673 | O 73% |
| 98 | 13.89 to 14.15 | 0.36 | 0.05 | 0.668 | O 74% |
| 99 | 13.96 to 14.35 | 0.35 | 0.06 | 0.663 | O 75% |
| 100 | 14.07 to 14.47 | 0.34 | 0.07 | 0.658 | O 73% |
| 101 | 14.33 to 14.66 | 0.31 | 0.06 | 0.650 | O 70% |
| 102 | 14.44 to 14.91 | 0.36 | 0.09 | 0.643 | O 72% |
| 103 | 14.77 to 15.18 | 0.45 | 0.11 | 0.633 | O 71% |
| 104 | 14.95 to 15.37 | 0.44 | 0.09 | 0.625 | O 70% |
| 105 | 15.22 to 15.91 | 0.34 | 0.13 | 0.615 | O 69% |
| 106 | 15.35 to 16.06 | 0.36 | 0.19 | 0.606 | O 68% |
| 107 | 16.09 to 16.66 | 0.56 | 0.08 | 0.582 | O 65% |
| 108 | 16.41 to 16.86 | 0.51 | 0.13 | 0.569 | O 63% |
| 109 | 16.73 to 17.17 | 0.46 | 0.13 | 0.562 | O 63% |
| 110 | 16.86 to 17.41 | 0.43 | 0.11 | 0.554 | O 61% |
| 111 | 17.15 to 17.73 | 0.50 | 0.09 | 0.540 | O 62% |
| 112 | 17.53 to 18.03 | 0.48 | 0.08 | 0.530 | O 61% |
| 113 | 17.81 to 18.82 | 0.47 | 0.05 | 0.516 | O 59% |
| 114 | 18.20 to 19.17 | 0.27 | 0.09 | 0.498 | O 56% |
| 115 | 18.48 to 19.34 | 0.33 | 0.08 | 0.487 | O 54% |
| 116 | 19.17 to 19.96 | 0.30 | 0.06 | 0.475 | O 50% |
| 117 | 19.92 to 20.04 | 0.39 | 0.03 | 0.455 | O 43% |
| 118 | 20.03 to 20.17 | 0.40 | 0.02 | 0.451 | O 43% |
| 119 | 20.16 to 21.19 | 0.33 | 0.06 | 0.432 | Si 56% |
| 120 | 20.67 to 22.06 | 0.33 | 0.05 | 0.410 | Si 61% |
| 121 | 21.12 to 22.36 | 0.37 | 0.03 | 0.393 | Si 57% |
| 122 | 21.71 to 22.62 | 0.38 | 0.03 | 0.382 | Si 58% |
| 123 | 22.35 to 22.74 | 0.39 | 0.03 | 0.371 | Si 54% |
| 124 | 22.68 to 23.45 | 0.36 | 0.07 | 0.360 | Si 63% |
| 125 | 23.27 to 23.71 | 0.31 | 0.07 | 0.346 | Si 60% |
| 126 | 23.38 to 23.84 | 0.33 | 0.04 | 0.342 | O 48% |
| 127 | 23.53 to 24.08 | 0.31 | 0.03 | 0.339 | O 52% |
| 128 | 23.62 to 24.16 | 0.33 | 0.03 | 0.336 | O 48% |
| 129 | 23.67 to 24.21 | 0.35 | 0.04 | 0.333 | Si 64% |
| 130 | 23.88 to 24.33 | 0.34 | 0.05 | 0.328 | Si 67% |
| 131 | 24.05 to 24.49 | 0.35 | 0.03 | 0.322 | Si 71% |
| 132 | 24.22 to 24.67 | 0.37 | 0.04 | 0.318 | Si 73% |
| 133 | 24.46 to 24.75 | 0.37 | 0.03 | 0.314 | Si 75% |
| 134 | 24.76 to 24.97 | 0.33 | 0.03 | 0.308 | Si 77% |
| 135 | 26.24 to 26.74 | −0.03 | 0.02 | 0.267 | O 89% |
| 136 | 26.31 to 27.12 | −0.02 | 0.03 | 0.260 | O 89% |
| 137 | 27.61 to 27.70 | −0.02 | 0.01 | 0.240 | O 91% |
| 138 | 27.76 to 28.02 | 0.09 | 0.11 | 0.235 | O 80% |
| 139 | 27.94 to 28.33 | 0.22 | 0.07 | 0.231 | O 68% |
| 140 | 27.98 to 28.47 | 0.21 | 0.08 | 0.229 | O 68% |
| 141 | 29.65 to 29.80 | 0.01 | 0.01 | 0.198 | O 81% |
| 142 | 29.87 to 30.62 | −0.03 | 0.02 | 0.190 | O 80% |
| 143 | 30.77 to 31.21 | 0.16 | 0.14 | 0.174 | O 72% |
| 144 | 30.86 to 31.22 | 0.19 | 0.13 | 0.173 | O 70% |
| 145 | 31.09 to 31.55 | 0.08 | 0.07 | 0.170 | O 73% |
| 146 | 31.23 to 31.64 | 0.07 | 0.12 | 0.167 | O 73% |
| 147 | 31.31 to 31.73 | −0.04 | 0.04 | 0.166 | O 75% |
| 148 | 31.34 to 31.77 | −0.02 | 0.05 | 0.165 | O 75% |
| 149 | 31.54 to 31.90 | 0.04 | 0.06 | 0.163 | O 76% |
| 150 | 31.73 to 31.96 | 0.01 | 0.03 | 0.160 | O 77% |
| 151 | 31.91 to 32.06 | 0.02 | 0.02 | 0.159 | O 76% |
| 152 | 32.00 to 32.13 | 0.01 | 0.04 | 0.158 | O 76% |
| 153 | 32.06 to 32.37 | −0.02 | 0.05 | 0.155 | O 77% |
| 154 | 32.21 to 32.49 | −0.03 | 0.03 | 0.153 | O 76% |
| 155 | 32.47 to 32.85 | −0.06 | 0.02 | 0.148 | O 78% |
| 156 | 32.81 to 32.95 | −0.04 | 0.04 | 0.145 | O 78% |
| 157 | 32.87 to 33.17 | −0.08 | 0.04 | 0.143 | O 79% |
| 158 | 32.99 to 33.51 | −0.07 | 0.05 | 0.141 | O 77% |
| 159 | 33.11 to 34.08 | −0.07 | 0.02 | 0.133 | O 80% |
| 160 | 33.50 to 34.13 | −0.07 | 0.02 | 0.131 | O 79% |
| 161 | 33.77 to 34.30 | −0.11 | 0.03 | 0.129 | O 79% |
| 162 | 33.91 to 34.44 | −0.08 | 0.02 | 0.126 | O 78% |
| 163 | 34.49 to 34.94 | −0.10 | 0.02 | 0.121 | O 79% |
| 164 | 34.68 to 35.23 | −0.06 | 0.03 | 0.117 | O 77% |
| 165 | 35.09 to 35.69 | −0.12 | 0.05 | 0.112 | O 79% |
| 166 | 35.62 to 36.06 | −0.17 | 0.02 | 0.107 | O 79% |
| 167 | 35.95 to 36.56 | −0.13 | 0.03 | 0.103 | O 78% |
| 168 | 36.08 to 37.08 | −0.14 | 0.02 | 0.101 | O 78% |

#### Expansion to first order

Warming at a fixed cell builds up a thermal pressure, positive in compression, whose slope with temperature is Σ c·γᵢ/V over the modes, where c is a mode's heat capacity. Letting the cell yield turns that into α = S·Σ c·γ/V. At 300 K, Cv = 1.9302 k per atom and V = 14.465 Å³ per atom, so Cv/V = 1.8423 MPa/K.

| Direction | γ, weighted by heat capacity | Thermal pressure's slope (MPa/K) | α (10⁻⁶/K) |
| --- | --- | --- | --- |
| xx | 0.355 | 0.655 | 4.24 |
| yy | 0.415 | 0.765 | 12.26 |
| zz | 0.426 | 0.784 | 23.59 |
| yz | 0.044 | 0.081 | 9.33 |
| xz | 0.068 | 0.126 | 12.70 |
| xy | 0.032 | 0.059 | 10.42 |

The first three add up to a volume coefficient of 40.1×10⁻⁶/K, and the shears are engineering strains. The tensor's principal values are 1.0, 11.3, 27.8×10⁻⁶/K. Zero-point motion alone swells the static cell by 0.76% in volume. The heat capacity at constant pressure adds T·V·α·C·α, which is 0.0106 k per atom at 300 K.

| T (K) | γ = αBV/Cv | α along a (10⁻⁶/K) | along b | along c | α volume | Volume over the static one (%) | Cp (J/(K mol of atoms)) |
| --- | --- | --- | --- | --- | --- | --- | --- |
| 30 | 1.195 | 0.33 | 1.74 | 6.80 | 9.55 | 0.769 | 1.399 |
| 40 | 1.068 | 0.63 | 2.51 | 9.50 | 13.58 | 0.780 | 2.226 |
| 50 | 0.970 | 0.89 | 3.21 | 11.60 | 16.83 | 0.796 | 3.039 |
| 75 | 0.795 | 1.35 | 4.75 | 14.99 | 22.52 | 0.845 | 4.962 |
| 100 | 0.684 | 1.71 | 6.08 | 16.95 | 26.34 | 0.907 | 6.750 |
| 125 | 0.612 | 2.05 | 7.25 | 18.28 | 29.28 | 0.976 | 8.392 |
| 150 | 0.564 | 2.41 | 8.26 | 19.26 | 31.71 | 1.053 | 9.871 |
| 200 | 0.503 | 3.11 | 9.86 | 20.63 | 35.47 | 1.221 | 12.387 |
| 250 | 0.465 | 3.73 | 10.99 | 21.52 | 38.17 | 1.406 | 14.440 |
| 300 | 0.437 | 4.24 | 11.79 | 22.11 | 40.09 | 1.601 | 16.136 |
| 350 | 0.416 | 4.64 | 12.36 | 22.51 | 41.47 | 1.806 | 17.537 |
| 400 | 0.400 | 4.95 | 12.76 | 22.79 | 42.46 | 2.015 | 18.690 |
| 450 | 0.388 | 5.19 | 13.05 | 22.98 | 43.20 | 2.230 | 19.639 |
| 500 | 0.378 | 5.39 | 13.27 | 23.13 | 43.75 | 2.447 | 20.422 |
| 600 | 0.364 | 5.66 | 13.56 | 23.32 | 44.50 | 2.889 | 21.608 |
| 700 | 0.355 | 5.84 | 13.74 | 23.43 | 44.97 | 3.336 | 22.443 |
| 800 | 0.348 | 5.97 | 13.86 | 23.50 | 45.28 | 3.788 | 23.048 |
| 900 | 0.344 | 6.06 | 13.94 | 23.55 | 45.50 | 4.242 | 23.500 |
| 1000 | 0.340 | 6.12 | 14.00 | 23.59 | 45.65 | 4.697 | 23.849 |

Under 30 K the mesh is too coarse for the few modes that count.

#### The quasi-harmonic approximation over volume

At each of these volumes the cell's shape and the atoms were relaxed in the static potential, and the phonons were calculated again. Energies are in meV per atom, the static one being measured from the static minimum.

| Change (%) | Volume (Å³/atom) | Static energy | Static pressure (GPa) | Lowest mode (THz) | Mean (THz) | Phonons' free energy at 0 K | 300 K | 600 K | 900 K | In the fit |
| --- | --- | --- | --- | --- | --- | --- | --- | --- | --- | --- |
| −3.5 | 13.958 | 1.26 | 0.848 | 0.20 | 15.051 | 93.37 | 68.29 | −6.35 | −114.83 | yes |
| −2.0 | 14.175 | 0.39 | 0.448 | 0.19 | 15.012 | 93.13 | 67.81 | −7.20 | −116.07 | yes |
| −1.0 | 14.320 | 0.09 | 0.212 | 0.18 | 14.987 | 92.97 | 67.48 | −7.78 | −116.92 | yes |
| 0.0 | 14.465 | 0.00 | 0.000 | 0.18 | 14.963 | 92.83 | 67.18 | −8.32 | −117.71 | yes |
| 1.0 | 14.609 | 0.09 | −0.189 | 0.19 | 14.942 | 92.70 | 66.91 | −8.82 | −118.45 | yes |
| 2.0 | 14.754 | 0.33 | −0.356 | 0.20 | 14.923 | 92.58 | 66.64 | −9.31 | −119.16 | yes |
| 3.5 | 14.971 | 0.97 | −0.567 | 0.20 | 14.897 | 92.41 | 66.27 | −10.00 | −120.18 | yes |
| 5.0 | 15.188 | 1.85 | −0.723 | 0.19 | 14.875 | 92.28 | 65.90 | −10.69 | −121.20 | yes |
| 7.0 | 15.477 | 3.27 | −0.838 | 0.19 | 14.855 | 92.15 | 65.50 | −11.48 | −122.39 | yes |
| 9.5 | 15.839 | 5.23 | −0.891 | 0.13 | 14.840 | 92.06 | 65.07 | −12.33 | −123.67 | yes |

The static energy is fitted by a third-order Birch–Murnaghan curve, which gives the calculated pressures within 0.05 GPa, and the phonons' free energy by a parabola, which misses it at 300 K by at most 0.010 meV per atom. Their sum F is least at the equilibrium volume. There B = V·∂²F/∂V², α = (∂s/∂V)/B with s the entropy, and Cp = Cv + T·V·B·α².

| T (K) | Volume (Å³/atom) | B (GPa) | α volume (10⁻⁶/K) | The same to first order | Cp (J/(K mol of atoms)) |
| --- | --- | --- | --- | --- | --- |
| 0 | 14.5625 | 19.8 | 0.0 | 0.0 | 0.000 |
| 50 | 14.5681 | 19.6 | 17.5 | 16.8 | 3.055 |
| 75 | 14.5757 | 19.5 | 23.4 | 22.5 | 4.978 |
| 100 | 14.5846 | 19.4 | 27.4 | 26.3 | 6.768 |
| 125 | 14.5954 | 19.2 | 30.5 | 29.3 | 8.412 |
| 150 | 14.6072 | 19.0 | 33.2 | 31.7 | 9.893 |
| 200 | 14.6330 | 18.6 | 37.6 | 35.5 | 12.413 |
| 250 | 14.6617 | 18.2 | 41.0 | 38.2 | 14.468 |
| 300 | 14.6927 | 17.8 | 43.6 | 40.1 | 16.164 |
| 350 | 14.7256 | 17.3 | 45.8 | 41.5 | 17.565 |
| 400 | 14.7600 | 16.9 | 47.6 | 42.5 | 18.719 |
| 450 | 14.7961 | 16.5 | 49.2 | 43.2 | 19.668 |
| 500 | 14.8328 | 16.0 | 50.6 | 43.8 | 20.452 |
| 600 | 14.9104 | 15.1 | 53.3 | 44.5 | 21.642 |
| 700 | 14.9917 | 14.2 | 55.8 | 45.0 | 22.483 |
| 800 | 15.0777 | 13.4 | 58.4 | 45.3 | 23.096 |
| 900 | 15.1680 | 12.5 | 61.1 | 45.5 | 23.560 |
| 1000 | 15.2630 | 11.6 | 64.1 | 45.7 | 23.922 |

#### Error bars

The first-order calculation was repeated with a supercell of 1176 atoms, a mesh of 10×6×2 and strains of ±1.0%. Its lowest mode is 0.19 THz. At 300 K the two runs give the following.

| Run | α along a (10⁻⁶/K) | along b | along c | α volume | γ = αBV/Cv | Static B (GPa) | Cp (J/(K mol of atoms)) | Entropy (J/(K mol of atoms)) |
| --- | --- | --- | --- | --- | --- | --- | --- | --- |
| Main | 4.24 | 11.79 | 22.11 | 40.09 | 0.44 | 20.09 | 16.14 | 17.28 |
| Repeated | 4.19 | 11.67 | 22.30 | 40.15 | 0.44 | 20.15 | 16.14 | 17.29 |

The fit over volume was repeated without an outer volume.

| Fit | B (GPa) | α volume (10⁻⁶/K) |
| --- | --- | --- |
| All volumes | 17.77 | 43.62 |
| Without the smallest | 18.23 | 42.59 |
| Without the largest | 17.77 | 43.63 |

The potential was tested against r²SCAN+rVV10 in a cell of 56 atoms of ordering F1-1, at rest and with every atom moved at random by about 0.06 Å along each axis, one way and then the opposite way. The part of the forces that changes sign is harmonic, and the part that keeps its sign is anharmonic.

| Part | DFT's rms force (eV/Å) | The potential's over DFT's, by least squares | Rms miss |
| --- | --- | --- | --- |
| Harmonic | 2.2899 | 0.99 | 3% |
| Anharmonic | 0.5953 | 0.96 | 6% |

Scaling each set of constants to match DFT gives a further row. The expansion goes as the cubic constants over the square of the harmonic ones, γ as their plain ratio, B as the harmonic ones, and the entropy as −1.5R times their logarithm.

| Value | Source | Arithmetic | Change |
| --- | --- | --- | --- |
| Volume expansion, first order (10⁻⁶/K) | supercell, mesh and strain | 40.15 − 40.09 | 0.06 |
| Volume expansion, first order (10⁻⁶/K) | the two theories | 43.62 − 40.09 | 3.53 |
| Volume expansion, first order (10⁻⁶/K) | the overall force ratio to DFT | 40.09 × (0.99²/0.96 − 1) | 0.84 |
| Volume expansion, quasi-harmonic over volume (10⁻⁶/K) | the two theories | 40.09 − 43.62 | −3.53 |
| Volume expansion, quasi-harmonic over volume (10⁻⁶/K) | the fit's range | 42.59 − 43.62 | −1.03 |
| Volume expansion, quasi-harmonic over volume (10⁻⁶/K) | the overall force ratio to DFT | 43.62 × (0.99²/0.96 − 1) | 0.91 |
| Grüneisen parameter, αBV/Cv | supercell, mesh and strain | 0.44 − 0.44 | 0.00 |
| Grüneisen parameter, αBV/Cv | the two theories | 3.53 × 0.0109, which is BV/Cv in 10⁶ K | 0.04 |
| Grüneisen parameter, αBV/Cv | the overall force ratio to DFT | 0.44 × (0.99/0.96 − 1) | 0.01 |
| Cp (J/(K mol of atoms)) | supercell, mesh and strain | 16.14 − 16.14 | 0.00 |
| Cp (J/(K mol of atoms)) | the expansion's bar | 2 × 3.63/40.09 × 0.09, which is Cp − Cv | 0.02 |
| Vibrational entropy (J/(K mol of atoms)) | supercell, mesh and strain | 17.29 − 17.28 | 0.01 |
| Vibrational entropy (J/(K mol of atoms)) | the overall force ratio to DFT | 1.5R × ln 0.99 | −0.13 |
| Static bulk modulus (GPa) | supercell, mesh and strain | 20.15 − 20.09 | 0.06 |
| Static bulk modulus (GPa) | the overall force ratio to DFT | 20.09 × (1/0.99 − 1) | 0.20 |
| Bulk modulus, quasi-harmonic over volume (GPa) | the fit's range | 18.23 − 17.77 | 0.46 |
| Bulk modulus, quasi-harmonic over volume (GPa) | the overall force ratio to DFT | 17.77 × (1/0.99 − 1) | 0.18 |

A value's bar is the root of the sum of the squares of its changes, and at least one in the last place that is printed.

### Ordering F1-127

The ordering (P1, 56 atoms) was taken from DFT and relaxed again in the learned potential, since phonons need a structure at rest in the forces that are used. Its volume went from 14.078 to 14.461 Å³ per atom, a change of 2.7%, and the furthest that an atom moved within the cell was 0.141 Å. The conventional cell is then a = 4.980, b = 8.309 and c = 19.695 Å, with α = 95.1°, β = 92.8° and γ = 92.5°.

The force constants come from moving each of the 56 atoms of the primitive cell by ±0.02 Å along three axes, in a supercell of 2968 atoms whose shortest repeat is 37.1 Å. On a mesh of 12×8×4 wave vectors, which avoids Γ, the frequencies reach 36.48 THz and average 14.96 THz. The lowest is 0.15 THz, so none on this mesh is imaginary.

The softest interpolated modes were calculated again in supercells that hold their wave vectors, which are given in the conventional cell's reciprocal axes.

| q | Atoms in the supercell | Lowest mode as interpolated (THz) | Calculated directly (THz) |
| --- | --- | --- | --- |
| (0, 0, −1/5) | 280 | 0.21i | 0.25 |
| (0, 0, 1/2) | 112 | 0.12i | 0.58 |
| (0, 0, 1/3) | 168 | 0.26i | 0.40 |

The mesh's modes are spread as follows, per atom of the crystal. Each mode is divided among the elements by their shares of its kinetic energy.

| Frequency (THz) | All | O | Si | Ge | Sn |
| --- | --- | --- | --- | --- | --- |
| 0.00 to 1.22 | 0.0362 | 0.0113 | 0.0045 | 0.0046 | 0.0158 |
| 1.22 to 2.43 | 0.1772 | 0.0680 | 0.0220 | 0.0220 | 0.0651 |
| 2.43 to 3.65 | 0.2059 | 0.1028 | 0.0247 | 0.0259 | 0.0525 |
| 3.65 to 4.86 | 0.1646 | 0.0891 | 0.0212 | 0.0217 | 0.0327 |
| 4.86 to 6.08 | 0.1714 | 0.1053 | 0.0225 | 0.0185 | 0.0251 |
| 6.08 to 7.30 | 0.1242 | 0.0885 | 0.0173 | 0.0135 | 0.0049 |
| 7.30 to 8.51 | 0.1465 | 0.1018 | 0.0201 | 0.0204 | 0.0043 |
| 8.51 to 9.73 | 0.1402 | 0.1094 | 0.0189 | 0.0099 | 0.0020 |
| 9.73 to 10.95 | 0.1695 | 0.1375 | 0.0209 | 0.0095 | 0.0016 |
| 10.95 to 12.16 | 0.1537 | 0.1217 | 0.0203 | 0.0092 | 0.0025 |
| 12.16 to 13.38 | 0.1887 | 0.1424 | 0.0361 | 0.0075 | 0.0027 |
| 13.38 to 14.59 | 0.1420 | 0.1052 | 0.0291 | 0.0053 | 0.0024 |
| 14.59 to 15.81 | 0.0727 | 0.0499 | 0.0151 | 0.0066 | 0.0011 |
| 15.81 to 17.03 | 0.0443 | 0.0273 | 0.0148 | 0.0018 | 0.0004 |
| 17.03 to 18.24 | 0.0493 | 0.0289 | 0.0169 | 0.0031 | 0.0004 |
| 18.24 to 19.46 | 0.0405 | 0.0214 | 0.0160 | 0.0029 | 0.0001 |
| 19.46 to 20.67 | 0.1098 | 0.0531 | 0.0442 | 0.0123 | 0.0002 |
| 20.67 to 21.89 | 0.0538 | 0.0261 | 0.0203 | 0.0074 | 0.0000 |
| 21.89 to 23.11 | 0.0529 | 0.0179 | 0.0337 | 0.0013 | 0.0000 |
| 23.11 to 24.32 | 0.0991 | 0.0351 | 0.0609 | 0.0031 | 0.0000 |
| 24.32 to 25.54 | 0.0325 | 0.0080 | 0.0243 | 0.0002 | 0.0000 |
| 25.54 to 26.76 | 0.0128 | 0.0108 | 0.0006 | 0.0014 | 0.0001 |
| 26.76 to 27.97 | 0.0227 | 0.0150 | 0.0071 | 0.0005 | 0.0000 |
| 27.97 to 29.19 | 0.0407 | 0.0268 | 0.0136 | 0.0003 | 0.0000 |
| 29.19 to 30.40 | 0.1025 | 0.0793 | 0.0209 | 0.0023 | 0.0000 |
| 30.40 to 31.62 | 0.1300 | 0.0998 | 0.0283 | 0.0019 | 0.0001 |
| 31.62 to 32.84 | 0.0856 | 0.0652 | 0.0198 | 0.0005 | 0.0000 |
| 32.84 to 34.05 | 0.1000 | 0.0790 | 0.0205 | 0.0004 | 0.0000 |
| 34.05 to 35.27 | 0.0704 | 0.0547 | 0.0154 | 0.0003 | 0.0000 |
| 35.27 to 36.48 | 0.0603 | 0.0472 | 0.0130 | 0.0001 | 0.0000 |

#### Heat capacity and entropy

With x = hν/kT, a mode adds k·x²eˣ/(eˣ − 1)² to the heat capacity, k[x/(eˣ − 1) − ln(1 − e⁻ˣ)] to the entropy, and hν/2 + kT ln(1 − e⁻ˣ) to the free energy. These are averaged over the mesh, and given per atom. The mean square frequency is 333.64 THz², which corresponds to a Debye temperature of (h/k)·√(5⟨ν²⟩/3) = 1132 K.

| T (K) | Free energy (meV) | Energy (meV) | Entropy (k) | Cv (k) | Cv (J/(g K)) |
| --- | --- | --- | --- | --- | --- |
| 0 | 92.79 | 92.79 | 0.0000 | 0.0000 | 0.0000 |
| 30 | 92.73 | 92.92 | 0.0752 | 0.1681 | 0.0466 |
| 40 | 92.64 | 93.11 | 0.1372 | 0.2675 | 0.0742 |
| 50 | 92.49 | 93.38 | 0.2074 | 0.3652 | 0.1013 |
| 75 | 91.84 | 94.42 | 0.3997 | 0.5959 | 0.1653 |
| 100 | 90.76 | 95.94 | 0.6009 | 0.8104 | 0.2248 |
| 125 | 89.25 | 97.90 | 0.8032 | 1.0072 | 0.2794 |
| 150 | 87.30 | 100.27 | 1.0028 | 1.1842 | 0.3285 |
| 200 | 82.15 | 106.04 | 1.3862 | 1.4846 | 0.4119 |
| 250 | 75.40 | 112.98 | 1.7446 | 1.7290 | 0.4797 |
| 300 | 67.15 | 120.88 | 2.0782 | 1.9303 | 0.5355 |
| 350 | 57.52 | 129.56 | 2.3886 | 2.0963 | 0.5815 |
| 400 | 46.60 | 138.90 | 2.6778 | 2.2325 | 0.6193 |
| 450 | 34.47 | 148.77 | 2.9474 | 2.3441 | 0.6503 |
| 500 | 21.23 | 159.07 | 3.1992 | 2.4357 | 0.6757 |
| 600 | −8.35 | 180.69 | 3.6563 | 2.5735 | 0.7140 |
| 700 | −41.64 | 203.30 | 4.0606 | 2.6690 | 0.7404 |
| 800 | −78.21 | 226.61 | 4.4217 | 2.7370 | 0.7593 |
| 900 | −117.74 | 250.42 | 4.7471 | 2.7866 | 0.7731 |
| 1000 | −159.94 | 274.60 | 5.0427 | 2.8238 | 0.7834 |

#### Stiffness

The cell was strained by ±0.6% in each of the six Voigt directions, with shears as engineering strains, and its atoms were relaxed each time. x, y and z are the Cartesian axes in which the conventional cell's unit vectors are a = (1.000, 0.000, −0.001), b = (−0.044, 0.999, 0.000), c = (−0.048, −0.090, 0.995). Stresses are in GPa, and positive in tension.

| Strain | xx | yy | zz | yz | xz | xy | Energy (meV/atom) | Largest shift (Å) |
| --- | --- | --- | --- | --- | --- | --- | --- | --- |
| +xx | 0.481 | 0.104 | 0.063 | −0.058 | −0.015 | −0.022 | 0.136 | 0.024 |
| −xx | −0.484 | −0.112 | −0.070 | 0.060 | 0.017 | 0.020 | 0.136 | 0.023 |
| +yy | 0.106 | 0.334 | 0.016 | −0.036 | −0.028 | 0.018 | 0.096 | 0.048 |
| −yy | −0.111 | −0.342 | −0.026 | 0.035 | 0.028 | −0.014 | 0.093 | 0.047 |
| +zz | 0.066 | 0.016 | 0.207 | −0.022 | −0.011 | −0.045 | 0.062 | 0.043 |
| −zz | −0.067 | −0.026 | −0.223 | 0.015 | 0.015 | 0.046 | 0.060 | 0.043 |
| +yz | −0.057 | −0.038 | −0.020 | 0.160 | 0.026 | −0.022 | 0.044 | 0.017 |
| −yz | 0.060 | 0.033 | 0.017 | −0.163 | −0.025 | 0.020 | 0.044 | 0.017 |
| +xz | −0.017 | −0.030 | −0.014 | 0.026 | 0.139 | −0.044 | 0.043 | 0.017 |
| −xz | 0.015 | 0.026 | 0.011 | −0.025 | −0.139 | 0.045 | 0.043 | 0.016 |
| +xy | −0.020 | 0.015 | −0.046 | −0.021 | −0.044 | 0.194 | 0.058 | 0.019 |
| −xy | 0.022 | −0.017 | 0.045 | 0.021 | 0.044 | −0.195 | 0.058 | 0.019 |

Each column of the stiffness is the difference between two such stresses over 0.012. So C₁₁ = (0.481 − (−0.484))/0.012 = 80.4 GPa. Making the matrix symmetric and giving it the relaxed structure's symmetry changes no entry by more than 0.1 GPa.

| C (GPa) | xx | yy | zz | yz | xz | xy |
| --- | --- | --- | --- | --- | --- | --- |
| xx | 80.4 | 18.1 | 11.1 | −9.7 | −2.7 | −3.5 |
| yy | 18.1 | 56.4 | 3.5 | −5.9 | −4.7 | 2.7 |
| zz | 11.1 | 3.5 | 35.8 | −3.1 | −2.1 | −7.6 |
| yz | −9.7 | −5.9 | −3.1 | 26.9 | 4.3 | −3.5 |
| xz | −2.7 | −4.7 | −2.1 | 4.3 | 23.2 | −7.4 |
| xy | −3.5 | 2.7 | −7.6 | −3.5 | −7.4 | 32.5 |

Its least eigenvalue is 17.3 GPa, so it resists every strain. Its inverse is the compliance S, and one over the sum of S's upper left nine entries is the static bulk modulus under even pressure, 20.3 GPa.

#### Grüneisen parameters

The force constants were calculated again in each of the twelve strained cells. A mode with eigenvector e and angular frequency ω then has γᵢ = −⟨e|∂D/∂εᵢ|e⟩/(2ω²) = −∂ln ω/∂εᵢ, where D is the dynamical matrix, and its volume parameter is the mean of γ along x, y and z. The optical modes at Γ are these. Modes within 0.005 THz share their mean. No separate long-range electric term is added to the phonons, so the splitting of longitudinal from transverse optical modes is missing at Γ and rough near it.

| Mode | THz | Mostly | γ xx | γ yy | γ zz | γ volume |
| --- | --- | --- | --- | --- | --- | --- |
| 4 | 0.92 | O 37% | −0.18 | −0.10 | 0.57 | 0.10 |
| 5 | 1.05 | O 37% | 3.18 | 0.72 | 5.07 | 2.99 |
| 6 | 1.22 | Sn 37% | −0.64 | 1.63 | 2.34 | 1.11 |
| 7 | 1.30 | O 38% | −0.09 | 0.25 | 2.04 | 0.73 |
| 8 | 1.37 | O 43% | −1.23 | 2.90 | 3.49 | 1.72 |
| 9 | 1.44 | O 48% | −1.21 | 3.01 | 2.65 | 1.48 |
| 10 | 1.56 | O 57% | −0.55 | 1.55 | 1.61 | 0.87 |
| 11 | 1.74 | O 57% | 0.28 | 2.24 | −0.97 | 0.51 |
| 12 | 1.90 | O 58% | 0.52 | 1.26 | 0.01 | 0.59 |
| 13 | 2.03 | O 53% | 0.42 | 0.39 | 0.49 | 0.43 |
| 14 | 2.08 | Sn 39% | 0.77 | 1.29 | 1.61 | 1.22 |
| 15 | 2.17 | Sn 39% | 0.20 | 1.09 | 1.42 | 0.90 |
| 16 | 2.22 | O 41% | 0.24 | 1.29 | 1.32 | 0.95 |
| 17 | 2.49 | Sn 50% | 1.60 | 0.03 | 1.37 | 1.00 |
| 18 | 2.60 | Sn 52% | −0.13 | 1.25 | 1.52 | 0.88 |
| 19 | 2.67 | O 52% | 1.13 | −0.47 | 2.65 | 1.10 |
| 20 | 2.78 | Sn 42% | 1.08 | −0.70 | 1.80 | 0.73 |
| 21 | 2.98 | O 66% | 0.68 | −0.65 | 2.61 | 0.88 |
| 22 | 3.13 | O 66% | 0.28 | 0.73 | 1.65 | 0.89 |
| 23 | 3.27 | O 53% | 0.13 | −0.01 | 1.82 | 0.65 |
| 24 | 3.47 | O 46% | 0.03 | 1.63 | 1.22 | 0.96 |
| 25 | 3.53 | O 67% | 0.38 | 1.53 | 1.85 | 1.25 |
| 26 | 3.60 | Sn 46% | 0.64 | 0.88 | 0.84 | 0.79 |
| 27 | 3.79 | Sn 40% | −0.01 | 0.21 | 0.10 | 0.10 |
| 28 | 3.99 | O 46% | 2.24 | 0.71 | 0.20 | 1.05 |
| 29 | 4.09 | O 59% | 2.30 | 0.60 | 0.58 | 1.16 |
| 30 | 4.24 | O 51% | 1.49 | 0.17 | 0.50 | 0.72 |
| 31 | 4.34 | O 65% | 2.32 | 0.46 | 0.72 | 1.17 |
| 32 | 4.39 | O 64% | 1.81 | 0.51 | 0.97 | 1.10 |
| 33 | 4.57 | O 58% | 1.20 | 0.75 | 0.72 | 0.89 |
| 34 | 4.63 | O 72% | 0.66 | 1.80 | 1.32 | 1.26 |
| 35 | 4.80 | O 56% | 0.46 | 0.03 | 0.27 | 0.25 |
| 36 | 4.97 | O 77% | 0.11 | 0.94 | 0.16 | 0.40 |
| 37 | 5.03 | O 54% | 0.43 | 0.21 | −0.17 | 0.16 |
| 38 | 5.06 | O 53% | 0.91 | 0.41 | 0.19 | 0.51 |
| 39 | 5.19 | O 63% | 1.16 | 0.22 | −0.10 | 0.43 |
| 40 | 5.24 | Sn 50% | 0.24 | −0.02 | −0.12 | 0.04 |
| 41 | 5.52 | O 69% | 1.40 | 0.44 | 0.19 | 0.67 |
| 42 | 5.86 | O 64% | 1.25 | 0.54 | −0.18 | 0.54 |
| 43 | 6.04 | O 62% | 0.55 | 0.10 | 0.48 | 0.38 |
| 44 | 6.34 | O 57% | −0.29 | 0.09 | 0.28 | 0.03 |
| 45 | 6.63 | O 68% | −0.05 | 0.63 | 0.42 | 0.33 |
| 46 | 6.73 | O 86% | 2.06 | 2.05 | 0.43 | 1.51 |
| 47 | 6.80 | O 82% | 1.43 | 1.30 | 0.60 | 1.11 |
| 48 | 6.92 | O 68% | 0.19 | 0.77 | 0.02 | 0.33 |
| 49 | 7.09 | O 72% | 0.01 | 0.42 | 0.29 | 0.24 |
| 50 | 7.36 | O 60% | 0.11 | 0.38 | −0.32 | 0.06 |
| 51 | 7.42 | O 71% | 0.03 | 0.00 | 0.24 | 0.09 |
| 52 | 7.62 | O 63% | 0.14 | 0.49 | −0.03 | 0.20 |
| 53 | 7.85 | O 62% | −0.24 | 0.28 | 0.01 | 0.01 |
| 54 | 8.01 | O 71% | 0.12 | −0.02 | 0.25 | 0.12 |
| 55 | 8.08 | O 72% | −0.16 | 0.12 | 0.24 | 0.06 |
| 56 | 8.14 | O 63% | 0.36 | −0.16 | −0.01 | 0.07 |
| 57 | 8.32 | O 64% | 0.22 | 0.26 | −0.19 | 0.10 |
| 58 | 8.58 | O 75% | −0.01 | 0.50 | 0.17 | 0.22 |
| 59 | 8.71 | O 79% | 0.12 | 0.54 | 0.01 | 0.22 |
| 60 | 8.86 | O 78% | 0.48 | 0.67 | −0.05 | 0.37 |
| 61 | 8.95 | O 78% | 0.32 | 0.36 | 0.10 | 0.26 |
| 62 | 9.12 | O 77% | 0.16 | −0.07 | 0.05 | 0.05 |
| 63 | 9.30 | O 79% | 0.72 | 0.88 | −0.21 | 0.46 |
| 64 | 9.48 | O 83% | −0.37 | 0.29 | 0.41 | 0.11 |
| 65 | 9.59 | O 80% | 0.24 | 0.55 | −0.23 | 0.18 |
| 66 | 9.76 | O 85% | 0.12 | 0.19 | −0.13 | 0.06 |
| 67 | 10.02 | O 77% | 0.15 | 0.45 | −0.24 | 0.12 |
| 68 | 10.09 | O 81% | 0.22 | 0.30 | −0.15 | 0.12 |
| 69 | 10.28 | O 86% | 0.24 | 0.37 | −0.29 | 0.11 |
| 70 | 10.32 | O 81% | 0.13 | 0.71 | −0.45 | 0.13 |
| 71 | 10.53 | O 81% | 0.20 | 0.63 | −0.40 | 0.14 |
| 72 | 10.67 | O 81% | 0.32 | 0.07 | −0.12 | 0.09 |
| 73 | 10.76 | O 88% | −0.04 | 0.13 | 0.33 | 0.14 |
| 74 | 10.95 | O 88% | 0.52 | 0.60 | 0.78 | 0.63 |
| 75 | 11.01 | O 87% | 0.22 | −0.01 | 0.54 | 0.25 |
| 76 | 11.08 | O 84% | 0.71 | 0.66 | 0.70 | 0.69 |
| 77 | 11.25 | O 85% | 0.09 | 0.31 | 0.33 | 0.24 |
| 78 | 11.28 | O 74% | 0.46 | 0.16 | 0.10 | 0.24 |
| 79 | 11.45 | O 82% | 0.27 | 0.33 | 0.09 | 0.23 |
| 80 | 11.57 | O 72% | 0.46 | 0.34 | 0.14 | 0.31 |
| 81 | 11.62 | O 83% | 0.31 | 0.42 | 0.10 | 0.28 |
| 82 | 11.83 | O 76% | 0.09 | 0.76 | −0.06 | 0.26 |
| 83 | 11.93 | O 78% | 0.41 | 0.64 | 0.13 | 0.39 |
| 84 | 12.27 | O 81% | 0.14 | 0.40 | 0.37 | 0.30 |
| 85 | 12.41 | O 70% | 0.47 | 0.09 | 0.15 | 0.23 |
| 86 | 12.46 | O 77% | −0.03 | 0.47 | 0.43 | 0.29 |
| 87 | 12.67 | O 74% | 0.47 | 0.35 | 0.14 | 0.32 |
| 88 | 12.73 | O 76% | 0.51 | 0.19 | 0.09 | 0.26 |
| 89 | 12.78 | O 71% | 0.35 | 0.72 | 0.46 | 0.51 |
| 90 | 12.85 | O 77% | 0.76 | 0.32 | 0.12 | 0.40 |
| 91 | 12.94 | O 75% | 0.52 | 0.42 | −0.02 | 0.31 |
| 92 | 13.04 | O 73% | 0.25 | 0.27 | 0.24 | 0.25 |
| 93 | 13.15 | O 77% | 0.35 | 0.25 | 0.13 | 0.24 |
| 94 | 13.25 | O 75% | 0.44 | 0.16 | 0.13 | 0.24 |
| 95 | 13.35 | O 78% | 0.47 | −0.02 | 0.21 | 0.22 |
| 96 | 13.48 | O 74% | 0.33 | 0.00 | 0.10 | 0.14 |
| 97 | 13.59 | O 83% | 0.19 | −0.04 | 0.26 | 0.14 |
| 98 | 13.83 | O 70% | 0.38 | 0.50 | 0.01 | 0.29 |
| 99 | 13.95 | O 66% | 0.43 | 0.32 | 0.02 | 0.26 |
| 100 | 14.21 | O 69% | 0.30 | 0.50 | −0.02 | 0.26 |
| 101 | 14.30 | O 76% | 0.98 | 0.69 | 0.24 | 0.63 |
| 102 | 14.34 | O 68% | 0.44 | 0.31 | 0.24 | 0.33 |
| 103 | 14.50 | O 67% | 0.60 | 0.64 | 0.37 | 0.54 |
| 104 | 14.99 | O 69% | 0.75 | 0.47 | 0.36 | 0.53 |
| 105 | 15.08 | O 67% | 0.79 | 0.32 | 0.11 | 0.41 |
| 106 | 15.34 | O 73% | 0.76 | 0.54 | 0.70 | 0.67 |
| 107 | 16.43 | O 64% | 0.49 | −0.03 | 0.40 | 0.29 |
| 108 | 16.49 | O 63% | 0.47 | 0.15 | 0.28 | 0.30 |
| 109 | 16.73 | O 60% | 0.58 | 0.16 | 0.43 | 0.39 |
| 110 | 16.83 | O 59% | 0.44 | 0.29 | 0.17 | 0.30 |
| 111 | 17.69 | O 58% | 0.46 | 0.36 | 0.16 | 0.33 |
| 112 | 17.87 | O 56% | 0.42 | 0.34 | 0.14 | 0.30 |
| 113 | 19.10 | O 54% | 0.33 | 0.37 | 0.00 | 0.23 |
| 114 | 19.63 | O 46% | 0.40 | 0.65 | 0.03 | 0.36 |
| 115 | 19.63 | O 47% | 0.40 | 0.65 | 0.03 | 0.36 |
| 116 | 19.91 | O 47% | 0.36 | 0.43 | 0.08 | 0.29 |
| 117 | 20.26 | O 44% | 0.55 | 0.38 | 0.20 | 0.37 |
| 118 | 20.38 | O 48% | 0.72 | 0.28 | 0.24 | 0.41 |
| 119 | 20.62 | O 48% | 0.73 | 0.30 | 0.14 | 0.39 |
| 120 | 20.79 | O 47% | 0.79 | 0.28 | 0.17 | 0.41 |
| 121 | 20.84 | O 51% | 0.43 | 0.47 | 0.28 | 0.39 |
| 122 | 21.15 | O 52% | 0.68 | 0.46 | 0.12 | 0.42 |
| 123 | 22.13 | Si 62% | 0.29 | 0.73 | 0.06 | 0.36 |
| 124 | 22.63 | Si 66% | 0.42 | 0.65 | 0.02 | 0.36 |
| 125 | 22.66 | Si 66% | 0.42 | 0.69 | 0.03 | 0.38 |
| 126 | 23.42 | Si 75% | 0.40 | 0.30 | 0.14 | 0.28 |
| 127 | 23.48 | Si 69% | 0.28 | 0.36 | 0.26 | 0.30 |
| 128 | 23.68 | Si 76% | 0.33 | 0.34 | 0.17 | 0.28 |
| 129 | 24.03 | O 63% | 0.43 | 0.19 | 0.35 | 0.32 |
| 130 | 24.15 | Si 65% | 0.51 | 0.35 | 0.19 | 0.35 |
| 131 | 24.21 | Si 71% | 0.58 | 0.37 | 0.18 | 0.38 |
| 132 | 24.24 | Si 72% | 0.52 | 0.37 | 0.16 | 0.35 |
| 133 | 24.44 | Si 73% | 0.66 | 0.43 | 0.07 | 0.39 |
| 134 | 26.92 | O 82% | 0.25 | 0.31 | 0.27 | 0.28 |
| 135 | 27.95 | O 68% | 0.34 | 0.27 | 0.26 | 0.29 |
| 136 | 28.40 | O 66% | 0.27 | 0.25 | 0.27 | 0.26 |
| 137 | 28.57 | O 65% | 0.35 | 0.20 | 0.31 | 0.29 |
| 138 | 29.01 | O 71% | −0.05 | −0.15 | −0.13 | −0.11 |
| 139 | 29.53 | O 77% | −0.06 | 0.15 | −0.06 | 0.01 |
| 140 | 29.55 | O 77% | 0.00 | 0.15 | −0.09 | 0.02 |
| 141 | 29.71 | O 76% | 0.00 | 0.14 | −0.07 | 0.02 |
| 142 | 30.07 | O 75% | 0.01 | 0.01 | 0.08 | 0.03 |
| 143 | 30.16 | O 77% | 0.03 | 0.04 | 0.05 | 0.04 |
| 144 | 30.19 | O 78% | 0.02 | −0.02 | 0.03 | 0.01 |
| 145 | 30.51 | O 80% | 0.07 | −0.07 | −0.04 | −0.01 |
| 146 | 30.84 | O 82% | 0.02 | 0.03 | 0.00 | 0.02 |
| 147 | 31.01 | O 77% | 0.01 | −0.06 | −0.02 | −0.02 |
| 148 | 31.10 | O 78% | −0.07 | −0.15 | −0.06 | −0.09 |
| 149 | 31.17 | O 76% | 0.06 | −0.03 | −0.03 | 0.00 |
| 150 | 31.36 | O 78% | −0.02 | −0.17 | −0.09 | −0.09 |
| 151 | 31.40 | O 79% | 0.07 | 0.04 | 0.04 | 0.05 |
| 152 | 31.54 | O 85% | 0.01 | −0.01 | −0.03 | −0.01 |
| 153 | 31.67 | O 80% | 0.13 | 0.12 | −0.06 | 0.06 |
| 154 | 31.91 | O 76% | 0.16 | 0.12 | −0.06 | 0.07 |
| 155 | 32.09 | O 79% | 0.05 | 0.04 | 0.00 | 0.03 |
| 156 | 32.27 | O 75% | 0.11 | −0.03 | 0.00 | 0.03 |
| 157 | 33.13 | O 78% | 0.00 | −0.20 | −0.01 | −0.07 |
| 158 | 33.28 | O 79% | −0.06 | −0.05 | −0.03 | −0.05 |
| 159 | 33.53 | O 80% | −0.01 | −0.17 | −0.11 | −0.10 |
| 160 | 33.65 | O 80% | −0.02 | −0.15 | −0.05 | −0.07 |
| 161 | 33.92 | O 76% | −0.05 | −0.02 | −0.11 | −0.06 |
| 162 | 34.14 | O 78% | −0.07 | −0.17 | −0.09 | −0.11 |
| 163 | 34.30 | O 76% | −0.07 | −0.19 | −0.07 | −0.11 |
| 164 | 34.91 | O 77% | −0.08 | −0.24 | −0.08 | −0.13 |
| 165 | 35.25 | O 80% | −0.03 | −0.13 | −0.11 | −0.09 |
| 166 | 35.48 | O 79% | −0.08 | −0.28 | −0.05 | −0.14 |
| 167 | 35.68 | O 79% | −0.08 | −0.23 | −0.11 | −0.14 |
| 168 | 36.33 | O 75% | 0.04 | −0.19 | −0.20 | −0.12 |

Over the whole mesh, with the branches numbered by frequency at each wave vector:

| Branch | Range (THz) | Mean γ | Its standard deviation | Heat capacity at 300 K (k) | Mostly |
| --- | --- | --- | --- | --- | --- |
| 1 | 0.15 to 1.22 | 1.41 | 0.68 | 0.998 | Sn 49% |
| 2 | 0.30 to 1.38 | 1.22 | 0.59 | 0.997 | Sn 53% |
| 3 | 0.52 to 1.84 | 1.06 | 0.63 | 0.996 | Sn 38% |
| 4 | 0.73 to 1.95 | 0.96 | 0.49 | 0.995 | Sn 36% |
| 5 | 0.84 to 2.06 | 1.14 | 0.44 | 0.994 | Sn 39% |
| 6 | 1.00 to 2.18 | 1.05 | 0.47 | 0.993 | Sn 38% |
| 7 | 1.31 to 2.28 | 1.07 | 0.37 | 0.992 | Sn 39% |
| 8 | 1.43 to 2.32 | 1.01 | 0.35 | 0.991 | O 38% |
| 9 | 1.47 to 2.38 | 0.98 | 0.36 | 0.991 | O 40% |
| 10 | 1.64 to 2.45 | 0.90 | 0.31 | 0.990 | O 40% |
| 11 | 1.80 to 2.62 | 0.77 | 0.27 | 0.989 | O 45% |
| 12 | 1.91 to 2.79 | 0.80 | 0.21 | 0.988 | O 49% |
| 13 | 1.99 to 2.85 | 0.73 | 0.20 | 0.987 | O 48% |
| 14 | 2.07 to 2.97 | 0.64 | 0.19 | 0.986 | O 48% |
| 15 | 2.16 to 3.05 | 0.69 | 0.20 | 0.985 | O 46% |
| 16 | 2.22 to 3.13 | 0.69 | 0.20 | 0.983 | O 48% |
| 17 | 2.41 to 3.24 | 0.67 | 0.23 | 0.982 | O 47% |
| 18 | 2.59 to 3.35 | 0.65 | 0.21 | 0.981 | O 48% |
| 19 | 2.68 to 3.45 | 0.61 | 0.20 | 0.980 | O 49% |
| 20 | 2.80 to 3.61 | 0.64 | 0.18 | 0.978 | O 52% |
| 21 | 2.96 to 3.71 | 0.60 | 0.23 | 0.977 | O 52% |
| 22 | 3.08 to 3.81 | 0.63 | 0.22 | 0.975 | O 55% |
| 23 | 3.20 to 3.90 | 0.65 | 0.21 | 0.973 | O 53% |
| 24 | 3.32 to 4.03 | 0.61 | 0.25 | 0.972 | O 53% |
| 25 | 3.38 to 4.10 | 0.55 | 0.24 | 0.970 | O 52% |
| 26 | 3.50 to 4.28 | 0.52 | 0.23 | 0.969 | O 52% |
| 27 | 3.65 to 4.40 | 0.41 | 0.18 | 0.966 | O 53% |
| 28 | 3.85 to 4.61 | 0.42 | 0.25 | 0.963 | O 52% |
| 29 | 4.01 to 4.73 | 0.42 | 0.25 | 0.961 | O 53% |
| 30 | 4.18 to 4.91 | 0.50 | 0.30 | 0.958 | O 55% |
| 31 | 4.26 to 4.99 | 0.49 | 0.28 | 0.956 | O 55% |
| 32 | 4.39 to 5.11 | 0.56 | 0.32 | 0.954 | O 57% |
| 33 | 4.47 to 5.18 | 0.53 | 0.27 | 0.952 | O 57% |
| 34 | 4.57 to 5.32 | 0.47 | 0.28 | 0.949 | O 59% |
| 35 | 4.69 to 5.42 | 0.39 | 0.22 | 0.947 | O 59% |
| 36 | 4.82 to 5.57 | 0.27 | 0.17 | 0.945 | O 59% |
| 37 | 4.98 to 5.69 | 0.28 | 0.15 | 0.942 | O 60% |
| 38 | 5.05 to 5.88 | 0.29 | 0.18 | 0.940 | O 63% |
| 39 | 5.12 to 5.97 | 0.28 | 0.20 | 0.937 | O 62% |
| 40 | 5.26 to 6.09 | 0.24 | 0.20 | 0.935 | O 62% |
| 41 | 5.36 to 6.27 | 0.31 | 0.17 | 0.931 | O 67% |
| 42 | 5.47 to 6.50 | 0.30 | 0.18 | 0.928 | O 66% |
| 43 | 5.69 to 6.57 | 0.29 | 0.15 | 0.924 | O 67% |
| 44 | 5.79 to 6.68 | 0.26 | 0.14 | 0.920 | O 68% |
| 45 | 5.96 to 7.00 | 0.28 | 0.16 | 0.915 | O 71% |
| 46 | 6.38 to 7.10 | 0.35 | 0.31 | 0.910 | O 72% |
| 47 | 6.56 to 7.28 | 0.35 | 0.25 | 0.906 | O 71% |
| 48 | 6.75 to 7.41 | 0.42 | 0.36 | 0.902 | O 73% |
| 49 | 6.95 to 7.47 | 0.40 | 0.22 | 0.898 | O 74% |
| 50 | 7.13 to 7.59 | 0.27 | 0.16 | 0.893 | O 69% |
| 51 | 7.24 to 7.69 | 0.23 | 0.13 | 0.890 | O 67% |
| 52 | 7.40 to 7.88 | 0.20 | 0.11 | 0.886 | O 67% |
| 53 | 7.56 to 8.05 | 0.18 | 0.12 | 0.882 | O 67% |
| 54 | 7.70 to 8.17 | 0.15 | 0.08 | 0.877 | O 69% |
| 55 | 7.78 to 8.23 | 0.18 | 0.08 | 0.874 | O 71% |
| 56 | 7.97 to 8.32 | 0.19 | 0.10 | 0.870 | O 71% |
| 57 | 8.15 to 8.49 | 0.11 | 0.07 | 0.864 | O 73% |
| 58 | 8.22 to 8.66 | 0.17 | 0.09 | 0.859 | O 73% |
| 59 | 8.44 to 8.81 | 0.20 | 0.07 | 0.854 | O 76% |
| 60 | 8.60 to 8.98 | 0.26 | 0.11 | 0.850 | O 78% |
| 61 | 8.73 to 9.13 | 0.18 | 0.09 | 0.846 | O 77% |
| 62 | 8.99 to 9.25 | 0.17 | 0.10 | 0.839 | O 79% |
| 63 | 9.21 to 9.47 | 0.15 | 0.09 | 0.834 | O 79% |
| 64 | 9.32 to 9.58 | 0.19 | 0.06 | 0.829 | O 79% |
| 65 | 9.47 to 9.84 | 0.15 | 0.08 | 0.823 | O 81% |
| 66 | 9.57 to 10.09 | 0.12 | 0.09 | 0.819 | O 81% |
| 67 | 9.64 to 10.14 | 0.14 | 0.09 | 0.815 | O 80% |
| 68 | 9.79 to 10.20 | 0.16 | 0.07 | 0.812 | O 81% |
| 69 | 9.89 to 10.33 | 0.15 | 0.05 | 0.808 | O 82% |
| 70 | 10.06 to 10.39 | 0.19 | 0.05 | 0.803 | O 80% |
| 71 | 10.16 to 10.53 | 0.18 | 0.06 | 0.800 | O 81% |
| 72 | 10.28 to 10.70 | 0.18 | 0.05 | 0.795 | O 79% |
| 73 | 10.39 to 10.88 | 0.23 | 0.09 | 0.790 | O 82% |
| 74 | 10.51 to 10.99 | 0.29 | 0.13 | 0.786 | O 84% |
| 75 | 10.66 to 11.05 | 0.27 | 0.10 | 0.782 | O 82% |
| 76 | 10.82 to 11.17 | 0.25 | 0.14 | 0.777 | O 83% |
| 77 | 10.92 to 11.25 | 0.30 | 0.12 | 0.772 | O 81% |
| 78 | 11.15 to 11.48 | 0.27 | 0.06 | 0.766 | O 78% |
| 79 | 11.32 to 11.55 | 0.30 | 0.09 | 0.762 | O 77% |
| 80 | 11.54 to 11.79 | 0.32 | 0.04 | 0.755 | O 77% |
| 81 | 11.65 to 11.88 | 0.33 | 0.05 | 0.750 | O 79% |
| 82 | 11.76 to 11.96 | 0.30 | 0.06 | 0.747 | O 79% |
| 83 | 11.84 to 12.14 | 0.32 | 0.05 | 0.742 | O 78% |
| 84 | 12.01 to 12.36 | 0.30 | 0.03 | 0.736 | O 76% |
| 85 | 12.15 to 12.42 | 0.30 | 0.05 | 0.732 | O 75% |
| 86 | 12.24 to 12.57 | 0.30 | 0.05 | 0.728 | O 75% |
| 87 | 12.29 to 12.68 | 0.32 | 0.06 | 0.724 | O 75% |
| 88 | 12.37 to 12.83 | 0.30 | 0.05 | 0.720 | O 76% |
| 89 | 12.48 to 12.90 | 0.31 | 0.06 | 0.716 | O 76% |
| 90 | 12.57 to 12.98 | 0.32 | 0.06 | 0.712 | O 77% |
| 91 | 12.74 to 13.11 | 0.29 | 0.05 | 0.708 | O 75% |
| 92 | 12.97 to 13.20 | 0.28 | 0.07 | 0.703 | O 75% |
| 93 | 13.08 to 13.32 | 0.30 | 0.05 | 0.698 | O 75% |
| 94 | 13.22 to 13.40 | 0.29 | 0.05 | 0.694 | O 76% |
| 95 | 13.36 to 13.50 | 0.27 | 0.05 | 0.690 | O 75% |
| 96 | 13.45 to 13.66 | 0.28 | 0.05 | 0.686 | O 78% |
| 97 | 13.57 to 13.87 | 0.27 | 0.06 | 0.679 | O 78% |
| 98 | 13.67 to 14.06 | 0.29 | 0.05 | 0.673 | O 74% |
| 99 | 13.95 to 14.23 | 0.32 | 0.04 | 0.666 | O 72% |
| 100 | 14.04 to 14.38 | 0.33 | 0.05 | 0.661 | O 72% |
| 101 | 14.16 to 14.58 | 0.37 | 0.07 | 0.655 | O 70% |
| 102 | 14.34 to 14.88 | 0.37 | 0.06 | 0.648 | O 70% |
| 103 | 14.45 to 15.12 | 0.37 | 0.10 | 0.642 | O 70% |
| 104 | 14.92 to 15.32 | 0.42 | 0.10 | 0.630 | O 67% |
| 105 | 15.06 to 15.49 | 0.54 | 0.16 | 0.624 | O 70% |
| 106 | 15.27 to 15.73 | 0.48 | 0.16 | 0.614 | O 69% |
| 107 | 16.43 to 16.84 | 0.42 | 0.07 | 0.572 | O 60% |
| 108 | 16.50 to 17.35 | 0.35 | 0.04 | 0.563 | O 64% |
| 109 | 16.67 to 17.40 | 0.43 | 0.04 | 0.558 | O 61% |
| 110 | 16.82 to 17.82 | 0.30 | 0.03 | 0.548 | O 59% |
| 111 | 17.42 to 18.42 | 0.33 | 0.01 | 0.523 | O 57% |
| 112 | 17.49 to 18.84 | 0.31 | 0.01 | 0.515 | O 55% |
| 113 | 18.88 to 19.18 | 0.34 | 0.08 | 0.485 | O 52% |
| 114 | 19.24 to 19.64 | 0.35 | 0.06 | 0.472 | O 50% |
| 115 | 19.45 to 19.73 | 0.36 | 0.04 | 0.467 | O 48% |
| 116 | 19.55 to 19.98 | 0.34 | 0.03 | 0.460 | O 49% |
| 117 | 19.83 to 20.36 | 0.37 | 0.03 | 0.450 | O 48% |
| 118 | 19.90 to 20.47 | 0.38 | 0.03 | 0.447 | O 48% |
| 119 | 20.25 to 20.66 | 0.39 | 0.02 | 0.439 | O 49% |
| 120 | 20.38 to 20.83 | 0.39 | 0.02 | 0.434 | O 49% |
| 121 | 20.71 to 21.06 | 0.39 | 0.03 | 0.425 | O 50% |
| 122 | 21.05 to 21.21 | 0.42 | 0.01 | 0.416 | O 51% |
| 123 | 21.19 to 22.32 | 0.39 | 0.02 | 0.397 | Si 58% |
| 124 | 22.28 to 22.64 | 0.36 | 0.01 | 0.374 | Si 64% |
| 125 | 22.53 to 22.68 | 0.37 | 0.01 | 0.371 | Si 63% |
| 126 | 22.62 to 23.44 | 0.33 | 0.04 | 0.361 | Si 67% |
| 127 | 23.26 to 23.55 | 0.33 | 0.02 | 0.347 | Si 67% |
| 128 | 23.46 to 23.90 | 0.32 | 0.02 | 0.340 | Si 52% |
| 129 | 23.71 to 24.09 | 0.32 | 0.01 | 0.335 | O 48% |
| 130 | 23.84 to 24.18 | 0.34 | 0.01 | 0.330 | Si 64% |
| 131 | 24.15 to 24.29 | 0.38 | 0.01 | 0.325 | Si 72% |
| 132 | 24.25 to 24.47 | 0.36 | 0.01 | 0.321 | Si 73% |
| 133 | 24.39 to 24.77 | 0.37 | 0.01 | 0.316 | Si 75% |
| 134 | 26.44 to 27.14 | 0.28 | 0.00 | 0.263 | O 84% |
| 135 | 27.33 to 27.98 | 0.31 | 0.01 | 0.243 | O 61% |
| 136 | 28.21 to 28.44 | 0.28 | 0.01 | 0.226 | O 66% |
| 137 | 28.43 to 28.65 | 0.29 | 0.01 | 0.222 | O 64% |
| 138 | 29.01 to 29.50 | −0.07 | 0.02 | 0.206 | O 73% |
| 139 | 29.54 to 29.73 | 0.01 | 0.02 | 0.200 | O 78% |
| 140 | 29.55 to 29.77 | 0.00 | 0.02 | 0.199 | O 78% |
| 141 | 29.71 to 29.94 | 0.00 | 0.02 | 0.196 | O 77% |
| 142 | 29.98 to 30.17 | 0.00 | 0.02 | 0.191 | O 79% |
| 143 | 30.00 to 30.50 | 0.01 | 0.02 | 0.189 | O 79% |
| 144 | 30.22 to 30.57 | −0.01 | 0.02 | 0.185 | O 80% |
| 145 | 30.52 to 30.78 | 0.00 | 0.02 | 0.180 | O 80% |
| 146 | 30.74 to 31.00 | 0.00 | 0.02 | 0.178 | O 78% |
| 147 | 31.02 to 31.28 | 0.17 | 0.12 | 0.173 | O 71% |
| 148 | 31.08 to 31.32 | 0.16 | 0.11 | 0.171 | O 70% |
| 149 | 31.20 to 31.53 | −0.03 | 0.06 | 0.168 | O 80% |
| 150 | 31.31 to 31.64 | −0.01 | 0.07 | 0.166 | O 77% |
| 151 | 31.41 to 31.74 | 0.06 | 0.05 | 0.165 | O 75% |
| 152 | 31.56 to 31.98 | −0.01 | 0.04 | 0.162 | O 76% |
| 153 | 31.67 to 32.18 | −0.02 | 0.04 | 0.158 | O 77% |
| 154 | 31.92 to 32.51 | −0.01 | 0.05 | 0.154 | O 77% |
| 155 | 32.08 to 32.74 | −0.05 | 0.06 | 0.151 | O 77% |
| 156 | 32.41 to 33.20 | −0.07 | 0.02 | 0.143 | O 78% |
| 157 | 32.97 to 33.32 | −0.09 | 0.02 | 0.141 | O 79% |
| 158 | 33.28 to 33.71 | −0.08 | 0.02 | 0.136 | O 80% |
| 159 | 33.41 to 33.74 | −0.08 | 0.01 | 0.135 | O 80% |
| 160 | 33.62 to 34.03 | −0.11 | 0.02 | 0.132 | O 79% |
| 161 | 33.85 to 34.19 | −0.12 | 0.03 | 0.129 | O 78% |
| 162 | 34.08 to 34.39 | −0.11 | 0.02 | 0.127 | O 77% |
| 163 | 34.24 to 34.86 | −0.10 | 0.03 | 0.124 | O 76% |
| 164 | 34.37 to 35.12 | −0.11 | 0.02 | 0.120 | O 77% |
| 165 | 35.12 to 35.40 | −0.13 | 0.03 | 0.114 | O 80% |
| 166 | 35.36 to 35.80 | −0.14 | 0.02 | 0.110 | O 79% |
| 167 | 35.39 to 36.07 | −0.13 | 0.02 | 0.109 | O 78% |
| 168 | 35.87 to 36.48 | −0.13 | 0.01 | 0.104 | O 78% |

#### Expansion to first order

Warming at a fixed cell builds up a thermal pressure, positive in compression, whose slope with temperature is Σ c·γᵢ/V over the modes, where c is a mode's heat capacity. Letting the cell yield turns that into α = S·Σ c·γ/V. At 300 K, Cv = 1.9303 k per atom and V = 14.461 Å³ per atom, so Cv/V = 1.8430 MPa/K.

| Direction | γ, weighted by heat capacity | Thermal pressure's slope (MPa/K) | α (10⁻⁶/K) |
| --- | --- | --- | --- |
| xx | 0.387 | 0.713 | 5.06 |
| yy | 0.413 | 0.762 | 12.04 |
| zz | 0.431 | 0.794 | 23.17 |
| yz | 0.056 | 0.103 | 10.44 |
| xz | 0.067 | 0.124 | 11.79 |
| xy | 0.024 | 0.045 | 10.11 |

The first three add up to a volume coefficient of 40.3×10⁻⁶/K, and the shears are engineering strains. The tensor's principal values are 2.0, 10.7, 27.7×10⁻⁶/K. Zero-point motion alone swells the static cell by 0.75% in volume. The heat capacity at constant pressure adds T·V·α·C·α, which is 0.0107 k per atom at 300 K.

| T (K) | γ = αBV/Cv | α along a (10⁻⁶/K) | along b | along c | α volume | Volume over the static one (%) | Cp (J/(K mol of atoms)) |
| --- | --- | --- | --- | --- | --- | --- | --- |
| 30 | 1.242 | 0.57 | 1.67 | 6.86 | 9.82 | 0.761 | 1.398 |
| 40 | 1.108 | 0.95 | 2.42 | 9.58 | 13.94 | 0.773 | 2.226 |
| 50 | 1.005 | 1.27 | 3.10 | 11.68 | 17.25 | 0.788 | 3.040 |
| 75 | 0.820 | 1.84 | 4.62 | 15.01 | 22.99 | 0.839 | 4.963 |
| 100 | 0.703 | 2.27 | 5.95 | 16.87 | 26.79 | 0.902 | 6.753 |
| 125 | 0.627 | 2.68 | 7.11 | 18.10 | 29.69 | 0.972 | 8.396 |
| 150 | 0.576 | 3.09 | 8.10 | 18.99 | 32.07 | 1.050 | 9.875 |
| 200 | 0.512 | 3.86 | 9.67 | 20.23 | 35.75 | 1.220 | 12.392 |
| 250 | 0.472 | 4.53 | 10.79 | 21.04 | 38.39 | 1.405 | 14.444 |
| 300 | 0.444 | 5.06 | 11.59 | 21.58 | 40.27 | 1.602 | 16.139 |
| 350 | 0.422 | 5.47 | 12.15 | 21.95 | 41.63 | 1.807 | 17.540 |
| 400 | 0.406 | 5.79 | 12.55 | 22.20 | 42.61 | 2.018 | 18.694 |
| 450 | 0.393 | 6.03 | 12.85 | 22.39 | 43.34 | 2.233 | 19.643 |
| 500 | 0.383 | 6.22 | 13.06 | 22.52 | 43.88 | 2.451 | 20.426 |
| 600 | 0.369 | 6.50 | 13.36 | 22.70 | 44.62 | 2.894 | 21.613 |
| 700 | 0.359 | 6.68 | 13.54 | 22.81 | 45.09 | 3.343 | 22.448 |
| 800 | 0.353 | 6.80 | 13.66 | 22.87 | 45.39 | 3.795 | 23.054 |
| 900 | 0.348 | 6.89 | 13.74 | 22.92 | 45.60 | 4.250 | 23.507 |
| 1000 | 0.345 | 6.95 | 13.80 | 22.95 | 45.76 | 4.707 | 23.856 |

Under 30 K the mesh is too coarse for the few modes that count.

#### The quasi-harmonic approximation over volume

At each of these volumes the cell's shape and the atoms were relaxed in the static potential, and the phonons were calculated again. Energies are in meV per atom, the static one being measured from the static minimum.

| Change (%) | Volume (Å³/atom) | Static energy | Static pressure (GPa) | Lowest mode (THz) | Mean (THz) | Phonons' free energy at 0 K | 300 K | 600 K | 900 K | In the fit |
| --- | --- | --- | --- | --- | --- | --- | --- | --- | --- | --- |
| −3.5 | 13.955 | 1.28 | 0.860 | 0.15 | 15.045 | 93.33 | 68.26 | −6.38 | −114.86 | yes |
| −2.0 | 14.172 | 0.40 | 0.454 | 0.15 | 15.005 | 93.08 | 67.77 | −7.25 | −116.12 | yes |
| −1.0 | 14.316 | 0.10 | 0.215 | 0.16 | 14.980 | 92.93 | 67.45 | −7.82 | −116.95 | yes |
| 0.0 | 14.461 | 0.00 | 0.000 | 0.16 | 14.957 | 92.78 | 67.15 | −8.35 | −117.74 | yes |
| 1.0 | 14.605 | 0.09 | −0.190 | 0.16 | 14.935 | 92.65 | 66.86 | −8.89 | −118.52 | yes |
| 2.0 | 14.750 | 0.34 | −0.356 | 0.16 | 14.916 | 92.53 | 66.58 | −9.39 | −119.27 | yes |
| 3.5 | 14.967 | 0.96 | −0.555 | 0.16 | 14.890 | 92.37 | 66.18 | −10.14 | −120.37 | yes |
| 5.0 | 15.184 | 1.81 | −0.683 | 0.18 | 14.870 | 92.25 | 65.81 | −10.85 | −121.44 | yes |
| 7.0 | 15.473 | 3.09 | −0.674 | 0.11 | 14.861 | 92.19 | 65.37 | −11.76 | −122.81 | no |
| 9.5 | 15.834 | 3.97 | −0.509 | 0.05 | 14.882 | 92.32 | 65.35 | −11.90 | −123.04 | no |

Modes that are imaginary or under 0.1 THz are left out of the sums, and take their entropy with them. So the fit uses the longest run of volumes round the static one in which a real lowest mode keeps a third of its frequency, the share that is left out changes by under 0.05%, the cell relaxed, and the results lie on smooth curves.

The static energy is fitted by a third-order Birch–Murnaghan curve, which gives the calculated pressures within 0.03 GPa, and the phonons' free energy by a parabola, which misses it at 300 K by at most 0.003 meV per atom. Their sum F is least at the equilibrium volume. There B = V·∂²F/∂V², α = (∂s/∂V)/B with s the entropy, and Cp = Cv + T·V·B·α².

| T (K) | Volume (Å³/atom) | B (GPa) | α volume (10⁻⁶/K) | The same to first order | Cp (J/(K mol of atoms)) |
| --- | --- | --- | --- | --- | --- |
| 0 | 14.5673 | 19.4 | 0.0 | 0.0 | 0.000 |
| 50 | 14.5735 | 19.3 | 19.1 | 17.3 | 3.060 |
| 75 | 14.5818 | 19.2 | 25.4 | 23.0 | 4.983 |
| 100 | 14.5919 | 19.0 | 29.7 | 26.8 | 6.774 |
| 125 | 14.6033 | 18.8 | 33.0 | 29.7 | 8.419 |
| 150 | 14.6159 | 18.6 | 35.9 | 32.1 | 9.902 |
| 200 | 14.6439 | 18.2 | 40.6 | 35.8 | 12.423 |
| 250 | 14.6752 | 17.7 | 44.3 | 38.4 | 14.480 |
| 300 | 14.7090 | 17.2 | 47.4 | 40.3 | 16.180 |
| 350 | 14.7446 | 16.7 | 50.0 | 41.6 | 17.585 |
| 400 | 14.7824 | 16.2 | 52.3 | 42.6 | 18.744 |
| 450 | 14.8221 | 15.7 | 54.5 | 43.3 | 19.699 |
| 500 | 14.8633 | 15.2 | 56.5 | 43.9 | 20.489 |
| 600 | 14.9505 | 14.2 | 60.6 | 44.6 | 21.696 |
| 700 | 15.0446 | 13.2 | 64.9 | 45.1 | 22.557 |
| 800 | 15.1460 | 12.1 | 69.8 | 45.4 | 23.198 |

By 900 K the least free energy has left the volumes in the fit, and no value is given.

#### Error bars

The first-order calculation was repeated with a supercell of 1176 atoms, a mesh of 10×6×2 and strains of ±1.0%. Its lowest mode is 0.27 THz. At 300 K the two runs give the following.

| Run | α along a (10⁻⁶/K) | along b | along c | α volume | γ = αBV/Cv | Static B (GPa) | Cp (J/(K mol of atoms)) | Entropy (J/(K mol of atoms)) |
| --- | --- | --- | --- | --- | --- | --- | --- | --- |
| Main | 5.06 | 11.59 | 21.58 | 40.27 | 0.44 | 20.30 | 16.14 | 17.28 |
| Repeated | 5.16 | 11.37 | 21.96 | 40.56 | 0.45 | 20.32 | 16.14 | 17.29 |

The fit over volume was repeated without an outer volume.

| Fit | B (GPa) | α volume (10⁻⁶/K) |
| --- | --- | --- |
| All volumes | 17.22 | 47.41 |
| Without the smallest | 17.27 | 47.25 |
| Without the largest | 17.79 | 45.48 |

The potential was tested against r²SCAN+rVV10 in a cell of 56 atoms of ordering F1-127, at rest and with every atom moved at random by about 0.06 Å along each axis, one way and then the opposite way. The part of the forces that changes sign is harmonic, and the part that keeps its sign is anharmonic.

| Part | DFT's rms force (eV/Å) | The potential's over DFT's, by least squares | Rms miss |
| --- | --- | --- | --- |
| Harmonic | 2.3025 | 1.00 | 2% |
| Anharmonic | 0.6435 | 1.01 | 4% |

Scaling each set of constants to match DFT gives a further row. The expansion goes as the cubic constants over the square of the harmonic ones, γ as their plain ratio, B as the harmonic ones, and the entropy as −1.5R times their logarithm.

| Value | Source | Arithmetic | Change |
| --- | --- | --- | --- |
| Volume expansion, first order (10⁻⁶/K) | supercell, mesh and strain | 40.56 − 40.27 | 0.29 |
| Volume expansion, first order (10⁻⁶/K) | the two theories | 47.41 − 40.27 | 7.14 |
| Volume expansion, first order (10⁻⁶/K) | the overall force ratio to DFT | 40.27 × (1.00²/1.01 − 1) | −0.40 |
| Volume expansion, quasi-harmonic over volume (10⁻⁶/K) | the two theories | 40.27 − 47.41 | −7.14 |
| Volume expansion, quasi-harmonic over volume (10⁻⁶/K) | the fit's range | 45.48 − 47.41 | −1.93 |
| Volume expansion, quasi-harmonic over volume (10⁻⁶/K) | the overall force ratio to DFT | 47.41 × (1.00²/1.01 − 1) | −0.47 |
| Grüneisen parameter, αBV/Cv | supercell, mesh and strain | 0.45 − 0.44 | 0.01 |
| Grüneisen parameter, αBV/Cv | the two theories | 7.14 × 0.0110, which is BV/Cv in 10⁶ K | 0.08 |
| Grüneisen parameter, αBV/Cv | the overall force ratio to DFT | 0.44 × (1.00/1.01 − 1) | 0.00 |
| Cp (J/(K mol of atoms)) | supercell, mesh and strain | 16.14 − 16.14 | 0.00 |
| Cp (J/(K mol of atoms)) | the expansion's bar | 2 × 7.16/40.27 × 0.09, which is Cp − Cv | 0.03 |
| Vibrational entropy (J/(K mol of atoms)) | supercell, mesh and strain | 17.29 − 17.28 | 0.01 |
| Vibrational entropy (J/(K mol of atoms)) | the overall force ratio to DFT | 1.5R × ln 1.00 | 0.00 |
| Static bulk modulus (GPa) | supercell, mesh and strain | 20.32 − 20.30 | 0.02 |
| Static bulk modulus (GPa) | the overall force ratio to DFT | 20.30 × (1/1.00 − 1) | 0.00 |
| Bulk modulus, quasi-harmonic over volume (GPa) | the fit's range | 17.79 − 17.22 | 0.57 |
| Bulk modulus, quasi-harmonic over volume (GPa) | the overall force ratio to DFT | 17.22 × (1/1.00 − 1) | 0.00 |

A value's bar is the root of the sum of the squares of its changes, and at least one in the last place that is printed.

### The polymorph's values

| At 300 K | Value | Error bar | The bar covers | Spread among orderings |
| --- | --- | --- | --- | --- |
| Volume expansion, first order (10⁻⁶/K) | 40.6 | ±5.8 | supercell, mesh and strain; the two theories; the overall force ratio to DFT | 0.3 |
| Volume expansion, quasi-harmonic over volume (10⁻⁶/K) | 46.4 | ±5.9 | the two theories; the fit's range; the overall force ratio to DFT | 1.3 |
| Grüneisen parameter, αBV/Cv | 0.44 | ±0.07 | supercell, mesh and strain; the two theories; the overall force ratio to DFT | 0.00 |
| Cp (J/(K mol of atoms)) | 16.14 | ±0.03 | supercell, mesh and strain; the expansion's bar | 0.00 |
| Vibrational entropy (J/(K mol of atoms)) | 17.29 | ±0.03 | supercell, mesh and strain; the overall force ratio to DFT | 0.01 |
| Static bulk modulus (GPa) | 19.8 | ±0.1 | supercell, mesh and strain; the overall force ratio to DFT | 0.3 |
| Bulk modulus, quasi-harmonic over volume (GPa) | 17.1 | ±0.4 | the fit's range; the overall force ratio to DFT | 0.3 |
| Cp (J/(g K)) | 0.539 | ±0.001 | supercell, mesh and strain; the expansion's bar | 0.000 |
| Debye temperature of the hot limit, from the mean square frequency (K) | 1132 | not calculated | nothing | 0 |

The linear expansion of ordering F1-28 at 300 K, to first order and in 10⁻⁶/K, is:

| Run | Along a | Along b | Along c | Least principal value | Middle | Greatest |
| --- | --- | --- | --- | --- | --- | --- |
| Main | 4.4 | 11.5 | 23.0 | 1.1 | 11.2 | 28.6 |
| Repeated with other settings | 4.7 | 11.6 | 23.2 | 1.2 | 11.1 | 29.3 |

Each error bar is the weighted mean of the orderings' own. No bar covers anharmonicity beyond the quasi-harmonic level or the functional's error. The test against DFT enters only as overall ratios of the forces in a fixed cell, and strains nothing, so the potential's error can be far over these bars, most of all in the bulk modulus. With the force constants interpolated between the supercell's own wave vectors, ordering F1-28 has imaginary modes down to 0.20i THz, which are left out of any sum that meets them. At q = (0, 0, 1/4) in the conventional cell's reciprocal axes, interpolation gives 0.20i THz, and a supercell that holds that wave vector gives 0.31 THz. So that mode is an artefact of the interpolation. With the force constants interpolated between the supercell's own wave vectors, ordering F1-1 has imaginary modes down to 0.23i THz, which are left out of any sum that meets them. At q = (0, 0, 1/3) in the conventional cell's reciprocal axes, interpolation gives 0.23i THz, and a supercell that holds that wave vector gives 0.40 THz. So that mode is an artefact of the interpolation. With the force constants interpolated between the supercell's own wave vectors, ordering F1-127 has imaginary modes down to 0.26i THz, which are left out of any sum that meets them. At q = (0, 0, 1/3) in the conventional cell's reciprocal axes, interpolation gives 0.26i THz, and a supercell that holds that wave vector gives 0.40 THz. So that mode is an artefact of the interpolation. No separate long-range electric term is added to the phonons, so the splitting of longitudinal from transverse optical modes is missing at Γ and rough near it. Values above room temperature assume that the phase survives.

## Powder patterns and thermal motion of polymorph F1

DFT here is VASP in r²SCAN+rVV10.

The phonons here are calculated in the learned interatomic potential that was used for the structure search.

A powder pattern is how a laboratory would recognise the phase. The lines' places follow from the cell by Bragg's law, λ = 2d sin θ, and their strengths from the structure factor F = Σ f·exp(−2π² g·U·g)·exp(2πi g·r), summed over the atoms. Here g is the reciprocal vector of length 1/d, r an atom's place, U its tensor of mean square displacements, and f its scattering strength. For X-rays f starts at the atomic number and falls with sin θ/λ, and for neutrons it's a fixed length, which doesn't grow with the atomic number. Both come from standard tables for neutral, natural atoms. The wavelength is set to λ = 1.5406 Å (copper Kα₁) throughout.

Polymorph F1 is an ensemble of orderings. Patterns were simulated for ordering F1-28 (P1, 56 atoms), ordering F1-1 (P-1, 56 atoms) and ordering F1-127 (P1, 56 atoms), which stand for 66%, 17% and 13% of its weight at 300 K, each for itself and for any uncalculated orderings that are assigned to it. The drawn pattern is their sum with those weights. Each is a periodic ordering, so disorder within a crystal isn't included.

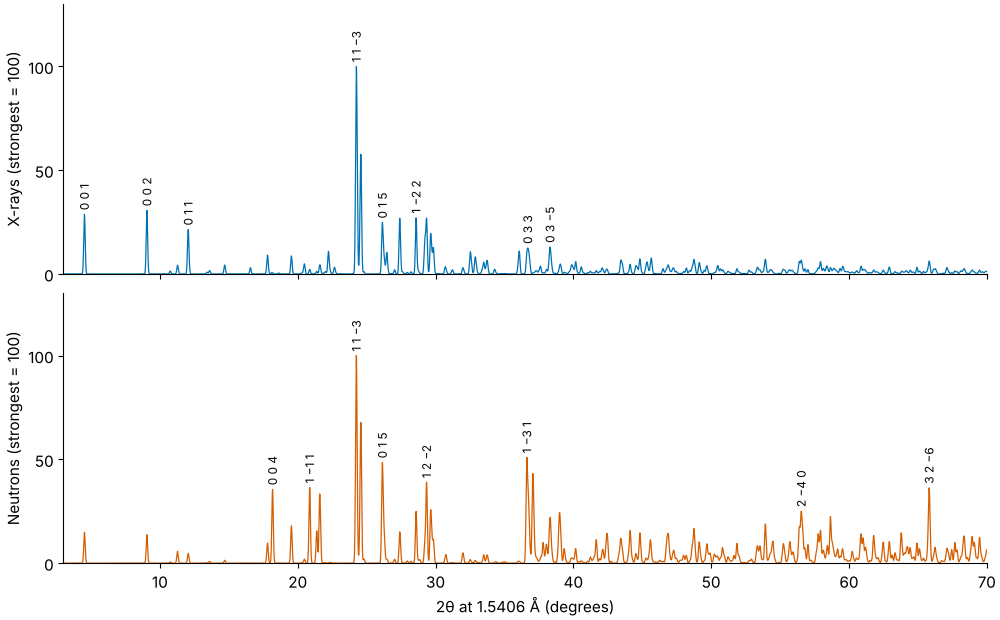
The calculated powder pattern of ordering F1-28, ordering F1-1 and ordering F1-127, added by their weights as separate crystallites, for X-rays (top) and neutrons (bottom). Lines are given a full width of 0.12°, and some strong peaks are labelled, in the conventional cell of ordering F1-28, by the reflection that adds the most at their top.

### Ordering F1-28

DFT's static cell, in P1, has a = 4.975, b = 8.229 and c = 19.475 Å, with α = 95.2°, β = 93.2° and γ = 92.9°. The thermal strain comes from the learned potential's phonons in twelve strained cells. To first order it is the elastic compliance times Σ E·γ/V, where E is a mode's energy with its zero-point part, γ its Grüneisen tensor and V the volume. At 300 K that gives 0.29%, 0.49% and 0.78% along a, b and c. The cell then has a = 4.989, b = 8.270 and c = 19.627 Å, with α = 95.1°, β = 93.0° and γ = 92.7°, which is 1.6% larger in volume. The fractional coordinates are left as DFT's.

#### Thermal motion

An atom of mass m has U = Σ E·e·e*/(m·ω²), averaged over the mesh's wave vectors and summed over the branches, where E is a mode's energy with its zero-point part and e the atom's part of its eigenvector. These come from the learned potential's harmonic phonons, on a mesh of 12×8×4. A finite mesh misses a little of the longest waves' motion. At 300 K the distinct sites have the following, in Å², with B = 8π²U for the mean.

| Element and Wyckoff letter | x | y | z | Least U | Middle | Greatest | Mean U | B |
| --- | --- | --- | --- | --- | --- | --- | --- | --- |
| O a | 0.0061 | 0.7811 | 0.6006 | 0.0069 | 0.0136 | 0.0204 | 0.0137 | 1.08 |
| O a | 0.5147 | 0.3053 | 0.4445 | 0.0084 | 0.0159 | 0.0255 | 0.0166 | 1.31 |
| O a | 0.3379 | 0.9953 | 0.4243 | 0.0074 | 0.0115 | 0.0242 | 0.0144 | 1.13 |
| O a | 0.5457 | 0.3073 | 0.6330 | 0.0072 | 0.0089 | 0.0192 | 0.0118 | 0.93 |
| O a | 0.1811 | 0.1899 | 0.5295 | 0.0086 | 0.0141 | 0.0213 | 0.0147 | 1.16 |
| O a | 0.8355 | 0.8100 | 0.4729 | 0.0084 | 0.0142 | 0.0241 | 0.0156 | 1.23 |
| O a | 0.9986 | 0.2198 | 0.4021 | 0.0070 | 0.0147 | 0.0226 | 0.0148 | 1.17 |
| O a | 0.4904 | 0.6923 | 0.5559 | 0.0085 | 0.0160 | 0.0230 | 0.0158 | 1.25 |
| O a | 0.6587 | 0.0021 | 0.5748 | 0.0076 | 0.0114 | 0.0285 | 0.0159 | 1.25 |
| O a | 0.4797 | 0.7146 | 0.3676 | 0.0068 | 0.0096 | 0.0195 | 0.0120 | 0.95 |
| O a | 0.9839 | 0.7965 | 0.3463 | 0.0063 | 0.0102 | 0.0158 | 0.0108 | 0.85 |
| O a | 0.0629 | 0.2015 | 0.6586 | 0.0068 | 0.0100 | 0.0175 | 0.0114 | 0.90 |
| O a | 0.1399 | 0.4784 | 0.5969 | 0.0066 | 0.0113 | 0.0246 | 0.0142 | 1.12 |
| O a | 0.8607 | 0.5227 | 0.4037 | 0.0064 | 0.0124 | 0.0263 | 0.0150 | 1.19 |
| O a | 0.6215 | 0.2901 | 0.3125 | 0.0081 | 0.0151 | 0.0209 | 0.0147 | 1.16 |
| O a | 0.3889 | 0.7105 | 0.6880 | 0.0076 | 0.0145 | 0.0202 | 0.0141 | 1.11 |
| O a | 0.6421 | 0.0444 | 0.7236 | 0.0081 | 0.0179 | 0.0316 | 0.0192 | 1.52 |
| O a | 0.3700 | 0.9558 | 0.2875 | 0.0075 | 0.0193 | 0.0293 | 0.0187 | 1.48 |
| Si a | 0.2956 | 0.8698 | 0.3540 | 0.0062 | 0.0077 | 0.0104 | 0.0081 | 0.64 |
| Ge a | 0.7224 | 0.1329 | 0.6511 | 0.0065 | 0.0078 | 0.0108 | 0.0084 | 0.66 |
| Si a | 0.2584 | 0.6658 | 0.6099 | 0.0066 | 0.0070 | 0.0104 | 0.0080 | 0.63 |
| Si a | 0.7473 | 0.3346 | 0.3910 | 0.0065 | 0.0072 | 0.0110 | 0.0082 | 0.65 |
| Si a | 0.2318 | 0.2951 | 0.6036 | 0.0061 | 0.0071 | 0.0096 | 0.0076 | 0.60 |
| Si a | 0.7892 | 0.7099 | 0.3977 | 0.0059 | 0.0068 | 0.0095 | 0.0074 | 0.58 |
| Si a | 0.2593 | 0.1774 | 0.4502 | 0.0071 | 0.0083 | 0.0090 | 0.0082 | 0.65 |
| Si a | 0.7468 | 0.8206 | 0.5511 | 0.0073 | 0.0082 | 0.0089 | 0.0081 | 0.64 |
| Sn a | 0.6951 | 0.5855 | 0.7452 | 0.0089 | 0.0107 | 0.0166 | 0.0120 | 0.95 |
| Sn a | 0.3043 | 0.4125 | 0.2570 | 0.0088 | 0.0120 | 0.0179 | 0.0129 | 1.02 |
| O a | 0.0046 | 0.3044 | 0.1076 | 0.0084 | 0.0122 | 0.0266 | 0.0158 | 1.24 |
| O a | 0.5299 | 0.8162 | 0.9525 | 0.0085 | 0.0126 | 0.0231 | 0.0147 | 1.16 |
| O a | 0.3675 | 0.4844 | 0.9206 | 0.0076 | 0.0116 | 0.0222 | 0.0138 | 1.09 |
| O a | 0.4767 | 0.7897 | 0.1355 | 0.0069 | 0.0096 | 0.0176 | 0.0113 | 0.90 |
| O a | 0.1292 | 0.6694 | 0.0304 | 0.0085 | 0.0125 | 0.0203 | 0.0137 | 1.08 |
| O a | 0.8691 | 0.3260 | 0.9658 | 0.0089 | 0.0117 | 0.0215 | 0.0140 | 1.11 |
| O a | 0.9852 | 0.7145 | 0.8932 | 0.0072 | 0.0132 | 0.0214 | 0.0140 | 1.10 |
| O a | 0.4808 | 0.1772 | 0.0411 | 0.0096 | 0.0127 | 0.0288 | 0.0171 | 1.35 |
| O a | 0.6105 | 0.5159 | 0.0752 | 0.0081 | 0.0112 | 0.0257 | 0.0150 | 1.18 |
| O a | 0.5033 | 0.2103 | 0.8629 | 0.0067 | 0.0095 | 0.0182 | 0.0115 | 0.90 |
| O a | 0.0085 | 0.2882 | 0.8403 | 0.0064 | 0.0108 | 0.0148 | 0.0107 | 0.84 |
| O a | 0.9733 | 0.7065 | 0.1557 | 0.0066 | 0.0108 | 0.0158 | 0.0110 | 0.87 |
| O a | 0.0861 | 0.9674 | 0.0889 | 0.0074 | 0.0114 | 0.0284 | 0.0157 | 1.24 |
| O a | 0.8764 | 0.0239 | 0.9052 | 0.0067 | 0.0117 | 0.0224 | 0.0136 | 1.08 |
| O a | 0.5874 | 0.7977 | 0.8171 | 0.0074 | 0.0139 | 0.0184 | 0.0133 | 1.05 |
| O a | 0.4099 | 0.1981 | 0.1878 | 0.0080 | 0.0150 | 0.0225 | 0.0151 | 1.20 |
| O a | 0.5942 | 0.5452 | 0.2141 | 0.0077 | 0.0214 | 0.0301 | 0.0197 | 1.56 |
| O a | 0.3900 | 0.4523 | 0.7825 | 0.0076 | 0.0195 | 0.0284 | 0.0185 | 1.46 |
| Si a | 0.3179 | 0.3648 | 0.8487 | 0.0062 | 0.0078 | 0.0103 | 0.0081 | 0.64 |
| Si a | 0.6625 | 0.6335 | 0.1479 | 0.0065 | 0.0082 | 0.0105 | 0.0084 | 0.66 |
| Ge a | 0.2518 | 0.1595 | 0.1055 | 0.0070 | 0.0080 | 0.0114 | 0.0088 | 0.70 |
| Si a | 0.7416 | 0.8396 | 0.8927 | 0.0064 | 0.0073 | 0.0105 | 0.0081 | 0.64 |
| Si a | 0.1689 | 0.7848 | 0.1026 | 0.0062 | 0.0075 | 0.0096 | 0.0077 | 0.61 |
| Si a | 0.8126 | 0.2103 | 0.8937 | 0.0059 | 0.0071 | 0.0097 | 0.0076 | 0.60 |
| Ge a | 0.2556 | 0.6730 | 0.9494 | 0.0070 | 0.0080 | 0.0088 | 0.0079 | 0.62 |
| Ge a | 0.7401 | 0.3316 | 0.0468 | 0.0075 | 0.0090 | 0.0098 | 0.0088 | 0.69 |
| Sn a | 0.6934 | 0.0631 | 0.2462 | 0.0092 | 0.0109 | 0.0178 | 0.0126 | 1.00 |
| Sn a | 0.3044 | 0.9308 | 0.7571 | 0.0090 | 0.0105 | 0.0166 | 0.0120 | 0.95 |

| T (K) | Mean U of O | Mean U of Si | Mean U of Ge | Mean U of Sn |
| --- | --- | --- | --- | --- |
| 0 | 0.0038 | 0.0019 | 0.0015 | 0.0017 |
| 100 | 0.0062 | 0.0034 | 0.0032 | 0.0044 |
| 200 | 0.0102 | 0.0056 | 0.0058 | 0.0084 |
| 300 | 0.0145 | 0.0080 | 0.0085 | 0.0124 |
| 400 | 0.0189 | 0.0104 | 0.0112 | 0.0165 |
| 600 | 0.0279 | 0.0153 | 0.0167 | 0.0246 |
| 900 | 0.0415 | 0.0228 | 0.0249 | 0.0369 |

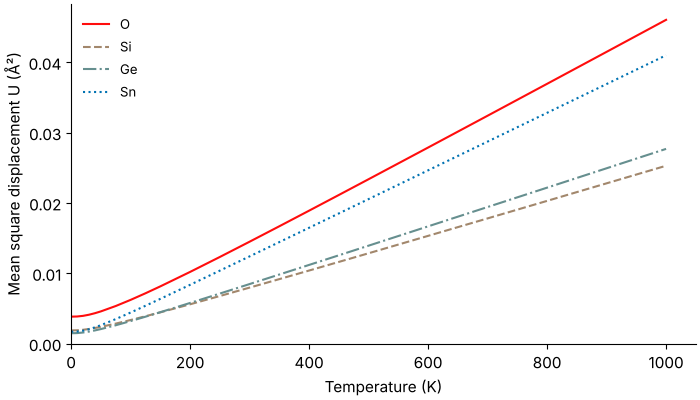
The harmonic mean square displacement along one direction in ordering F1-28, averaged over directions and over each element's atoms. What remains at 0 K is zero-point motion.

#### The strongest X-ray line, worked through

For 1 1 −3, d = 3.6676 Å, so 2θ = 24.25° and sin θ/λ = 0.1363 per Å. Each element's sum is over its atoms in the calculated cell of 56, and holds their phases and thermal factors.

| Element | f (electrons) | Sum, real part | Imaginary part |
| --- | --- | --- | --- |
| O | 6.70 | 7.643 | 0.017 |
| Si | 11.12 | 4.487 | 0.015 |
| Ge | 28.06 | 3.385 | 0.047 |
| Sn | 44.15 | 3.818 | −0.165 |

Adding f times each sum gives |F| = 364.6 electrons. The line's strength is |F|² times the number of equivalent reflections, 2, times the Lorentz and polarisation factor (1 + cos²2θ)/(sin²θ·cos θ) = 42.5. Neutrons have the same form without the factor 1 + cos²2θ.

#### Lines

From 2θ = 3.1° to 70°, 326 distinct reflections reach 1% of the strongest for X-rays or for neutrons. These are the 150 strongest. Reflections that overlap are listed apart.

| h k l | d (Å) | 2θ (°) | Equivalents | X-ray F (electrons) | X-ray strength (strongest = 100) | Neutron F (fm) | Neutron strength (strongest = 100) |
| --- | --- | --- | --- | --- | --- | --- | --- |
| 0 0 1 | 19.5168 | 4.52 | 2 | 38.4 | 33.4 | 8.9 | 16.6 |
| 0 0 2 | 9.7584 | 9.05 | 2 | 92.0 | 47.6 | 18.1 | 17.3 |
| 0 1 −1 | 7.8417 | 11.27 | 2 | 34.7 | 4.3 | 15.5 | 8.3 |
| 0 1 1 | 7.3429 | 12.04 | 2 | 98.7 | 30.9 | 14.3 | 6.2 |
| 0 1 2 | 6.0232 | 14.70 | 2 | 60.2 | 7.7 | 10.7 | 2.3 |
| 1 0 0 | 4.9757 | 17.81 | 2 | 97.6 | 13.6 | 31.3 | 13.6 |
| 0 0 4 | 4.8792 | 18.17 | 2 | 4.4 | 0.0 | 60.2 | 48.5 |
| 1 0 −2 | 4.5397 | 19.54 | 2 | 96.4 | 11.0 | 44.2 | 22.6 |
| 1 0 2 | 4.3329 | 20.48 | 2 | 87.0 | 8.1 | 16.6 | 2.9 |
| −1 1 1 | 4.2551 | 20.86 | 2 | 36.2 | 1.3 | 34.0 | 11.8 |
| 1 −1 1 | 4.2518 | 20.88 | 2 | 45.7 | 2.1 | 61.9 | 39.1 |
| 1 1 −1 | 4.1525 | 21.38 | 2 | 39.9 | 1.6 | 46.8 | 21.4 |
| 0 2 0 | 4.1129 | 21.59 | 2 | 77.4 | 5.7 | 71.2 | 48.4 |
| 1 1 1 | 3.9953 | 22.23 | 2 | 133.1 | 16.0 | 3.8 | 0.1 |
| 0 2 −2 | 3.9209 | 22.66 | 2 | 74.8 | 4.8 | 1.3 | 0.0 |
| 0 2 2 | 3.6715 | 24.22 | 2 | 232.9 | 40.9 | 68.5 | 35.9 |
| 1 1 −3 | 3.6676 | 24.25 | 2 | 364.6 | 100.0 | 114.4 | 100.0 |
| 0 1 −5 | 3.6588 | 24.31 | 2 | 178.4 | 23.8 | 41.0 | 12.7 |
| −1 1 3 | 3.6239 | 24.55 | 2 | 100.8 | 7.5 | 6.0 | 0.3 |
| 1 −1 3 | 3.6178 | 24.59 | 2 | 335.6 | 82.3 | 114.6 | 97.6 |
| 0 1 5 | 3.4075 | 26.13 | 2 | 251.7 | 40.7 | 105.9 | 74.1 |
| 1 0 4 | 3.3876 | 26.29 | 2 | 121.1 | 9.3 | 48.5 | 15.4 |
| 1 1 3 | 3.3652 | 26.46 | 2 | 160.1 | 16.0 | 20.7 | 2.8 |
| 1 −2 0 | 3.2537 | 27.39 | 2 | 128.4 | 9.6 | 14.8 | 1.3 |
| 0 0 6 | 3.2528 | 27.40 | 2 | 225.1 | 29.5 | 55.8 | 18.8 |
| 1 −2 2 | 3.1195 | 28.59 | 2 | 268.6 | 38.3 | 77.3 | 33.3 |
| −1 2 2 | 3.0548 | 29.21 | 2 | 225.6 | 25.8 | 49.1 | 12.9 |
| 1 2 −2 | 3.0413 | 29.34 | 2 | 267.8 | 36.0 | 97.9 | 50.9 |
| 0 2 4 | 3.0116 | 29.64 | 2 | 267.0 | 35.0 | 91.3 | 43.4 |
| 1 1 −5 | 2.9922 | 29.84 | 2 | 195.9 | 18.6 | 54.4 | 15.2 |
| −1 1 5 | 2.9103 | 30.70 | 2 | 111.0 | 5.6 | 6.1 | 0.2 |
| 1 −1 5 | 2.9050 | 30.75 | 2 | 25.5 | 0.3 | 35.0 | 5.9 |
| 1 0 −6 | 2.7973 | 31.97 | 2 | 104.8 | 4.6 | 39.6 | 7.1 |
| 1 −2 4 | 2.7517 | 32.51 | 2 | 134.0 | 7.2 | 23.1 | 2.3 |
| 0 3 −1 | 2.7502 | 32.53 | 2 | 149.0 | 8.9 | 2.8 | 0.0 |
| 1 1 5 | 2.7220 | 32.88 | 2 | 176.7 | 12.3 | 21.1 | 1.9 |
| 0 2 −6 | 2.6734 | 33.49 | 2 | 132.8 | 6.7 | 36.1 | 5.4 |
| 1 0 6 | 2.6536 | 33.75 | 2 | 165.9 | 10.2 | 39.0 | 6.2 |
| 2 0 0 | 2.4878 | 36.07 | 2 | 232.9 | 17.4 | 8.3 | 0.2 |
| 1 −3 1 | 2.4528 | 36.61 | 2 | 190.5 | 11.3 | 135.2 | 64.3 |
| 0 3 3 | 2.4476 | 36.69 | 2 | 180.5 | 10.1 | 45.4 | 7.2 |
| 2 0 −2 | 2.4446 | 36.73 | 2 | 153.9 | 7.3 | 58.3 | 11.9 |
| 0 2 6 | 2.4446 | 36.73 | 2 | 87.1 | 2.3 | 95.7 | 32.0 |
| 0 0 8 | 2.4396 | 36.81 | 2 | 135.7 | 5.7 | 5.2 | 0.1 |
| 1 1 −7 | 2.4250 | 37.04 | 2 | 34.5 | 0.4 | 127.1 | 55.6 |
| −1 3 1 | 2.4204 | 37.11 | 2 | 50.5 | 0.8 | 73.8 | 18.7 |
| 2 −1 1 | 2.3894 | 37.61 | 2 | 145.7 | 6.2 | 28.9 | 2.8 |
| 2 0 2 | 2.3782 | 37.80 | 2 | 46.3 | 0.6 | 68.6 | 15.6 |
| 1 3 −1 | 2.3637 | 38.04 | 2 | 93.8 | 2.5 | 59.6 | 11.7 |
| −1 1 7 | 2.3506 | 38.26 | 2 | 201.6 | 11.5 | 51.0 | 8.4 |
| 0 3 −5 | 2.3472 | 38.32 | 2 | 188.2 | 10.0 | 2.1 | 0.0 |
| 1 −1 7 | 2.3467 | 38.33 | 2 | 85.8 | 2.1 | 88.8 | 25.5 |
| 1 −3 3 | 2.3393 | 38.45 | 2 | 87.7 | 2.1 | 37.5 | 4.5 |
| 2 1 1 | 2.3092 | 38.97 | 2 | 99.3 | 2.7 | 98.1 | 30.2 |
| 1 3 1 | 2.3050 | 39.05 | 2 | 151.6 | 6.2 | 78.0 | 19.0 |
| 1 3 −3 | 2.2896 | 39.32 | 2 | 56.1 | 0.8 | 55.0 | 9.3 |
| −1 2 6 | 2.2613 | 39.83 | 2 | 136.1 | 4.8 | 34.0 | 3.5 |
| −1 3 3 | 2.2577 | 39.90 | 2 | 141.9 | 5.2 | 24.8 | 1.9 |
| 2 −1 3 | 2.2439 | 40.16 | 2 | 160.9 | 6.6 | 51.0 | 7.8 |
| 1 1 7 | 2.2215 | 40.58 | 2 | 154.9 | 5.9 | 24.5 | 1.7 |
| 2 0 4 | 2.1665 | 41.65 | 2 | 104.4 | 2.5 | 80.1 | 17.9 |
| 1 0 8 | 2.1423 | 42.15 | 2 | 73.5 | 1.2 | 54.0 | 8.0 |
| 1 2 6 | 2.1326 | 42.35 | 2 | 17.4 | 0.1 | 42.8 | 5.0 |
| 1 −3 5 | 2.1308 | 42.39 | 2 | 94.6 | 2.0 | 43.5 | 5.1 |
| −2 2 2 | 2.1276 | 42.45 | 2 | 86.0 | 1.7 | 66.4 | 11.9 |
| 2 −2 2 | 2.1259 | 42.49 | 2 | 55.7 | 0.7 | 46.7 | 5.9 |
| 2 1 −5 | 2.0876 | 43.31 | 2 | 25.8 | 0.1 | 41.9 | 4.6 |
| 2 2 0 | 2.0816 | 43.44 | 2 | 132.9 | 3.8 | 71.6 | 13.3 |
| −2 1 5 | 2.0816 | 43.44 | 2 | 172.8 | 6.4 | 34.1 | 3.0 |
| 2 2 −2 | 2.0763 | 43.55 | 2 | 163.4 | 5.6 | 56.6 | 8.2 |
| 0 4 0 | 2.0565 | 44.00 | 2 | 57.2 | 0.7 | 47.1 | 5.6 |
| 0 1 9 | 2.0511 | 44.12 | 2 | 114.0 | 2.7 | 91.4 | 21.1 |
| 2 0 −6 | 2.0334 | 44.52 | 2 | 159.3 | 5.1 | 46.6 | 5.4 |
| 1 2 −8 | 2.0210 | 44.81 | 2 | 231.6 | 10.6 | 88.1 | 19.0 |
| 2 2 2 | 1.9976 | 45.36 | 2 | 200.2 | 7.7 | 14.9 | 0.5 |
| 2 −2 4 | 1.9883 | 45.59 | 2 | 111.5 | 2.4 | 78.5 | 14.7 |
| 1 −2 8 | 1.9854 | 45.66 | 2 | 229.5 | 10.0 | 40.0 | 3.8 |
| 0 0 10 | 1.9517 | 46.49 | 2 | 157.9 | 4.5 | 25.4 | 1.5 |
| 1 −1 9 | 1.9401 | 46.79 | 2 | 134.1 | 3.2 | 82.4 | 15.4 |
| 1 −4 0 | 1.9361 | 46.89 | 2 | 189.8 | 6.4 | 90.7 | 18.7 |
| −1 2 8 | 1.9200 | 47.31 | 2 | 129.1 | 2.9 | 59.1 | 7.8 |
| 1 −3 7 | 1.8939 | 48.00 | 2 | 90.4 | 1.4 | 46.6 | 4.7 |
| 2 −3 1 | 1.8864 | 48.20 | 2 | 154.6 | 4.0 | 46.3 | 4.6 |
| 0 3 7 | 1.8711 | 48.62 | 2 | 188.7 | 5.9 | 68.6 | 10.0 |
| 1 4 0 | 1.8668 | 48.74 | 2 | 251.1 | 10.3 | 106.3 | 24.0 |
| 1 0 −10 | 1.8535 | 49.11 | 2 | 73.9 | 0.9 | 49.7 | 5.2 |
| 1 1 9 | 1.8528 | 49.13 | 2 | 100.0 | 1.6 | 57.6 | 6.9 |
| 2 2 4 | 1.8525 | 49.14 | 2 | 177.1 | 5.0 | 25.7 | 1.4 |
| 2 2 −6 | 1.8338 | 49.68 | 2 | 190.2 | 5.7 | 75.7 | 11.8 |
| 0 4 −6 | 1.8150 | 50.23 | 2 | 54.9 | 0.5 | 51.5 | 5.3 |
| −1 3 7 | 1.7956 | 50.81 | 2 | 38.8 | 0.2 | 70.1 | 9.7 |
| 2 0 −8 | 1.7942 | 50.85 | 2 | 138.8 | 2.9 | 50.5 | 5.0 |
| 0 1 −11 | 1.7681 | 51.66 | 2 | 8.7 | 0.0 | 48.3 | 4.5 |
| −1 4 4 | 1.7614 | 51.86 | 2 | 189.0 | 5.1 | 96.4 | 17.8 |
| 2 −3 5 | 1.7155 | 53.36 | 2 | 187.0 | 4.7 | 76.4 | 10.7 |
| 1 3 7 | 1.7102 | 53.54 | 2 | 147.9 | 2.9 | 82.3 | 12.3 |
| 2 3 −5 | 1.6991 | 53.92 | 2 | 222.2 | 6.4 | 114.9 | 23.7 |
| 2 3 3 | 1.6885 | 54.28 | 2 | 128.5 | 2.1 | 53.2 | 5.0 |
| 2 2 6 | 1.6826 | 54.49 | 2 | 66.0 | 0.6 | 94.4 | 15.8 |
| 2 2 −8 | 1.6631 | 55.19 | 2 | 129.6 | 2.1 | 64.1 | 7.1 |
| 2 1 −9 | 1.6611 | 55.26 | 2 | 117.3 | 1.7 | 77.5 | 10.4 |
| 0 4 −8 | 1.6486 | 55.71 | 2 | 105.7 | 1.4 | 84.4 | 12.1 |
| 1 −1 11 | 1.6422 | 55.95 | 2 | 18.0 | 0.0 | 59.3 | 6.0 |
| 0 5 −3 | 1.6309 | 56.37 | 2 | 210.9 | 5.2 | 87.0 | 12.7 |
| 0 3 9 | 1.6297 | 56.41 | 2 | 233.2 | 6.4 | 99.1 | 16.4 |
| 2 −4 0 | 1.6268 | 56.52 | 2 | 219.0 | 5.6 | 99.4 | 16.5 |
| −2 2 8 | 1.6267 | 56.53 | 2 | 78.1 | 0.7 | 72.6 | 8.8 |
| 2 −2 8 | 1.6237 | 56.64 | 2 | 112.1 | 1.5 | 91.0 | 13.8 |
| 3 0 2 | 1.6198 | 56.79 | 2 | 163.5 | 3.1 | 84.5 | 11.8 |
| 2 −4 2 | 1.6138 | 57.02 | 2 | 134.6 | 2.1 | 81.6 | 10.9 |
| 3 1 1 | 1.5947 | 57.77 | 2 | 163.4 | 3.0 | 108.5 | 19.0 |
| 2 −1 9 | 1.5911 | 57.91 | 2 | 207.0 | 4.7 | 84.1 | 11.4 |
| 1 −5 1 | 1.5904 | 57.94 | 2 | 188.0 | 3.9 | 93.5 | 14.0 |
| 2 3 −7 | 1.5855 | 58.13 | 2 | 181.0 | 3.6 | 65.2 | 6.8 |
| 3 −1 3 | 1.5780 | 58.44 | 2 | 146.4 | 2.3 | 75.0 | 8.9 |
| 1 0 −12 | 1.5729 | 58.65 | 2 | 209.7 | 4.7 | 160.2 | 40.4 |
| 2 −4 4 | 1.5597 | 59.19 | 2 | 35.9 | 0.1 | 71.7 | 8.0 |
| 2 4 −2 | 1.5526 | 59.49 | 2 | 57.1 | 0.3 | 61.8 | 5.9 |
| −3 1 5 | 1.5352 | 60.23 | 2 | 67.0 | 0.5 | 69.4 | 7.3 |
| 1 5 1 | 1.5214 | 60.83 | 2 | 96.3 | 0.9 | 95.8 | 13.7 |
| 1 0 12 | 1.5203 | 60.89 | 2 | 220.5 | 4.8 | 83.0 | 10.2 |
| −1 5 3 | 1.5171 | 61.03 | 2 | 80.1 | 0.6 | 96.8 | 13.9 |
| −3 2 4 | 1.5000 | 61.80 | 2 | 154.3 | 2.3 | 103.8 | 15.7 |
| 0 4 −10 | 1.4853 | 62.48 | 2 | 159.3 | 2.4 | 98.5 | 13.9 |
| 2 −4 6 | 1.4758 | 62.93 | 2 | 191.2 | 3.4 | 71.7 | 7.3 |
| 1 −2 12 | 1.4755 | 62.94 | 2 | 138.9 | 1.8 | 67.2 | 6.4 |
| −1 4 8 | 1.4715 | 63.13 | 2 | 28.8 | 0.1 | 71.0 | 7.1 |
| 0 2 12 | 1.4671 | 63.34 | 2 | 142.0 | 1.8 | 67.4 | 6.4 |
| 2 3 −9 | 1.4583 | 63.77 | 2 | 91.1 | 0.7 | 123.7 | 21.3 |
| −2 1 11 | 1.4503 | 64.17 | 2 | 126.8 | 1.4 | 64.6 | 5.7 |
| 3 −3 1 | 1.4485 | 64.25 | 2 | 22.7 | 0.0 | 63.8 | 5.6 |
| 2 3 7 | 1.4450 | 64.43 | 2 | 115.0 | 1.2 | 76.6 | 8.0 |
| −1 2 12 | 1.4349 | 64.94 | 2 | 215.9 | 4.0 | 87.4 | 10.3 |
| 2 4 4 | 1.4315 | 65.11 | 2 | 82.4 | 0.6 | 68.5 | 6.3 |
| −3 3 3 | 1.4184 | 65.79 | 2 | 191.8 | 3.1 | 73.6 | 7.2 |
| 3 2 −6 | 1.4181 | 65.80 | 2 | 177.2 | 2.6 | 149.7 | 29.8 |
| 3 −3 3 | 1.4173 | 65.85 | 2 | 241.2 | 4.9 | 119.7 | 19.0 |
| 3 0 −8 | 1.4098 | 66.24 | 2 | 174.0 | 2.5 | 61.4 | 5.0 |
| 3 2 4 | 1.4098 | 66.24 | 2 | 75.4 | 0.5 | 62.0 | 5.1 |
| 3 3 −1 | 1.3936 | 67.11 | 2 | 194.4 | 3.0 | 65.9 | 5.6 |
| 2 −5 3 | 1.3875 | 67.44 | 2 | 98.9 | 0.8 | 79.4 | 8.1 |
| 1 5 5 | 1.3833 | 67.68 | 2 | 175.9 | 2.4 | 119.0 | 18.1 |
| 2 4 −8 | 1.3727 | 68.27 | 2 | 83.0 | 0.5 | 60.8 | 4.7 |
| 0 5 −9 | 1.3727 | 68.27 | 2 | 136.1 | 1.4 | 64.2 | 5.2 |
| 0 6 0 | 1.3710 | 68.37 | 2 | 37.0 | 0.1 | 86.4 | 9.4 |
| 2 2 10 | 1.3610 | 68.94 | 2 | 196.4 | 2.9 | 128.4 | 20.5 |
| 0 2 −14 | 1.3587 | 69.07 | 2 | 118.8 | 1.1 | 96.9 | 11.7 |
| 0 6 −4 | 1.3525 | 69.43 | 2 | 156.4 | 1.8 | 79.0 | 7.7 |
| 3 1 7 | 1.3516 | 69.49 | 2 | 170.4 | 2.2 | 116.1 | 16.6 |
| 2 4 6 | 1.3431 | 69.99 | 2 | 163.3 | 2.0 | 94.3 | 10.9 |

### Ordering F1-1

DFT's static cell, in P-1, has a = 4.986, b = 8.206 and c = 19.466 Å, with α = 95.3°, β = 93.0° and γ = 92.9°. The thermal strain comes from the learned potential's phonons in twelve strained cells. To first order it is the elastic compliance times Σ E·γ/V, where E is a mode's energy with its zero-point part, γ its Grüneisen tensor and V the volume. At 300 K that gives 0.28%, 0.51% and 0.76% along a, b and c. The cell then has a = 5.000, b = 8.247 and c = 19.614 Å, with α = 95.2°, β = 92.8° and γ = 92.7°, which is 1.6% larger in volume. The fractional coordinates are left as DFT's.

#### Thermal motion

An atom of mass m has U = Σ E·e·e*/(m·ω²), averaged over the mesh's wave vectors and summed over the branches, where E is a mode's energy with its zero-point part and e the atom's part of its eigenvector. These come from the learned potential's harmonic phonons, on a mesh of 12×8×4. A finite mesh misses a little of the longest waves' motion. At 300 K the distinct sites have the following, in Å², with B = 8π²U for the mean.

| Element and Wyckoff letter | x | y | z | Least U | Middle | Greatest | Mean U | B |
| --- | --- | --- | --- | --- | --- | --- | --- | --- |
| O i | 0.0108 | 0.7802 | 0.5981 | 0.0069 | 0.0141 | 0.0213 | 0.0141 | 1.11 |
| O i | 0.5042 | 0.3057 | 0.4444 | 0.0080 | 0.0150 | 0.0240 | 0.0157 | 1.24 |
| O i | 0.3317 | 0.9951 | 0.4227 | 0.0071 | 0.0114 | 0.0232 | 0.0139 | 1.10 |
| O i | 0.5224 | 0.2853 | 0.6334 | 0.0066 | 0.0095 | 0.0189 | 0.0117 | 0.92 |
| O i | 0.1696 | 0.1838 | 0.5285 | 0.0078 | 0.0134 | 0.0223 | 0.0145 | 1.15 |
| O i | 0.9819 | 0.7940 | 0.3450 | 0.0063 | 0.0101 | 0.0150 | 0.0105 | 0.83 |
| O i | 0.1461 | 0.4761 | 0.5948 | 0.0062 | 0.0120 | 0.0240 | 0.0141 | 1.11 |
| O i | 0.6152 | 0.2921 | 0.3127 | 0.0078 | 0.0145 | 0.0197 | 0.0140 | 1.10 |
| O i | 0.6334 | 0.0441 | 0.7139 | 0.0075 | 0.0193 | 0.0281 | 0.0183 | 1.44 |
| O i | 0.0064 | 0.3066 | 0.1083 | 0.0083 | 0.0120 | 0.0250 | 0.0151 | 1.19 |
| O i | 0.5155 | 0.8189 | 0.9597 | 0.0093 | 0.0120 | 0.0272 | 0.0162 | 1.28 |
| O i | 0.3917 | 0.4812 | 0.9233 | 0.0076 | 0.0111 | 0.0237 | 0.0141 | 1.11 |
| O i | 0.4704 | 0.7924 | 0.1363 | 0.0068 | 0.0094 | 0.0174 | 0.0112 | 0.88 |
| O i | 0.1194 | 0.6646 | 0.0326 | 0.0083 | 0.0115 | 0.0199 | 0.0132 | 1.04 |
| O i | 0.0335 | 0.2870 | 0.8426 | 0.0066 | 0.0108 | 0.0152 | 0.0108 | 0.86 |
| O i | 0.0870 | 0.9691 | 0.0874 | 0.0073 | 0.0113 | 0.0257 | 0.0148 | 1.17 |
| O i | 0.5893 | 0.8002 | 0.8131 | 0.0077 | 0.0142 | 0.0217 | 0.0145 | 1.15 |
| O i | 0.5889 | 0.5487 | 0.2155 | 0.0077 | 0.0213 | 0.0285 | 0.0191 | 1.51 |
| Si i | 0.2919 | 0.8690 | 0.3526 | 0.0062 | 0.0075 | 0.0099 | 0.0079 | 0.62 |
| Si i | 0.2612 | 0.6645 | 0.6086 | 0.0063 | 0.0071 | 0.0101 | 0.0078 | 0.62 |
| Si i | 0.2146 | 0.2887 | 0.6028 | 0.0058 | 0.0066 | 0.0091 | 0.0072 | 0.56 |
| Si i | 0.2497 | 0.1764 | 0.4493 | 0.0067 | 0.0080 | 0.0086 | 0.0078 | 0.61 |
| Si i | 0.3423 | 0.3626 | 0.8506 | 0.0065 | 0.0079 | 0.0101 | 0.0082 | 0.64 |
| Si i | 0.1638 | 0.7866 | 0.1034 | 0.0061 | 0.0072 | 0.0095 | 0.0076 | 0.60 |
| Ge i | 0.2540 | 0.1615 | 0.1045 | 0.0070 | 0.0078 | 0.0108 | 0.0085 | 0.67 |
| Ge i | 0.2562 | 0.6637 | 0.9524 | 0.0070 | 0.0087 | 0.0096 | 0.0084 | 0.66 |
| Sn i | 0.7013 | 0.5871 | 0.7430 | 0.0088 | 0.0115 | 0.0171 | 0.0125 | 0.98 |
| Sn i | 0.6909 | 0.0651 | 0.2458 | 0.0091 | 0.0106 | 0.0166 | 0.0121 | 0.96 |

| T (K) | Mean U of O | Mean U of Si | Mean U of Ge | Mean U of Sn |
| --- | --- | --- | --- | --- |
| 0 | 0.0038 | 0.0019 | 0.0015 | 0.0017 |
| 100 | 0.0061 | 0.0033 | 0.0032 | 0.0044 |
| 200 | 0.0100 | 0.0054 | 0.0058 | 0.0083 |
| 300 | 0.0142 | 0.0077 | 0.0085 | 0.0123 |
| 400 | 0.0185 | 0.0101 | 0.0112 | 0.0163 |
| 600 | 0.0273 | 0.0149 | 0.0167 | 0.0244 |
| 900 | 0.0406 | 0.0221 | 0.0250 | 0.0366 |

#### The strongest X-ray line, worked through

For 1 1 −3, d = 3.6651 Å, so 2θ = 24.26° and sin θ/λ = 0.1364 per Å. Each element's sum is over its atoms in the calculated cell of 56, and holds their phases and thermal factors.

| Element | f (electrons) | Sum, real part | Imaginary part |
| --- | --- | --- | --- |
| O | 6.70 | 7.485 | 0.000 |
| Si | 11.12 | 4.121 | 0.000 |
| Ge | 28.05 | 3.404 | 0.000 |
| Sn | 44.14 | 3.797 | 0.000 |

Adding f times each sum gives |F| = 359.0 electrons. The line's strength is |F|² times the number of equivalent reflections, 2, times the Lorentz and polarisation factor (1 + cos²2θ)/(sin²θ·cos θ) = 42.4. Neutrons have the same form without the factor 1 + cos²2θ.

#### Lines

From 2θ = 3.1° to 70°, 341 distinct reflections reach 1% of the strongest for X-rays or for neutrons. These are the 150 strongest. Reflections that overlap are listed apart.

| h k l | d (Å) | 2θ (°) | Equivalents | X-ray F (electrons) | X-ray strength (strongest = 100) | Neutron F (fm) | Neutron strength (strongest = 100) |
| --- | --- | --- | --- | --- | --- | --- | --- |
| 0 0 1 | 19.5046 | 4.53 | 2 | 60.9 | 86.8 | 13.7 | 38.3 |
| 0 0 2 | 9.7523 | 9.06 | 2 | 73.6 | 31.5 | 21.4 | 23.4 |
| 0 1 −1 | 7.8259 | 11.30 | 2 | 60.5 | 13.6 | 11.5 | 4.4 |
| 0 1 1 | 7.3210 | 12.08 | 2 | 106.9 | 37.2 | 16.7 | 8.0 |
| 0 1 2 | 6.0075 | 14.73 | 2 | 53.5 | 6.2 | 9.1 | 1.6 |
| 1 0 0 | 4.9873 | 17.77 | 2 | 92.5 | 12.7 | 29.8 | 12.0 |
| 0 0 4 | 4.8761 | 18.18 | 2 | 3.7 | 0.0 | 58.8 | 44.5 |
| 1 0 −2 | 4.5403 | 19.54 | 2 | 128.8 | 20.2 | 52.1 | 30.3 |
| 1 −1 1 | 4.2598 | 20.84 | 2 | 22.6 | 0.5 | 58.1 | 33.3 |
| −1 1 1 | 4.2551 | 20.86 | 2 | 34.8 | 1.3 | 33.8 | 11.3 |
| 1 1 −1 | 4.1539 | 21.37 | 2 | 33.9 | 1.2 | 42.4 | 16.9 |
| 0 2 0 | 4.1011 | 21.65 | 2 | 74.5 | 5.5 | 70.8 | 46.0 |
| 1 1 1 | 4.0002 | 22.21 | 2 | 132.9 | 16.5 | 3.3 | 0.1 |
| 0 2 −2 | 3.9130 | 22.71 | 2 | 74.0 | 4.9 | 0.5 | 0.0 |
| 1 1 −3 | 3.6651 | 24.26 | 2 | 359.0 | 100.0 | 112.0 | 92.3 |
| 0 2 2 | 3.6605 | 24.30 | 2 | 228.0 | 40.2 | 65.4 | 31.4 |
| 0 1 −5 | 3.6575 | 24.32 | 2 | 156.4 | 18.9 | 38.0 | 10.6 |
| 1 −1 3 | 3.6270 | 24.52 | 2 | 340.9 | 88.2 | 117.8 | 100.0 |
| −1 1 3 | 3.6183 | 24.58 | 2 | 111.5 | 9.4 | 2.1 | 0.0 |
| 0 1 5 | 3.4020 | 26.17 | 2 | 245.1 | 39.7 | 103.5 | 68.2 |
| 1 0 4 | 3.3966 | 26.22 | 2 | 121.0 | 9.7 | 49.3 | 15.4 |
| 1 1 3 | 3.3698 | 26.43 | 2 | 167.3 | 18.2 | 22.5 | 3.2 |
| 0 2 −4 | 3.2934 | 27.05 | 2 | 84.9 | 4.4 | 24.5 | 3.6 |
| 1 −2 0 | 3.2512 | 27.41 | 2 | 96.8 | 5.6 | 8.3 | 0.4 |
| 0 0 6 | 3.2508 | 27.41 | 2 | 248.0 | 36.9 | 60.3 | 21.1 |
| 1 −2 2 | 3.1209 | 28.58 | 2 | 274.1 | 41.2 | 75.8 | 30.9 |
| −1 2 2 | 3.0490 | 29.27 | 2 | 223.0 | 26.0 | 53.2 | 14.5 |
| 1 2 −2 | 3.0378 | 29.38 | 2 | 283.0 | 41.5 | 102.6 | 53.8 |
| 0 2 4 | 3.0037 | 29.72 | 2 | 257.4 | 33.5 | 90.2 | 40.6 |
| 1 1 −5 | 2.9886 | 29.87 | 2 | 167.2 | 14.0 | 50.5 | 12.6 |
| 1 −1 5 | 2.9117 | 30.68 | 2 | 0.1 | 0.0 | 38.4 | 6.9 |
| −1 1 5 | 2.9042 | 30.76 | 2 | 116.0 | 6.3 | 4.8 | 0.1 |
| 1 0 −6 | 2.7928 | 32.02 | 2 | 123.6 | 6.6 | 47.3 | 9.7 |
| 1 −2 4 | 2.7549 | 32.47 | 2 | 145.4 | 8.8 | 21.4 | 1.9 |
| 0 3 −1 | 2.7430 | 32.62 | 2 | 145.0 | 8.7 | 5.1 | 0.1 |
| 1 1 5 | 2.7251 | 32.84 | 2 | 179.6 | 13.1 | 22.5 | 2.1 |
| 0 3 1 | 2.6736 | 33.49 | 2 | 121.2 | 5.7 | 2.8 | 0.0 |
| 0 2 −6 | 2.6716 | 33.52 | 2 | 130.5 | 6.6 | 34.8 | 4.8 |
| 1 0 6 | 2.6588 | 33.68 | 2 | 176.4 | 12.0 | 38.4 | 5.8 |
| −1 2 4 | 2.6578 | 33.70 | 2 | 107.5 | 4.4 | 9.2 | 0.3 |
| 2 0 0 | 2.4937 | 35.99 | 2 | 220.8 | 16.3 | 2.1 | 0.0 |
| 1 −3 1 | 2.4497 | 36.65 | 2 | 183.6 | 10.8 | 136.6 | 63.1 |
| 2 0 −2 | 2.4477 | 36.69 | 2 | 135.3 | 5.9 | 49.9 | 8.4 |
| 0 3 3 | 2.4403 | 36.80 | 2 | 189.0 | 11.3 | 48.5 | 7.9 |
| 0 2 6 | 2.4393 | 36.82 | 2 | 79.7 | 2.0 | 95.6 | 30.6 |
| 0 0 8 | 2.4381 | 36.84 | 2 | 134.7 | 5.8 | 0.3 | 0.0 |
| 1 1 −7 | 2.4217 | 37.09 | 2 | 24.8 | 0.2 | 125.0 | 51.7 |
| −1 3 1 | 2.4153 | 37.20 | 2 | 26.5 | 0.2 | 64.3 | 13.6 |
| 2 −1 1 | 2.3953 | 37.52 | 2 | 178.9 | 9.7 | 36.4 | 4.3 |
| 2 0 2 | 2.3854 | 37.68 | 2 | 38.4 | 0.4 | 63.2 | 12.8 |
| 1 3 −1 | 2.3597 | 38.11 | 2 | 76.6 | 1.7 | 65.2 | 13.4 |
| 1 −1 7 | 2.3510 | 38.25 | 2 | 94.4 | 2.6 | 93.7 | 27.5 |
| −1 1 7 | 2.3455 | 38.34 | 2 | 173.7 | 8.8 | 43.3 | 5.8 |
| 0 3 −5 | 2.3439 | 38.37 | 2 | 190.3 | 10.5 | 4.9 | 0.1 |
| 2 1 1 | 2.3141 | 38.89 | 2 | 110.0 | 3.4 | 98.5 | 29.5 |
| 1 3 1 | 2.3015 | 39.11 | 2 | 162.8 | 7.4 | 85.9 | 22.2 |
| 1 3 −3 | 2.2856 | 39.39 | 2 | 65.7 | 1.2 | 53.9 | 8.6 |
| −1 2 6 | 2.2554 | 39.94 | 2 | 143.1 | 5.4 | 36.7 | 3.9 |
| −1 3 3 | 2.2517 | 40.01 | 2 | 144.5 | 5.5 | 25.0 | 1.8 |
| 2 −1 3 | 2.2507 | 40.03 | 2 | 151.0 | 6.0 | 44.2 | 5.6 |
| 1 1 7 | 2.2234 | 40.54 | 2 | 139.4 | 5.0 | 21.6 | 1.3 |
| 2 0 4 | 2.1733 | 41.52 | 2 | 115.9 | 3.3 | 87.2 | 20.5 |
| 1 0 8 | 2.1454 | 42.08 | 2 | 75.3 | 1.3 | 55.0 | 8.0 |
| 1 −3 5 | 2.1312 | 42.38 | 2 | 86.5 | 1.7 | 45.6 | 5.4 |
| 2 −2 2 | 2.1299 | 42.40 | 2 | 48.1 | 0.5 | 45.0 | 5.3 |
| −2 2 2 | 2.1276 | 42.45 | 2 | 88.4 | 1.8 | 70.2 | 12.8 |
| 2 1 −5 | 2.0871 | 43.32 | 2 | 19.4 | 0.1 | 47.7 | 5.7 |
| 2 2 0 | 2.0834 | 43.40 | 2 | 126.9 | 3.5 | 72.3 | 13.1 |
| −2 1 5 | 2.0801 | 43.47 | 2 | 170.2 | 6.4 | 31.7 | 2.5 |
| 2 2 −2 | 2.0770 | 43.54 | 2 | 158.6 | 5.5 | 53.7 | 7.2 |
| 0 1 9 | 2.0487 | 44.17 | 2 | 105.5 | 2.4 | 84.6 | 17.4 |
| 2 0 −6 | 2.0320 | 44.55 | 2 | 186.7 | 7.2 | 60.4 | 8.7 |
| 1 2 −8 | 2.0184 | 44.87 | 2 | 231.1 | 10.9 | 92.9 | 20.4 |
| 2 2 2 | 2.0001 | 45.30 | 2 | 188.4 | 7.1 | 2.6 | 0.0 |
| 1 1 −9 | 1.9997 | 45.31 | 2 | 179.1 | 6.4 | 50.5 | 5.9 |
| 2 −2 4 | 1.9931 | 45.47 | 2 | 94.3 | 1.8 | 76.9 | 13.6 |
| 1 −2 8 | 1.9880 | 45.60 | 2 | 221.4 | 9.6 | 37.7 | 3.3 |
| 1 −1 9 | 1.9429 | 46.72 | 2 | 161.2 | 4.8 | 86.7 | 16.5 |
| 1 −4 0 | 1.9319 | 47.00 | 2 | 200.9 | 7.4 | 92.3 | 18.6 |
| 2 0 6 | 1.9291 | 47.07 | 2 | 159.5 | 4.7 | 37.8 | 3.1 |
| −1 2 8 | 1.9152 | 47.43 | 2 | 113.6 | 2.3 | 52.2 | 5.8 |
| 2 −3 1 | 1.8872 | 48.18 | 2 | 147.3 | 3.8 | 46.9 | 4.6 |
| 0 3 7 | 1.8665 | 48.75 | 2 | 181.1 | 5.5 | 69.5 | 9.9 |
| 1 4 0 | 1.8629 | 48.85 | 2 | 253.3 | 10.8 | 99.0 | 20.0 |
| 1 1 9 | 1.8540 | 49.10 | 2 | 94.3 | 1.5 | 57.5 | 6.7 |
| 2 2 −6 | 1.8325 | 49.71 | 2 | 186.7 | 5.6 | 72.1 | 10.3 |
| 1 2 8 | 1.8245 | 49.95 | 2 | 30.1 | 0.1 | 51.3 | 5.2 |
| −2 2 6 | 1.8092 | 50.40 | 2 | 87.2 | 1.2 | 48.7 | 4.6 |
| 2 −1 7 | 1.8056 | 50.51 | 2 | 142.8 | 3.2 | 50.6 | 4.9 |
| 2 0 −8 | 1.7921 | 50.91 | 2 | 145.5 | 3.2 | 54.3 | 5.6 |
| −1 3 7 | 1.7905 | 50.96 | 2 | 24.1 | 0.1 | 65.4 | 8.1 |
| 0 1 −11 | 1.7675 | 51.68 | 2 | 16.2 | 0.0 | 54.1 | 5.4 |
| −1 4 4 | 1.7563 | 52.03 | 2 | 166.8 | 4.1 | 87.2 | 14.0 |
| 2 −3 5 | 1.7182 | 53.27 | 2 | 208.0 | 6.0 | 91.3 | 14.7 |
| 1 3 7 | 1.7086 | 53.60 | 2 | 155.2 | 3.3 | 85.2 | 12.7 |
| 2 3 −5 | 1.6977 | 53.97 | 2 | 231.6 | 7.2 | 122.5 | 25.9 |
| 2 3 3 | 1.6890 | 54.27 | 2 | 137.0 | 2.5 | 58.9 | 6.0 |
| 2 2 6 | 1.6849 | 54.41 | 2 | 80.2 | 0.8 | 104.5 | 18.6 |
| 2 1 −9 | 1.6591 | 55.33 | 2 | 110.2 | 1.5 | 73.0 | 8.9 |
| 3 0 −2 | 1.6536 | 55.53 | 2 | 154.1 | 3.0 | 56.5 | 5.3 |
| 0 4 −8 | 1.6467 | 55.78 | 2 | 87.1 | 0.9 | 80.6 | 10.7 |
| 1 −1 11 | 1.6441 | 55.88 | 2 | 11.6 | 0.0 | 60.0 | 5.9 |
| 2 −2 8 | 1.6277 | 56.49 | 2 | 132.9 | 2.1 | 92.4 | 13.7 |
| 0 5 −3 | 1.6270 | 56.52 | 2 | 221.1 | 5.9 | 91.7 | 13.5 |
| 0 3 9 | 1.6262 | 56.55 | 2 | 247.0 | 7.4 | 107.3 | 18.5 |
| 2 −4 0 | 1.6256 | 56.57 | 2 | 221.0 | 5.9 | 102.3 | 16.8 |
| 3 0 2 | 1.6244 | 56.62 | 2 | 137.0 | 2.3 | 74.2 | 8.8 |
| −2 2 8 | 1.6236 | 56.65 | 2 | 103.4 | 1.3 | 78.9 | 10.0 |
| 2 −4 2 | 1.6137 | 57.03 | 2 | 112.5 | 1.5 | 71.5 | 8.1 |
| 2 2 7 | 1.5993 | 57.59 | 2 | 77.0 | 0.7 | 61.4 | 5.9 |
| 3 1 1 | 1.5984 | 57.62 | 2 | 160.6 | 3.0 | 103.6 | 16.7 |
| 2 −1 9 | 1.5953 | 57.74 | 2 | 217.3 | 5.4 | 91.8 | 13.1 |
| 1 −5 1 | 1.5869 | 58.08 | 2 | 190.3 | 4.1 | 94.0 | 13.6 |
| 2 3 −7 | 1.5839 | 58.20 | 2 | 170.2 | 3.3 | 60.2 | 5.6 |
| 3 −1 3 | 1.5827 | 58.25 | 2 | 140.5 | 2.2 | 65.6 | 6.6 |
| 1 0 −12 | 1.5704 | 58.75 | 2 | 208.6 | 4.8 | 159.6 | 38.6 |
| 2 −4 4 | 1.5604 | 59.16 | 2 | 8.6 | 0.0 | 66.3 | 6.6 |
| 0 3 −11 | 1.5553 | 59.38 | 2 | 196.3 | 4.2 | 60.2 | 5.4 |
| 2 4 −2 | 1.5511 | 59.55 | 2 | 80.3 | 0.7 | 69.4 | 7.1 |
| −3 1 5 | 1.5356 | 60.22 | 2 | 76.3 | 0.6 | 69.9 | 7.1 |
| 1 0 12 | 1.5215 | 60.83 | 2 | 212.5 | 4.6 | 73.7 | 7.8 |
| 1 5 1 | 1.5179 | 60.99 | 2 | 103.9 | 1.1 | 101.8 | 14.8 |
| 3 2 −2 | 1.5150 | 61.12 | 2 | 113.4 | 1.3 | 56.2 | 4.5 |
| 3 2 0 | 1.5137 | 61.18 | 2 | 111.4 | 1.3 | 56.9 | 4.6 |
| −1 5 3 | 1.5127 | 61.22 | 2 | 77.2 | 0.6 | 99.2 | 14.0 |
| −3 2 4 | 1.5003 | 61.78 | 2 | 175.2 | 3.0 | 112.3 | 17.7 |
| 0 4 −10 | 1.4840 | 62.54 | 2 | 140.1 | 1.9 | 88.1 | 10.7 |
| 2 −4 6 | 1.4771 | 62.87 | 2 | 208.9 | 4.2 | 73.7 | 7.4 |
| 1 −2 12 | 1.4770 | 62.87 | 2 | 128.6 | 1.6 | 59.4 | 4.8 |
| −1 4 8 | 1.4671 | 63.34 | 2 | 11.4 | 0.0 | 61.4 | 5.1 |
| 2 3 −9 | 1.4566 | 63.85 | 2 | 83.1 | 0.6 | 119.5 | 19.1 |
| −2 1 11 | 1.4476 | 64.30 | 2 | 135.6 | 1.7 | 78.2 | 8.1 |
| 2 3 7 | 1.4457 | 64.39 | 2 | 97.2 | 0.9 | 65.6 | 5.7 |
| −1 2 12 | 1.4317 | 65.10 | 2 | 212.9 | 4.0 | 87.0 | 9.9 |
| 2 4 4 | 1.4309 | 65.14 | 2 | 79.5 | 0.6 | 64.9 | 5.5 |
| 3 −3 3 | 1.4199 | 65.71 | 2 | 248.3 | 5.3 | 122.4 | 19.3 |
| −3 3 3 | 1.4184 | 65.79 | 2 | 192.5 | 3.2 | 73.4 | 6.9 |
| 3 2 −6 | 1.4182 | 65.80 | 2 | 168.7 | 2.5 | 143.3 | 26.3 |
| −2 3 9 | 1.4087 | 66.30 | 2 | 231.5 | 4.6 | 63.8 | 5.2 |
| 3 3 −1 | 1.3946 | 67.06 | 2 | 172.6 | 2.5 | 59.9 | 4.5 |
| 2 −5 3 | 1.3868 | 67.48 | 2 | 104.1 | 0.9 | 75.6 | 7.1 |
| 1 5 5 | 1.3804 | 67.84 | 2 | 176.0 | 2.5 | 118.1 | 17.1 |
| 1 1 13 | 1.3719 | 68.32 | 2 | 124.0 | 1.2 | 68.7 | 5.7 |
| 0 5 −9 | 1.3709 | 68.37 | 2 | 133.3 | 1.4 | 65.4 | 5.2 |
| 2 4 −8 | 1.3708 | 68.38 | 2 | 107.0 | 0.9 | 76.4 | 7.1 |
| 0 6 0 | 1.3670 | 68.59 | 2 | 44.1 | 0.2 | 87.0 | 9.2 |
| 2 2 10 | 1.3626 | 68.85 | 2 | 208.6 | 3.4 | 134.3 | 21.7 |
| 0 2 −14 | 1.3583 | 69.10 | 2 | 121.4 | 1.1 | 98.1 | 11.5 |
| 3 1 7 | 1.3553 | 69.27 | 2 | 155.1 | 1.9 | 107.9 | 13.9 |
| 0 6 −4 | 1.3494 | 69.62 | 2 | 155.4 | 1.9 | 76.8 | 7.0 |

### Ordering F1-127

DFT's static cell, in P1, has a = 4.969, b = 8.223 and c = 19.441 Å, with α = 95.5°, β = 93.2° and γ = 92.9°. The thermal strain comes from the learned potential's phonons in twelve strained cells. To first order it is the elastic compliance times Σ E·γ/V, where E is a mode's energy with its zero-point part, γ its Grüneisen tensor and V the volume. At 300 K that gives 0.30%, 0.50% and 0.74% along a, b and c. The cell then has a = 4.984, b = 8.264 and c = 19.584 Å, with α = 95.3°, β = 93.0° and γ = 92.7°, which is 1.6% larger in volume. The fractional coordinates are left as DFT's.

#### Thermal motion

An atom of mass m has U = Σ E·e·e*/(m·ω²), averaged over the mesh's wave vectors and summed over the branches, where E is a mode's energy with its zero-point part and e the atom's part of its eigenvector. These come from the learned potential's harmonic phonons, on a mesh of 12×8×4. A finite mesh misses a little of the longest waves' motion. At 300 K the distinct sites have the following, in Å², with B = 8π²U for the mean.

| Element and Wyckoff letter | x | y | z | Least U | Middle | Greatest | Mean U | B |
| --- | --- | --- | --- | --- | --- | --- | --- | --- |
| O a | 0.9996 | 0.8040 | 0.6006 | 0.0080 | 0.0127 | 0.0245 | 0.0150 | 1.19 |
| O a | 0.5277 | 0.3206 | 0.4507 | 0.0089 | 0.0130 | 0.0252 | 0.0157 | 1.24 |
| O a | 0.3698 | 0.9855 | 0.4203 | 0.0076 | 0.0113 | 0.0260 | 0.0150 | 1.18 |
| O a | 0.5113 | 0.3082 | 0.6318 | 0.0074 | 0.0093 | 0.0185 | 0.0117 | 0.93 |
| O a | 0.1437 | 0.1720 | 0.5312 | 0.0089 | 0.0124 | 0.0222 | 0.0145 | 1.15 |
| O a | 0.8493 | 0.8189 | 0.4690 | 0.0086 | 0.0130 | 0.0195 | 0.0137 | 1.08 |
| O a | 0.9837 | 0.2132 | 0.3933 | 0.0073 | 0.0134 | 0.0232 | 0.0146 | 1.16 |
| O a | 0.5035 | 0.6872 | 0.5458 | 0.0092 | 0.0141 | 0.0276 | 0.0170 | 1.34 |
| O a | 0.6303 | 0.0039 | 0.5717 | 0.0078 | 0.0111 | 0.0255 | 0.0148 | 1.17 |
| O a | 0.4973 | 0.7089 | 0.3624 | 0.0068 | 0.0092 | 0.0177 | 0.0112 | 0.89 |
| O a | 0.0009 | 0.7929 | 0.3424 | 0.0064 | 0.0108 | 0.0156 | 0.0109 | 0.86 |
| O a | 0.0276 | 0.2085 | 0.6596 | 0.0071 | 0.0103 | 0.0180 | 0.0118 | 0.93 |
| O a | 0.0995 | 0.4714 | 0.5877 | 0.0073 | 0.0111 | 0.0298 | 0.0161 | 1.27 |
| O a | 0.8783 | 0.5244 | 0.4037 | 0.0066 | 0.0116 | 0.0226 | 0.0136 | 1.07 |
| O a | 0.5919 | 0.2974 | 0.3151 | 0.0076 | 0.0139 | 0.0192 | 0.0136 | 1.07 |
| O a | 0.3949 | 0.7058 | 0.6895 | 0.0079 | 0.0152 | 0.0228 | 0.0153 | 1.21 |
| O a | 0.6151 | 0.0447 | 0.7219 | 0.0081 | 0.0198 | 0.0319 | 0.0200 | 1.58 |
| O a | 0.3827 | 0.9507 | 0.2819 | 0.0075 | 0.0191 | 0.0285 | 0.0184 | 1.45 |
| Si a | 0.3131 | 0.8647 | 0.3487 | 0.0062 | 0.0078 | 0.0101 | 0.0080 | 0.63 |
| Ge a | 0.6905 | 0.1336 | 0.6492 | 0.0066 | 0.0085 | 0.0102 | 0.0084 | 0.67 |
| Ge a | 0.2556 | 0.6662 | 0.6051 | 0.0070 | 0.0076 | 0.0112 | 0.0086 | 0.68 |
| Si a | 0.7430 | 0.3402 | 0.3913 | 0.0065 | 0.0074 | 0.0108 | 0.0082 | 0.65 |
| Si a | 0.1972 | 0.2923 | 0.6022 | 0.0063 | 0.0078 | 0.0099 | 0.0080 | 0.63 |
| Si a | 0.8056 | 0.7108 | 0.3948 | 0.0059 | 0.0070 | 0.0095 | 0.0074 | 0.59 |
| Ge a | 0.2580 | 0.1745 | 0.4488 | 0.0071 | 0.0084 | 0.0092 | 0.0082 | 0.65 |
| Si a | 0.7455 | 0.8291 | 0.5464 | 0.0074 | 0.0087 | 0.0097 | 0.0086 | 0.68 |
| Sn a | 0.6906 | 0.5760 | 0.7466 | 0.0088 | 0.0111 | 0.0167 | 0.0122 | 0.96 |
| Sn a | 0.3018 | 0.4286 | 0.2560 | 0.0089 | 0.0103 | 0.0170 | 0.0121 | 0.95 |
| O a | 0.0019 | 0.2771 | 0.1002 | 0.0069 | 0.0143 | 0.0208 | 0.0140 | 1.11 |
| O a | 0.5293 | 0.8218 | 0.9526 | 0.0087 | 0.0129 | 0.0254 | 0.0157 | 1.24 |
| O a | 0.3674 | 0.4863 | 0.9231 | 0.0077 | 0.0112 | 0.0274 | 0.0155 | 1.22 |
| O a | 0.5135 | 0.7827 | 0.1351 | 0.0067 | 0.0096 | 0.0197 | 0.0120 | 0.95 |
| O a | 0.1440 | 0.6758 | 0.0329 | 0.0086 | 0.0119 | 0.0262 | 0.0156 | 1.23 |
| O a | 0.8339 | 0.3130 | 0.9729 | 0.0082 | 0.0137 | 0.0191 | 0.0137 | 1.08 |
| O a | 0.9846 | 0.7140 | 0.8947 | 0.0073 | 0.0131 | 0.0228 | 0.0144 | 1.14 |
| O a | 0.4857 | 0.1940 | 0.0549 | 0.0079 | 0.0145 | 0.0233 | 0.0153 | 1.20 |
| O a | 0.6619 | 0.5027 | 0.0790 | 0.0072 | 0.0116 | 0.0205 | 0.0131 | 1.03 |
| O a | 0.4885 | 0.2077 | 0.8654 | 0.0068 | 0.0092 | 0.0173 | 0.0111 | 0.88 |
| O a | 0.9927 | 0.2969 | 0.8464 | 0.0062 | 0.0105 | 0.0156 | 0.0108 | 0.85 |
| O a | 0.0080 | 0.7071 | 0.1591 | 0.0063 | 0.0102 | 0.0150 | 0.0105 | 0.83 |
| O a | 0.1402 | 0.9742 | 0.0957 | 0.0063 | 0.0125 | 0.0255 | 0.0148 | 1.17 |
| O a | 0.8763 | 0.0241 | 0.9041 | 0.0065 | 0.0113 | 0.0226 | 0.0135 | 1.07 |
| O a | 0.5880 | 0.7945 | 0.8169 | 0.0078 | 0.0140 | 0.0187 | 0.0135 | 1.07 |
| O a | 0.3847 | 0.2061 | 0.1874 | 0.0076 | 0.0146 | 0.0200 | 0.0141 | 1.11 |
| O a | 0.6227 | 0.5423 | 0.2159 | 0.0074 | 0.0192 | 0.0278 | 0.0181 | 1.43 |
| O a | 0.3786 | 0.4492 | 0.7846 | 0.0075 | 0.0190 | 0.0286 | 0.0184 | 1.45 |
| Si a | 0.3072 | 0.3648 | 0.8518 | 0.0062 | 0.0078 | 0.0103 | 0.0081 | 0.64 |
| Si a | 0.6989 | 0.6286 | 0.1496 | 0.0060 | 0.0077 | 0.0101 | 0.0079 | 0.62 |
| Si a | 0.2554 | 0.1626 | 0.1091 | 0.0063 | 0.0069 | 0.0108 | 0.0080 | 0.63 |
| Si a | 0.7422 | 0.8398 | 0.8925 | 0.0065 | 0.0075 | 0.0103 | 0.0081 | 0.64 |
| Si a | 0.2029 | 0.7873 | 0.1059 | 0.0057 | 0.0070 | 0.0096 | 0.0074 | 0.59 |
| Si a | 0.7973 | 0.2104 | 0.8976 | 0.0058 | 0.0069 | 0.0092 | 0.0073 | 0.58 |
| Ge a | 0.2583 | 0.6766 | 0.9507 | 0.0071 | 0.0086 | 0.0088 | 0.0082 | 0.64 |
| Si a | 0.7442 | 0.3219 | 0.0515 | 0.0069 | 0.0077 | 0.0086 | 0.0077 | 0.61 |
| Sn a | 0.6910 | 0.0813 | 0.2442 | 0.0088 | 0.0110 | 0.0165 | 0.0121 | 0.95 |
| Sn a | 0.2924 | 0.9229 | 0.7582 | 0.0093 | 0.0109 | 0.0179 | 0.0127 | 1.00 |

| T (K) | Mean U of O | Mean U of Si | Mean U of Ge | Mean U of Sn |
| --- | --- | --- | --- | --- |
| 0 | 0.0038 | 0.0019 | 0.0015 | 0.0017 |
| 100 | 0.0062 | 0.0033 | 0.0032 | 0.0044 |
| 200 | 0.0101 | 0.0056 | 0.0057 | 0.0083 |
| 300 | 0.0144 | 0.0079 | 0.0084 | 0.0123 |
| 400 | 0.0187 | 0.0103 | 0.0110 | 0.0163 |
| 600 | 0.0276 | 0.0152 | 0.0164 | 0.0243 |
| 900 | 0.0411 | 0.0226 | 0.0246 | 0.0365 |

#### The strongest X-ray line, worked through

For 1 1 −3, d = 3.6640 Å, so 2θ = 24.27° and sin θ/λ = 0.1365 per Å. Each element's sum is over its atoms in the calculated cell of 56, and holds their phases and thermal factors.

| Element | f (electrons) | Sum, real part | Imaginary part |
| --- | --- | --- | --- |
| O | 6.69 | 7.614 | −0.122 |
| Si | 11.12 | 4.596 | −0.767 |
| Ge | 28.05 | 3.182 | 0.918 |
| Sn | 44.14 | 3.807 | −0.180 |

Adding f times each sum gives |F| = 359.5 electrons. The line's strength is |F|² times the number of equivalent reflections, 2, times the Lorentz and polarisation factor (1 + cos²2θ)/(sin²θ·cos θ) = 42.4. Neutrons have the same form without the factor 1 + cos²2θ.

#### Lines

From 2θ = 3.1° to 70°, 286 distinct reflections reach 1% of the strongest for X-rays or for neutrons. These are the 150 strongest. Reflections that overlap are listed apart.

| h k l | d (Å) | 2θ (°) | Equivalents | X-ray F (electrons) | X-ray strength (strongest = 100) | Neutron F (fm) | Neutron strength (strongest = 100) |
| --- | --- | --- | --- | --- | --- | --- | --- |
| 0 0 1 | 19.4689 | 4.54 | 2 | 31.6 | 23.3 | 6.4 | 8.7 |
| 0 0 2 | 9.7345 | 9.08 | 2 | 88.6 | 45.4 | 17.0 | 15.7 |
| 0 1 −1 | 7.8427 | 11.27 | 2 | 42.0 | 6.6 | 15.8 | 8.7 |
| 0 1 1 | 7.3251 | 12.07 | 2 | 101.0 | 33.1 | 14.5 | 6.4 |
| 0 1 −3 | 5.3463 | 16.57 | 2 | 54.2 | 5.0 | 5.0 | 0.4 |
| 1 0 0 | 4.9709 | 17.83 | 2 | 105.7 | 16.4 | 32.7 | 15.2 |
| 0 0 4 | 4.8672 | 18.21 | 2 | 24.1 | 0.8 | 59.9 | 49.0 |
| 1 0 −2 | 4.5327 | 19.57 | 2 | 100.2 | 12.2 | 44.5 | 23.5 |
| 1 0 2 | 4.3285 | 20.50 | 2 | 90.1 | 8.9 | 17.2 | 3.2 |
| 1 −1 1 | 4.2507 | 20.88 | 2 | 35.0 | 1.3 | 61.9 | 40.0 |
| −1 1 1 | 4.2496 | 20.89 | 2 | 47.1 | 2.3 | 33.6 | 11.8 |
| 1 1 −1 | 4.1483 | 21.40 | 2 | 36.1 | 1.3 | 47.2 | 22.2 |
| 0 2 0 | 4.1087 | 21.61 | 2 | 93.3 | 8.6 | 71.7 | 50.3 |
| 1 1 1 | 3.9892 | 22.27 | 2 | 136.7 | 17.3 | 6.9 | 0.4 |
| 0 2 −2 | 3.9213 | 22.66 | 2 | 77.3 | 5.3 | 2.5 | 0.1 |
| 1 1 −3 | 3.6640 | 24.27 | 2 | 359.5 | 100.0 | 113.0 | 99.9 |
| 0 2 2 | 3.6626 | 24.28 | 2 | 234.2 | 42.4 | 67.9 | 36.1 |
| 0 1 −5 | 3.6559 | 24.33 | 2 | 185.0 | 26.4 | 42.6 | 14.1 |
| 1 −1 3 | 3.6173 | 24.59 | 2 | 337.4 | 85.7 | 114.5 | 100.0 |
| −1 1 3 | 3.6153 | 24.60 | 2 | 116.2 | 10.2 | 12.2 | 1.1 |
| 0 1 5 | 3.3959 | 26.22 | 2 | 250.4 | 41.2 | 105.2 | 74.6 |
| 1 0 4 | 3.3829 | 26.32 | 2 | 118.3 | 9.1 | 48.9 | 16.0 |
| 1 1 3 | 3.3581 | 26.52 | 2 | 170.6 | 18.7 | 23.5 | 3.7 |
| 1 −2 0 | 3.2514 | 27.41 | 2 | 131.0 | 10.3 | 17.6 | 1.9 |
| 0 0 6 | 3.2448 | 27.47 | 2 | 231.8 | 32.0 | 56.7 | 19.8 |
| 1 −2 2 | 3.1199 | 28.59 | 2 | 267.0 | 39.0 | 76.6 | 33.5 |
| −1 2 2 | 3.0493 | 29.27 | 2 | 229.5 | 27.4 | 50.8 | 14.1 |
| 1 2 −2 | 3.0391 | 29.36 | 2 | 274.8 | 39.0 | 99.7 | 54.1 |
| 0 2 4 | 3.0020 | 29.74 | 2 | 266.8 | 35.8 | 91.4 | 44.3 |
| 1 1 −5 | 2.9885 | 29.87 | 2 | 200.2 | 20.0 | 55.9 | 16.4 |
| 1 −1 5 | 2.9036 | 30.77 | 2 | 23.6 | 0.3 | 35.2 | 6.2 |
| −1 1 5 | 2.9019 | 30.79 | 2 | 109.5 | 5.6 | 5.6 | 0.2 |
| 1 0 −6 | 2.7908 | 32.05 | 2 | 114.3 | 5.6 | 42.3 | 8.2 |
| 1 −2 4 | 2.7525 | 32.50 | 2 | 136.2 | 7.7 | 23.5 | 2.5 |
| 0 3 −1 | 2.7487 | 32.55 | 2 | 150.5 | 9.4 | 3.2 | 0.0 |
| 1 1 5 | 2.7155 | 32.96 | 2 | 179.6 | 13.0 | 21.5 | 2.0 |
| 0 2 −6 | 2.6732 | 33.50 | 2 | 131.1 | 6.7 | 35.2 | 5.3 |
| 1 0 6 | 2.6491 | 33.81 | 2 | 162.3 | 10.1 | 38.0 | 6.0 |
| 2 0 0 | 2.4854 | 36.11 | 2 | 230.2 | 17.5 | 6.8 | 0.2 |
| 1 −3 1 | 2.4520 | 36.62 | 2 | 194.6 | 12.1 | 137.5 | 68.1 |
| 0 3 3 | 2.4417 | 36.78 | 2 | 185.2 | 10.9 | 46.2 | 7.6 |
| 2 0 −2 | 2.4417 | 36.78 | 2 | 160.0 | 8.1 | 60.9 | 13.3 |
| 0 2 6 | 2.4362 | 36.86 | 2 | 91.1 | 2.6 | 99.3 | 35.1 |
| 0 0 8 | 2.4336 | 36.91 | 2 | 133.4 | 5.6 | 7.7 | 0.2 |
| 1 1 −7 | 2.4214 | 37.10 | 2 | 39.4 | 0.5 | 130.3 | 59.7 |
| −1 3 1 | 2.4175 | 37.16 | 2 | 39.8 | 0.5 | 72.7 | 18.6 |
| 2 −1 1 | 2.3879 | 37.64 | 2 | 149.7 | 6.8 | 30.7 | 3.2 |
| 2 0 2 | 2.3760 | 37.83 | 2 | 51.9 | 0.8 | 73.7 | 18.5 |
| 1 3 −1 | 2.3615 | 38.08 | 2 | 93.8 | 2.6 | 62.0 | 12.9 |
| 0 3 −5 | 2.3479 | 38.30 | 2 | 190.8 | 10.6 | 7.5 | 0.2 |
| 1 −1 7 | 2.3447 | 38.36 | 2 | 85.1 | 2.1 | 88.3 | 25.9 |
| −1 1 7 | 2.3434 | 38.38 | 2 | 203.6 | 12.0 | 52.5 | 9.1 |
| 2 1 1 | 2.3064 | 39.02 | 2 | 116.0 | 3.7 | 104.3 | 35.0 |
| 1 3 1 | 2.3014 | 39.11 | 2 | 146.4 | 5.9 | 79.0 | 20.0 |
| 1 3 −3 | 2.2885 | 39.34 | 2 | 62.1 | 1.1 | 55.6 | 9.8 |
| −1 2 6 | 2.2542 | 39.96 | 2 | 139.8 | 5.2 | 38.1 | 4.5 |
| −1 3 3 | 2.2530 | 39.98 | 2 | 141.4 | 5.3 | 26.3 | 2.1 |
| 2 −1 3 | 2.2428 | 40.18 | 2 | 168.8 | 7.4 | 52.4 | 8.4 |
| 1 1 7 | 2.2159 | 40.68 | 2 | 151.3 | 5.8 | 25.7 | 2.0 |
| 2 0 4 | 2.1642 | 41.70 | 2 | 109.2 | 2.9 | 82.7 | 19.5 |
| 1 0 8 | 2.1382 | 42.23 | 2 | 74.9 | 1.3 | 52.3 | 7.6 |
| 1 −3 5 | 2.1317 | 42.37 | 2 | 96.9 | 2.2 | 45.1 | 5.6 |
| 1 2 6 | 2.1266 | 42.47 | 2 | 34.9 | 0.3 | 42.5 | 5.0 |
| 2 −2 2 | 2.1253 | 42.50 | 2 | 55.2 | 0.7 | 42.7 | 5.0 |
| −2 2 2 | 2.1248 | 42.51 | 2 | 85.3 | 1.7 | 66.5 | 12.2 |
| 2 1 −5 | 2.0849 | 43.37 | 2 | 34.5 | 0.3 | 43.0 | 4.9 |
| 2 2 0 | 2.0791 | 43.49 | 2 | 139.5 | 4.3 | 74.8 | 14.8 |
| −2 1 5 | 2.0774 | 43.53 | 2 | 170.5 | 6.3 | 35.8 | 3.4 |
| 2 2 −2 | 2.0741 | 43.60 | 2 | 168.8 | 6.2 | 58.1 | 8.9 |
| 0 4 0 | 2.0543 | 44.04 | 2 | 72.7 | 1.1 | 47.5 | 5.9 |
| 0 1 9 | 2.0446 | 44.26 | 2 | 118.6 | 3.0 | 89.2 | 20.4 |
| 2 0 −6 | 2.0296 | 44.61 | 2 | 170.9 | 6.0 | 51.9 | 6.8 |
| 1 2 −8 | 2.0193 | 44.85 | 2 | 236.1 | 11.4 | 90.6 | 20.6 |
| 2 2 2 | 1.9946 | 45.44 | 2 | 207.7 | 8.5 | 18.7 | 0.9 |
| 2 −2 4 | 1.9882 | 45.59 | 2 | 105.6 | 2.2 | 77.5 | 14.6 |
| 1 −2 8 | 1.9849 | 45.67 | 2 | 236.5 | 11.0 | 42.8 | 4.5 |
| 1 −1 9 | 1.9378 | 46.84 | 2 | 143.0 | 3.8 | 85.6 | 17.1 |
| 1 −4 0 | 1.9346 | 46.93 | 2 | 191.8 | 6.8 | 89.8 | 18.7 |
| 2 0 6 | 1.9211 | 47.28 | 2 | 160.7 | 4.7 | 46.4 | 4.9 |
| −1 2 8 | 1.9137 | 47.47 | 2 | 140.1 | 3.5 | 62.4 | 8.9 |
| 2 −3 1 | 1.8857 | 48.22 | 2 | 163.8 | 4.6 | 49.1 | 5.3 |
| 0 3 7 | 1.8649 | 48.79 | 2 | 187.9 | 5.9 | 66.6 | 9.7 |
| 1 4 0 | 1.8645 | 48.80 | 2 | 261.3 | 11.5 | 109.7 | 26.2 |
| 2 2 4 | 1.8491 | 49.24 | 2 | 171.9 | 4.9 | 20.5 | 0.9 |
| 1 0 −10 | 1.8489 | 49.24 | 2 | 69.9 | 0.8 | 51.2 | 5.6 |
| 1 1 9 | 1.8480 | 49.27 | 2 | 98.6 | 1.6 | 58.4 | 7.3 |
| 2 2 −6 | 1.8320 | 49.73 | 2 | 174.6 | 4.9 | 68.1 | 9.8 |
| 0 4 −6 | 1.8155 | 50.21 | 2 | 57.0 | 0.5 | 50.2 | 5.2 |
| 2 0 −8 | 1.7905 | 50.96 | 2 | 131.7 | 2.6 | 48.6 | 4.8 |
| −1 3 7 | 1.7900 | 50.98 | 2 | 49.3 | 0.4 | 72.4 | 10.6 |
| −1 4 4 | 1.7576 | 51.99 | 2 | 197.3 | 5.7 | 100.6 | 19.8 |
| 2 −3 5 | 1.7158 | 53.35 | 2 | 186.4 | 4.8 | 75.2 | 10.6 |
| 1 −4 6 | 1.7133 | 53.44 | 2 | 132.6 | 2.4 | 53.3 | 5.3 |
| 1 3 7 | 1.7052 | 53.71 | 2 | 152.6 | 3.2 | 83.3 | 12.9 |
| 2 3 −5 | 1.6979 | 53.96 | 2 | 225.1 | 6.8 | 115.0 | 24.3 |
| 2 3 3 | 1.6855 | 54.39 | 2 | 142.1 | 2.7 | 58.7 | 6.3 |
| 2 2 6 | 1.6791 | 54.62 | 2 | 77.1 | 0.8 | 102.7 | 19.0 |
| 2 2 −8 | 1.6612 | 55.25 | 2 | 139.2 | 2.5 | 68.6 | 8.3 |
| 2 1 −9 | 1.6583 | 55.36 | 2 | 126.5 | 2.0 | 80.9 | 11.6 |
| 3 0 −2 | 1.6490 | 55.69 | 2 | 139.4 | 2.4 | 53.8 | 5.1 |
| 0 4 −8 | 1.6490 | 55.70 | 2 | 111.4 | 1.5 | 86.1 | 13.0 |
| 1 −1 11 | 1.6400 | 56.03 | 2 | 11.1 | 0.0 | 58.4 | 5.9 |
| 0 5 −3 | 1.6305 | 56.38 | 2 | 215.3 | 5.6 | 88.3 | 13.4 |
| 2 −4 0 | 1.6257 | 56.57 | 2 | 222.1 | 5.9 | 100.5 | 17.2 |
| 0 3 9 | 1.6242 | 56.62 | 2 | 232.0 | 6.5 | 96.9 | 16.0 |
| 2 −2 8 | 1.6233 | 56.66 | 2 | 113.7 | 1.5 | 94.5 | 15.2 |
| −2 2 8 | 1.6223 | 56.70 | 2 | 82.8 | 0.8 | 76.1 | 9.9 |
| 3 0 2 | 1.6183 | 56.85 | 2 | 160.9 | 3.1 | 87.3 | 12.9 |
| 2 −4 2 | 1.6135 | 57.03 | 2 | 138.5 | 2.3 | 87.8 | 13.0 |
| 3 1 1 | 1.5930 | 57.84 | 2 | 173.5 | 3.4 | 112.0 | 20.7 |
| 2 −1 9 | 1.5897 | 57.97 | 2 | 202.9 | 4.7 | 81.3 | 10.9 |
| 1 −5 1 | 1.5896 | 57.97 | 2 | 198.5 | 4.5 | 95.5 | 15.0 |
| 2 3 −7 | 1.5844 | 58.18 | 2 | 190.9 | 4.1 | 68.9 | 7.8 |
| 3 −1 3 | 1.5770 | 58.48 | 2 | 154.5 | 2.7 | 79.7 | 10.3 |
| 1 0 −12 | 1.5689 | 58.81 | 2 | 216.3 | 5.2 | 162.7 | 42.6 |
| 1 −5 3 | 1.5668 | 58.90 | 2 | 153.1 | 2.6 | 56.3 | 5.1 |
| 2 −4 4 | 1.5599 | 59.18 | 2 | 26.5 | 0.1 | 69.4 | 7.7 |
| 2 4 −2 | 1.5511 | 59.55 | 2 | 45.7 | 0.2 | 63.1 | 6.3 |
| −3 2 2 | 1.5497 | 59.61 | 2 | 197.7 | 4.2 | 56.4 | 5.0 |
| −3 1 5 | 1.5328 | 60.34 | 2 | 60.7 | 0.4 | 66.2 | 6.8 |
| 1 5 1 | 1.5193 | 60.93 | 2 | 99.1 | 1.0 | 95.7 | 14.0 |
| 1 0 12 | 1.5171 | 61.03 | 2 | 224.0 | 5.1 | 82.5 | 10.3 |
| −1 5 3 | 1.5145 | 61.14 | 2 | 88.3 | 0.8 | 101.0 | 15.5 |
| 3 2 −2 | 1.5118 | 61.27 | 2 | 120.3 | 1.5 | 60.6 | 5.6 |
| −3 2 4 | 1.4978 | 61.90 | 2 | 165.0 | 2.7 | 109.8 | 18.0 |
| 0 4 −10 | 1.4854 | 62.47 | 2 | 161.2 | 2.5 | 100.0 | 14.7 |
| 2 −4 6 | 1.4762 | 62.91 | 2 | 198.2 | 3.7 | 71.5 | 7.4 |
| 1 −2 12 | 1.4743 | 63.00 | 2 | 138.9 | 1.8 | 67.0 | 6.5 |
| −1 4 8 | 1.4670 | 63.35 | 2 | 21.7 | 0.0 | 68.4 | 6.7 |
| 0 2 12 | 1.4623 | 63.58 | 2 | 144.0 | 1.9 | 70.3 | 7.1 |
| 2 3 −9 | 1.4572 | 63.82 | 2 | 88.8 | 0.7 | 126.5 | 22.8 |
| 3 −3 1 | 1.4478 | 64.29 | 2 | 23.7 | 0.1 | 63.1 | 5.6 |
| −2 1 11 | 1.4463 | 64.36 | 2 | 132.0 | 1.6 | 69.4 | 6.8 |
| 2 3 7 | 1.4416 | 64.60 | 2 | 121.2 | 1.3 | 83.4 | 9.7 |
| −1 2 12 | 1.4301 | 65.18 | 2 | 215.8 | 4.1 | 89.3 | 11.0 |
| 2 4 4 | 1.4287 | 65.25 | 2 | 82.5 | 0.6 | 70.8 | 6.9 |
| 3 −3 3 | 1.4169 | 65.87 | 2 | 256.1 | 5.6 | 130.1 | 23.0 |
| −3 3 3 | 1.4165 | 65.88 | 2 | 186.2 | 3.0 | 70.6 | 6.8 |
| 3 2 −6 | 1.4165 | 65.88 | 2 | 184.1 | 2.9 | 159.8 | 34.7 |
| 3 2 4 | 1.4077 | 66.35 | 2 | 73.8 | 0.5 | 63.6 | 5.5 |
| 3 3 −1 | 1.3920 | 67.20 | 2 | 194.7 | 3.1 | 69.7 | 6.4 |
| 2 −5 3 | 1.3874 | 67.45 | 2 | 96.8 | 0.8 | 80.1 | 8.5 |
| 1 5 5 | 1.3801 | 67.86 | 2 | 184.5 | 2.7 | 125.4 | 20.5 |
| 0 5 −9 | 1.3731 | 68.25 | 2 | 150.1 | 1.8 | 70.8 | 6.5 |
| 2 4 −8 | 1.3720 | 68.31 | 2 | 90.1 | 0.6 | 66.6 | 5.7 |
| 0 6 0 | 1.3696 | 68.45 | 2 | 32.3 | 0.1 | 87.3 | 9.8 |
| 2 2 10 | 1.3577 | 69.13 | 2 | 208.1 | 3.4 | 134.5 | 23.0 |
| 0 2 −14 | 1.3570 | 69.17 | 2 | 121.7 | 1.1 | 99.4 | 12.6 |
| 0 6 −4 | 1.3523 | 69.45 | 2 | 170.0 | 2.2 | 84.3 | 9.0 |
| 3 1 7 | 1.3496 | 69.60 | 2 | 172.4 | 2.3 | 122.0 | 18.8 |

### Limits

Texture, absorption, anomalous scattering and diffuse scattering are left out. Each ordering is periodic, so lines that come only from its order would be weaker, broader or absent in a disordered sample. With the force constants interpolated between the supercell's own wave vectors, ordering F1-28 has imaginary modes down to 0.20i THz, which are left out of any sum that meets them. At q = (0, 0, 1/4) in the conventional cell's reciprocal axes, interpolation gives 0.20i THz, and a supercell that holds that wave vector gives 0.31 THz. So that mode is an artefact of the interpolation. With the force constants interpolated between the supercell's own wave vectors, ordering F1-1 has imaginary modes down to 0.23i THz, which are left out of any sum that meets them. At q = (0, 0, 1/3) in the conventional cell's reciprocal axes, interpolation gives 0.23i THz, and a supercell that holds that wave vector gives 0.40 THz. So that mode is an artefact of the interpolation. With the force constants interpolated between the supercell's own wave vectors, ordering F1-127 has imaginary modes down to 0.26i THz, which are left out of any sum that meets them. At q = (0, 0, 1/3) in the conventional cell's reciprocal axes, interpolation gives 0.26i THz, and a supercell that holds that wave vector gives 0.40 THz. So that mode is an artefact of the interpolation. No separate long-range electric term is added to the phonons, so the splitting of longitudinal from transverse optical modes is missing at Γ and rough near it.

## Local structure and the atoms' vibrations of polymorph F1

The phonons here are calculated in the learned interatomic potential that was used for the structure search.

Total scattering and X-ray absorption fine structure see distances between atoms, blurred by vibration. Neighbours tend to move together, so the blur is less than their separate motions would give. For two atoms joined by the unit vector d, the mean square relative displacement is σ² = d·U₁·d + d·U₂·d − 2⟨(d·u₁)(d·u₂)⟩, where U is an atom's own mean square displacement and the last term is summed over all the phonons with their phases.

Polymorph F1 is an ensemble of orderings. This covers ordering F1-28 (P1, 56 atoms), ordering F1-1 (P-1, 56 atoms) and ordering F1-127 (P1, 56 atoms), which stand for 66%, 17% and 13% of its weight at 300 K, each for itself and for any uncalculated orderings that are assigned to it.

### Ordering F1-28

The phonons are the learned potential's, from a supercell of 2968 atoms and a mesh of 12×8×4 wave vectors. Distances are those of its static structure, with no thermal expansion.

#### Near contacts

Each row is a set of contacts that symmetry makes equal, in the first shell of its two elements. Two elements are listed if their shortest distance is within 1.25 times the larger of their nearest-neighbour distances. A shell ends at the widest gap in their distances that begins within 1.35 times the shortest. σ² is in Å². The last column is the share of the two atoms' separate motion at 300 K that their moving together removes.

| Pair | Length (Å) | In the primitive cell | σ² at 20 K | σ² at 100 K | σ² at 200 K | σ² at 300 K | σ² at 450 K | σ² at 600 K | Correlation |
| --- | --- | --- | --- | --- | --- | --- | --- | --- | --- |
| Si–O | 1.580 | 1 | 0.0016 | 0.0016 | 0.0016 | 0.0016 | 0.0018 | 0.0020 | 91% |
| Si–O | 1.581 | 1 | 0.0016 | 0.0016 | 0.0016 | 0.0017 | 0.0018 | 0.0020 | 91% |
| Si–O | 1.584 | 1 | 0.0016 | 0.0016 | 0.0016 | 0.0017 | 0.0018 | 0.0020 | 91% |
| Si–O | 1.599 | 1 | 0.0016 | 0.0016 | 0.0016 | 0.0017 | 0.0019 | 0.0021 | 90% |
| Si–O | 1.602 | 1 | 0.0016 | 0.0016 | 0.0017 | 0.0017 | 0.0019 | 0.0021 | 90% |
| Si–O | 1.605 | 1 | 0.0016 | 0.0016 | 0.0017 | 0.0017 | 0.0019 | 0.0021 | 91% |
| Si–O | 1.605 | 1 | 0.0016 | 0.0016 | 0.0017 | 0.0017 | 0.0019 | 0.0021 | 87% |
| Si–O | 1.606 | 1 | 0.0017 | 0.0017 | 0.0017 | 0.0017 | 0.0019 | 0.0021 | 87% |
| Si–O | 1.606 | 1 | 0.0016 | 0.0016 | 0.0017 | 0.0017 | 0.0019 | 0.0022 | 87% |
| Si–O | 1.607 | 1 | 0.0017 | 0.0017 | 0.0017 | 0.0018 | 0.0019 | 0.0022 | 88% |
| Si–O | 1.608 | 1 | 0.0017 | 0.0017 | 0.0017 | 0.0018 | 0.0019 | 0.0022 | 91% |
| Si–O | 1.608 | 1 | 0.0017 | 0.0017 | 0.0017 | 0.0018 | 0.0019 | 0.0022 | 88% |
| Si–O | 1.608 | 1 | 0.0017 | 0.0017 | 0.0017 | 0.0018 | 0.0019 | 0.0022 | 87% |
| Si–O | 1.608 | 1 | 0.0017 | 0.0017 | 0.0017 | 0.0018 | 0.0019 | 0.0022 | 88% |
| Si–O | 1.609 | 1 | 0.0017 | 0.0017 | 0.0017 | 0.0018 | 0.0019 | 0.0022 | 88% |
| Si–O | 1.611 | 1 | 0.0017 | 0.0017 | 0.0017 | 0.0018 | 0.0020 | 0.0022 | 88% |
| Si–O | 1.612 | 1 | 0.0017 | 0.0017 | 0.0017 | 0.0018 | 0.0020 | 0.0022 | 88% |
| Si–O | 1.612 | 1 | 0.0017 | 0.0017 | 0.0017 | 0.0018 | 0.0020 | 0.0022 | 87% |
| Si–O | 1.612 | 1 | 0.0017 | 0.0017 | 0.0017 | 0.0018 | 0.0020 | 0.0022 | 90% |
| Si–O | 1.612 | 1 | 0.0017 | 0.0017 | 0.0017 | 0.0018 | 0.0020 | 0.0022 | 88% |
| Si–O | 1.612 | 1 | 0.0017 | 0.0017 | 0.0017 | 0.0018 | 0.0020 | 0.0022 | 88% |
| Si–O | 1.613 | 1 | 0.0017 | 0.0017 | 0.0017 | 0.0018 | 0.0020 | 0.0022 | 88% |
| Si–O | 1.613 | 1 | 0.0017 | 0.0017 | 0.0017 | 0.0018 | 0.0020 | 0.0022 | 88% |
| Si–O | 1.616 | 1 | 0.0017 | 0.0017 | 0.0017 | 0.0018 | 0.0020 | 0.0023 | 88% |
| Si–O | 1.616 | 1 | 0.0017 | 0.0017 | 0.0018 | 0.0018 | 0.0020 | 0.0023 | 88% |
| Si–O | 1.616 | 1 | 0.0017 | 0.0017 | 0.0018 | 0.0018 | 0.0020 | 0.0023 | 90% |
| Si–O | 1.617 | 1 | 0.0017 | 0.0017 | 0.0017 | 0.0018 | 0.0020 | 0.0023 | 89% |
| Si–O | 1.617 | 1 | 0.0017 | 0.0017 | 0.0017 | 0.0018 | 0.0020 | 0.0023 | 91% |
| Si–O | 1.617 | 1 | 0.0018 | 0.0018 | 0.0018 | 0.0018 | 0.0020 | 0.0023 | 87% |
| Si–O | 1.618 | 1 | 0.0017 | 0.0017 | 0.0018 | 0.0018 | 0.0020 | 0.0023 | 91% |
| Si–O | 1.618 | 1 | 0.0017 | 0.0017 | 0.0018 | 0.0018 | 0.0020 | 0.0023 | 87% |
| Si–O | 1.619 | 1 | 0.0018 | 0.0018 | 0.0018 | 0.0018 | 0.0020 | 0.0023 | 88% |
| Si–O | 1.619 | 1 | 0.0017 | 0.0017 | 0.0018 | 0.0018 | 0.0020 | 0.0023 | 90% |
| Si–O | 1.619 | 1 | 0.0018 | 0.0018 | 0.0018 | 0.0019 | 0.0020 | 0.0023 | 89% |
| Si–O | 1.620 | 1 | 0.0018 | 0.0018 | 0.0018 | 0.0019 | 0.0020 | 0.0023 | 90% |
| Si–O | 1.620 | 1 | 0.0018 | 0.0018 | 0.0018 | 0.0019 | 0.0020 | 0.0023 | 89% |
| Si–O | 1.621 | 1 | 0.0017 | 0.0017 | 0.0018 | 0.0018 | 0.0020 | 0.0023 | 89% |
| Si–O | 1.622 | 1 | 0.0018 | 0.0018 | 0.0018 | 0.0019 | 0.0021 | 0.0024 | 88% |
| Si–O | 1.622 | 1 | 0.0017 | 0.0017 | 0.0018 | 0.0018 | 0.0020 | 0.0023 | 86% |
| Si–O | 1.623 | 1 | 0.0017 | 0.0017 | 0.0018 | 0.0019 | 0.0021 | 0.0023 | 89% |
| Si–O | 1.623 | 1 | 0.0017 | 0.0017 | 0.0018 | 0.0018 | 0.0020 | 0.0023 | 86% |
| Si–O | 1.625 | 1 | 0.0018 | 0.0018 | 0.0018 | 0.0019 | 0.0021 | 0.0024 | 90% |
| Si–O | 1.628 | 1 | 0.0018 | 0.0018 | 0.0018 | 0.0019 | 0.0021 | 0.0023 | 91% |
| Si–O | 1.630 | 1 | 0.0018 | 0.0018 | 0.0018 | 0.0019 | 0.0021 | 0.0024 | 90% |
| Si–O | 1.631 | 1 | 0.0018 | 0.0018 | 0.0018 | 0.0019 | 0.0021 | 0.0024 | 88% |
| Si–O | 1.634 | 1 | 0.0018 | 0.0018 | 0.0019 | 0.0019 | 0.0021 | 0.0025 | 88% |
| Si–O | 1.635 | 1 | 0.0018 | 0.0018 | 0.0019 | 0.0019 | 0.0021 | 0.0024 | 90% |
| Si–O | 1.638 | 1 | 0.0018 | 0.0018 | 0.0019 | 0.0020 | 0.0022 | 0.0025 | 88% |
| Ge–O | 1.697 | 1 | 0.0015 | 0.0015 | 0.0015 | 0.0016 | 0.0018 | 0.0021 | 91% |
| Ge–O | 1.717 | 1 | 0.0015 | 0.0015 | 0.0016 | 0.0017 | 0.0019 | 0.0022 | 90% |
| Ge–O | 1.718 | 1 | 0.0016 | 0.0016 | 0.0016 | 0.0017 | 0.0019 | 0.0022 | 89% |
| Ge–O | 1.718 | 1 | 0.0015 | 0.0015 | 0.0016 | 0.0017 | 0.0019 | 0.0022 | 91% |
| Ge–O | 1.722 | 1 | 0.0016 | 0.0016 | 0.0016 | 0.0017 | 0.0019 | 0.0023 | 89% |
| Ge–O | 1.723 | 1 | 0.0016 | 0.0016 | 0.0016 | 0.0017 | 0.0020 | 0.0023 | 89% |
| Ge–O | 1.732 | 1 | 0.0016 | 0.0016 | 0.0017 | 0.0018 | 0.0020 | 0.0024 | 90% |
| Ge–O | 1.737 | 1 | 0.0016 | 0.0016 | 0.0017 | 0.0018 | 0.0021 | 0.0024 | 89% |
| Ge–O | 1.738 | 1 | 0.0016 | 0.0017 | 0.0017 | 0.0018 | 0.0021 | 0.0025 | 90% |
| Ge–O | 1.738 | 1 | 0.0017 | 0.0017 | 0.0017 | 0.0018 | 0.0021 | 0.0025 | 92% |
| Ge–O | 1.739 | 1 | 0.0016 | 0.0016 | 0.0017 | 0.0018 | 0.0021 | 0.0024 | 87% |
| Ge–O | 1.740 | 1 | 0.0016 | 0.0016 | 0.0017 | 0.0018 | 0.0021 | 0.0025 | 89% |
| Ge–O | 1.741 | 1 | 0.0017 | 0.0017 | 0.0017 | 0.0018 | 0.0021 | 0.0025 | 90% |
| Ge–O | 1.743 | 1 | 0.0017 | 0.0017 | 0.0017 | 0.0019 | 0.0022 | 0.0025 | 90% |
| Ge–O | 1.744 | 1 | 0.0016 | 0.0016 | 0.0017 | 0.0018 | 0.0021 | 0.0025 | 91% |
| Ge–O | 1.752 | 1 | 0.0017 | 0.0017 | 0.0018 | 0.0019 | 0.0022 | 0.0026 | 88% |
| Sn–O | 2.016 | 1 | 0.0019 | 0.0020 | 0.0022 | 0.0026 | 0.0033 | 0.0040 | 86% |
| Sn–O | 2.024 | 1 | 0.0020 | 0.0021 | 0.0023 | 0.0027 | 0.0034 | 0.0042 | 86% |
| Sn–O | 2.025 | 1 | 0.0020 | 0.0021 | 0.0023 | 0.0027 | 0.0034 | 0.0042 | 86% |
| Sn–O | 2.036 | 1 | 0.0021 | 0.0022 | 0.0024 | 0.0028 | 0.0036 | 0.0045 | 86% |
| Sn–O | 2.172 | 1 | 0.0027 | 0.0030 | 0.0037 | 0.0047 | 0.0063 | 0.0081 | 78% |
| Sn–O | 2.179 | 1 | 0.0028 | 0.0031 | 0.0039 | 0.0049 | 0.0067 | 0.0086 | 74% |
| Sn–O | 2.181 | 1 | 0.0029 | 0.0031 | 0.0039 | 0.0050 | 0.0068 | 0.0087 | 76% |
| Sn–O | 2.193 | 1 | 0.0030 | 0.0033 | 0.0041 | 0.0053 | 0.0072 | 0.0093 | 78% |
| Sn–O | 2.202 | 1 | 0.0031 | 0.0033 | 0.0042 | 0.0053 | 0.0073 | 0.0094 | 84% |
| Sn–O | 2.208 | 1 | 0.0031 | 0.0035 | 0.0045 | 0.0058 | 0.0081 | 0.0104 | 83% |
| Sn–O | 2.213 | 1 | 0.0032 | 0.0035 | 0.0045 | 0.0059 | 0.0082 | 0.0105 | 81% |
| Sn–O | 2.216 | 1 | 0.0032 | 0.0035 | 0.0046 | 0.0059 | 0.0082 | 0.0106 | 81% |

Where a shell is narrow, a measurement sees its thermal σ² and the static variance of its lengths added together. By kind, and split at any gap of over 0.2 Å, these are:

| Pair | Contacts in the primitive cell | Mean length (Å) | Static variance (Å²) | Thermal σ² at 20 K (Å²) | At 300 K | Range of lengths (Å) | Range of σ² at 300 K |
| --- | --- | --- | --- | --- | --- | --- | --- |
| Si–O | 48 | 1.614 | 0.0001 | 0.0017 | 0.0018 | 1.580 to 1.638 | 0.0016 to 0.0020 |
| Ge–O | 16 | 1.731 | 0.0002 | 0.0016 | 0.0018 | 1.697 to 1.752 | 0.0016 to 0.0019 |
| Sn–O | 12 | 2.139 | 0.0066 | 0.0027 | 0.0045 | 2.016 to 2.216 | 0.0026 to 0.0059 |

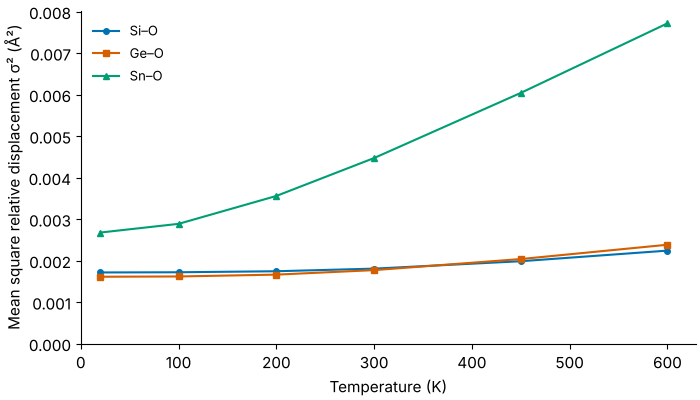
The mean σ² of each kind of near contact in ordering F1-28. A stiff bond has a small value that rises slowly.

#### Pair distribution

Every pair within 13.5 Å adds a Gaussian of variance σ² at its distance. With ρᵢⱼ(r) the pairs of two elements per Å and per atom, each counted from both of its atoms, ρ the atoms per Å³ and w an element's weight, G(r) = Σ wᵢ·wⱼ·ρᵢⱼ(r)/(⟨w⟩²·r) − 4πr·ρ. Here ρ = 1/14.483. For X-rays w is taken as the atomic number, and for neutrons it is the natural element's scattering length in pymatgen's table. At 300 K, in 1/Å²:

| r (Å) | X-rays | neutrons |
| --- | --- | --- |
| 1.20 | −1.04 | −1.04 |
| 1.30 | −1.13 | −1.13 |
| 1.40 | −1.21 | −1.21 |
| 1.50 | −1.10 | −1.03 |
| 1.60 | 3.93 | 5.62 |
| 1.70 | 2.41 | 3.09 |
| 1.80 | −0.45 | −0.29 |
| 1.90 | −1.58 | −1.61 |
| 2.00 | −0.70 | −1.16 |
| 2.10 | −0.78 | −1.24 |
| 2.20 | −0.50 | −1.12 |
| 2.30 | −1.49 | −1.72 |
| 2.40 | −2.03 | −2.01 |
| 2.50 | −1.77 | −0.87 |
| 2.60 | −0.68 | 2.84 |
| 2.70 | −1.00 | 2.00 |
| 2.80 | −1.76 | −0.31 |
| 2.90 | −1.72 | −0.94 |
| 3.00 | −0.50 | −0.91 |
| 3.10 | 0.28 | −0.84 |
| 3.20 | −0.94 | −1.40 |
| 3.30 | −0.77 | −1.15 |
| 3.40 | 1.56 | −0.15 |
| 3.50 | 2.56 | 0.45 |
| 3.60 | 0.75 | 0.51 |
| 3.70 | 0.01 | 0.67 |
| 3.80 | 0.12 | 0.64 |
| 3.90 | 0.28 | 0.22 |
| 4.00 | 0.63 | −0.21 |
| 4.10 | 1.00 | −0.26 |
| 4.20 | 1.27 | 0.20 |
| 4.30 | 1.06 | 0.15 |
| 4.40 | 0.49 | −0.29 |
| 4.50 | 0.14 | −0.45 |
| 4.60 | 0.35 | −0.31 |
| 4.70 | 0.68 | 0.00 |
| 4.80 | 0.96 | 0.47 |
| 4.90 | 1.75 | 1.49 |
| 5.00 | 1.85 | 2.23 |
| 5.10 | 0.69 | 1.91 |
| 5.20 | −0.30 | 1.07 |
| 5.30 | −0.96 | 0.14 |
| 5.40 | −1.30 | −0.47 |
| 5.50 | −1.11 | −0.58 |
| 5.60 | −0.83 | −0.51 |
| 5.70 | −0.75 | −0.47 |
| 5.80 | −0.74 | −0.40 |
| 5.90 | −0.68 | −0.31 |
| 6.00 | −0.74 | −0.36 |
| 6.10 | −0.83 | −0.49 |
| 6.20 | −0.67 | −0.46 |
| 6.30 | −0.59 | −0.34 |
| 6.40 | −0.57 | −0.32 |
| 6.50 | −0.57 | −0.41 |
| 6.60 | −0.57 | −0.42 |
| 6.70 | −0.72 | −0.37 |
| 6.80 | −0.89 | −0.35 |
| 6.90 | −0.63 | −0.27 |
| 7.00 | 0.04 | −0.16 |
| 7.10 | 0.60 | −0.16 |
| 7.20 | 0.77 | −0.20 |
| 7.30 | 0.73 | −0.07 |
| 7.40 | 0.84 | 0.36 |
| 7.50 | 1.04 | 0.86 |
| 7.60 | 0.90 | 0.99 |
| 7.70 | 0.31 | 0.66 |
| 7.80 | −0.39 | 0.09 |
| 7.90 | −0.76 | −0.37 |
| 8.00 | −0.75 | −0.57 |

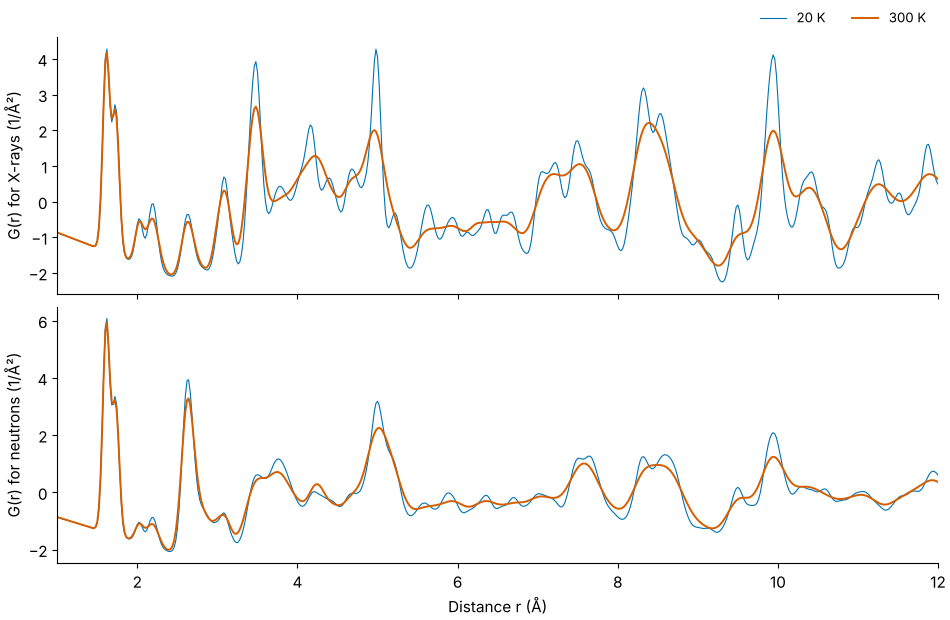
The reduced pair distribution function of ordering F1-28 at 20 and 300 K, weighted for X-rays and for neutrons. The peaks' widths come from harmonic vibration alone, with no instrument's blur.

#### Kinetic energies and isotopes

An atom's kinetic energy K is half of its share of every mode's energy, and its mean force constant is its mass times its mean square angular frequency. K exceeds the classical 3kT/2 by an amount that, when hot, goes as the force constant over the mass, so among one element's sites the stiffest draws the heavy isotopes most. Modes too soft to count elsewhere are given their classical energy here. For a nominal isotope one unit heavier than the element's mean mass m, whether or not it has one, ln β = (K/kT − 3/2)/(m + 1), to first order in the mass. For the first site below at 300 K that is (63.136/25.852 − 1.5)/(16.00 + 1) = 55.43×10⁻³. Between two phases at equilibrium the difference of their 1000 ln β is the vibrational part of the fractionation, per thousand. In the heaviest elements the nucleus's size matters more.

| Element | Atoms | Nearest neighbour (Å) | K at 20 K (meV) | K at 300 K | K at 600 K | Force constant (N/m) | 1000 ln β at 300 K | At 600 K |
| --- | --- | --- | --- | --- | --- | --- | --- | --- |
| O | 1 | 1.616 | 50.074 | 63.136 | 92.252 | 407 | 55.43 | 16.72 |
| O | 1 | 1.617 | 50.489 | 63.620 | 92.503 | 413 | 56.53 | 17.01 |
| O | 1 | 1.607 | 51.301 | 63.953 | 92.660 | 417 | 57.29 | 17.18 |
| O | 1 | 1.619 | 50.232 | 62.163 | 91.218 | 371 | 53.21 | 15.54 |
| O | 1 | 1.602 | 50.765 | 64.101 | 93.035 | 433 | 57.62 | 17.61 |
| O | 1 | 1.599 | 50.865 | 64.289 | 93.198 | 438 | 58.05 | 17.80 |
| O | 1 | 1.613 | 49.874 | 63.191 | 92.350 | 411 | 55.55 | 16.83 |
| O | 1 | 1.618 | 50.426 | 63.489 | 92.388 | 410 | 56.23 | 16.88 |
| O | 1 | 1.608 | 49.472 | 62.349 | 91.503 | 382 | 53.64 | 15.87 |
| O | 1 | 1.612 | 51.760 | 63.891 | 92.549 | 413 | 57.15 | 17.06 |
| O | 1 | 1.612 | 52.072 | 64.014 | 92.669 | 417 | 57.43 | 17.19 |
| O | 1 | 1.617 | 50.329 | 62.411 | 91.463 | 380 | 53.78 | 15.82 |
| O | 1 | 1.606 | 51.092 | 64.102 | 92.957 | 429 | 57.63 | 17.52 |
| O | 1 | 1.605 | 50.644 | 64.008 | 92.984 | 431 | 57.41 | 17.55 |
| O | 1 | 1.620 | 44.509 | 57.604 | 88.307 | 289 | 42.84 | 12.23 |
| O | 1 | 1.620 | 44.579 | 57.672 | 88.351 | 290 | 42.99 | 12.28 |
| O | 1 | 1.697 | 41.230 | 56.547 | 87.783 | 275 | 40.43 | 11.64 |
| O | 1 | 1.584 | 43.796 | 58.669 | 89.288 | 321 | 45.26 | 13.35 |
| O | 1 | 1.738 | 46.836 | 60.029 | 89.884 | 333 | 48.36 | 14.03 |
| O | 1 | 1.625 | 48.946 | 61.770 | 91.040 | 367 | 52.32 | 15.34 |
| O | 1 | 1.630 | 49.538 | 62.384 | 91.512 | 382 | 53.72 | 15.88 |
| O | 1 | 1.616 | 51.804 | 63.638 | 92.289 | 404 | 56.57 | 16.76 |
| O | 1 | 1.612 | 49.759 | 62.743 | 91.889 | 395 | 54.53 | 16.31 |
| O | 1 | 1.616 | 49.459 | 62.514 | 91.716 | 390 | 54.01 | 16.11 |
| O | 1 | 1.622 | 48.400 | 61.498 | 91.010 | 369 | 51.70 | 15.31 |
| O | 1 | 1.738 | 47.231 | 60.241 | 89.928 | 333 | 48.84 | 14.08 |
| O | 1 | 1.635 | 49.432 | 62.169 | 91.304 | 375 | 53.23 | 15.64 |
| O | 1 | 1.613 | 51.936 | 63.870 | 92.494 | 411 | 57.10 | 17.00 |
| O | 1 | 1.611 | 52.226 | 64.143 | 92.751 | 419 | 57.72 | 17.29 |
| O | 1 | 1.608 | 52.386 | 64.358 | 92.924 | 425 | 58.21 | 17.49 |
| O | 1 | 1.612 | 49.006 | 62.324 | 91.603 | 386 | 53.58 | 15.98 |
| O | 1 | 1.609 | 50.716 | 63.762 | 92.712 | 421 | 56.85 | 17.24 |
| O | 1 | 1.619 | 44.533 | 57.650 | 88.343 | 290 | 42.94 | 12.27 |
| O | 1 | 1.732 | 42.711 | 56.179 | 87.322 | 260 | 39.60 | 11.11 |
| O | 1 | 1.580 | 43.445 | 58.752 | 89.410 | 325 | 45.45 | 13.49 |
| O | 1 | 1.581 | 43.666 | 58.700 | 89.336 | 323 | 45.33 | 13.40 |
| Si | 1 | 1.584 | 56.200 | 66.624 | 93.949 | 785 | 37.03 | 10.90 |
| Si | 1 | 1.608 | 56.426 | 66.561 | 93.866 | 780 | 36.95 | 10.85 |
| Si | 1 | 1.606 | 56.602 | 66.676 | 93.941 | 784 | 37.10 | 10.90 |
| Si | 1 | 1.606 | 56.983 | 66.987 | 94.161 | 795 | 37.52 | 11.04 |
| Si | 1 | 1.605 | 57.457 | 67.399 | 94.441 | 810 | 38.06 | 11.23 |
| Si | 1 | 1.602 | 56.862 | 66.995 | 94.164 | 795 | 37.53 | 11.04 |
| Si | 1 | 1.599 | 56.773 | 66.899 | 94.100 | 792 | 37.40 | 11.00 |
| Si | 1 | 1.581 | 56.092 | 66.509 | 93.878 | 781 | 36.88 | 10.85 |
| Si | 1 | 1.580 | 55.955 | 66.422 | 93.819 | 778 | 36.77 | 10.81 |
| Si | 1 | 1.612 | 55.957 | 66.104 | 93.553 | 764 | 36.34 | 10.64 |
| Si | 1 | 1.608 | 56.939 | 66.993 | 94.172 | 796 | 37.53 | 11.05 |
| Si | 1 | 1.609 | 56.903 | 66.959 | 94.147 | 795 | 37.48 | 11.03 |
| Ge | 1 | 1.697 | 28.773 | 48.678 | 83.048 | 660 | 5.20 | 1.44 |
| Ge | 1 | 1.723 | 29.127 | 48.641 | 83.010 | 655 | 5.18 | 1.43 |
| Ge | 1 | 1.717 | 29.200 | 48.826 | 83.127 | 670 | 5.28 | 1.46 |
| Ge | 1 | 1.718 | 29.050 | 48.729 | 83.066 | 662 | 5.23 | 1.45 |
| Sn | 1 | 2.024 | 11.886 | 40.628 | 78.518 | 184 | 0.60 | 0.16 |
| Sn | 1 | 2.016 | 11.893 | 40.642 | 78.525 | 185 | 0.60 | 0.16 |
| Sn | 1 | 2.025 | 11.922 | 40.636 | 78.522 | 185 | 0.60 | 0.16 |
| Sn | 1 | 2.036 | 11.841 | 40.583 | 78.492 | 179 | 0.58 | 0.15 |

### Ordering F1-1

The phonons are the learned potential's, from a supercell of 2968 atoms and a mesh of 12×8×4 wave vectors. Distances are those of its static structure, with no thermal expansion.

#### Near contacts

Each row is a set of contacts that symmetry makes equal, in the first shell of its two elements. Two elements are listed if their shortest distance is within 1.25 times the larger of their nearest-neighbour distances. A shell ends at the widest gap in their distances that begins within 1.35 times the shortest. σ² is in Å². The last column is the share of the two atoms' separate motion at 300 K that their moving together removes.

| Pair | Length (Å) | In the primitive cell | σ² at 20 K | σ² at 100 K | σ² at 200 K | σ² at 300 K | σ² at 450 K | σ² at 600 K | Correlation |
| --- | --- | --- | --- | --- | --- | --- | --- | --- | --- |
| Si–O | 1.579 | 2 | 0.0016 | 0.0016 | 0.0016 | 0.0016 | 0.0018 | 0.0019 | 91% |
| Si–O | 1.584 | 2 | 0.0016 | 0.0016 | 0.0016 | 0.0017 | 0.0018 | 0.0020 | 90% |
| Si–O | 1.601 | 2 | 0.0016 | 0.0016 | 0.0016 | 0.0017 | 0.0019 | 0.0021 | 89% |
| Si–O | 1.605 | 2 | 0.0017 | 0.0017 | 0.0017 | 0.0017 | 0.0019 | 0.0021 | 88% |
| Si–O | 1.606 | 2 | 0.0016 | 0.0017 | 0.0017 | 0.0017 | 0.0019 | 0.0021 | 87% |
| Si–O | 1.607 | 2 | 0.0016 | 0.0017 | 0.0017 | 0.0017 | 0.0019 | 0.0022 | 90% |
| Si–O | 1.607 | 2 | 0.0017 | 0.0017 | 0.0017 | 0.0017 | 0.0019 | 0.0022 | 87% |
| Si–O | 1.608 | 2 | 0.0017 | 0.0017 | 0.0017 | 0.0018 | 0.0019 | 0.0022 | 88% |
| Si–O | 1.612 | 2 | 0.0017 | 0.0017 | 0.0017 | 0.0018 | 0.0020 | 0.0022 | 88% |
| Si–O | 1.613 | 2 | 0.0017 | 0.0017 | 0.0017 | 0.0018 | 0.0020 | 0.0022 | 87% |
| Si–O | 1.613 | 2 | 0.0017 | 0.0017 | 0.0017 | 0.0018 | 0.0020 | 0.0022 | 88% |
| Si–O | 1.614 | 2 | 0.0017 | 0.0017 | 0.0017 | 0.0018 | 0.0020 | 0.0023 | 88% |
| Si–O | 1.615 | 2 | 0.0017 | 0.0017 | 0.0018 | 0.0018 | 0.0020 | 0.0023 | 88% |
| Si–O | 1.616 | 2 | 0.0017 | 0.0017 | 0.0018 | 0.0018 | 0.0020 | 0.0023 | 90% |
| Si–O | 1.618 | 2 | 0.0017 | 0.0017 | 0.0018 | 0.0018 | 0.0020 | 0.0023 | 89% |
| Si–O | 1.618 | 2 | 0.0017 | 0.0017 | 0.0018 | 0.0018 | 0.0020 | 0.0023 | 90% |
| Si–O | 1.619 | 2 | 0.0017 | 0.0017 | 0.0018 | 0.0018 | 0.0020 | 0.0023 | 87% |
| Si–O | 1.620 | 2 | 0.0018 | 0.0018 | 0.0018 | 0.0019 | 0.0020 | 0.0023 | 89% |
| Si–O | 1.621 | 2 | 0.0017 | 0.0017 | 0.0018 | 0.0018 | 0.0020 | 0.0023 | 89% |
| Si–O | 1.624 | 2 | 0.0017 | 0.0017 | 0.0018 | 0.0018 | 0.0020 | 0.0023 | 86% |
| Si–O | 1.627 | 2 | 0.0018 | 0.0018 | 0.0018 | 0.0019 | 0.0021 | 0.0023 | 90% |
| Si–O | 1.631 | 2 | 0.0018 | 0.0018 | 0.0018 | 0.0019 | 0.0021 | 0.0024 | 88% |
| Si–O | 1.633 | 2 | 0.0018 | 0.0018 | 0.0018 | 0.0019 | 0.0021 | 0.0024 | 90% |
| Si–O | 1.638 | 2 | 0.0018 | 0.0018 | 0.0019 | 0.0020 | 0.0022 | 0.0025 | 88% |
| Ge–O | 1.720 | 2 | 0.0015 | 0.0016 | 0.0016 | 0.0017 | 0.0019 | 0.0023 | 90% |
| Ge–O | 1.721 | 2 | 0.0016 | 0.0016 | 0.0016 | 0.0017 | 0.0019 | 0.0023 | 89% |
| Ge–O | 1.726 | 2 | 0.0016 | 0.0016 | 0.0016 | 0.0017 | 0.0020 | 0.0023 | 89% |
| Ge–O | 1.734 | 2 | 0.0016 | 0.0017 | 0.0017 | 0.0018 | 0.0020 | 0.0024 | 89% |
| Ge–O | 1.739 | 2 | 0.0017 | 0.0017 | 0.0017 | 0.0018 | 0.0021 | 0.0025 | 91% |
| Ge–O | 1.740 | 2 | 0.0017 | 0.0017 | 0.0017 | 0.0018 | 0.0021 | 0.0025 | 90% |
| Ge–O | 1.742 | 2 | 0.0017 | 0.0017 | 0.0017 | 0.0018 | 0.0021 | 0.0025 | 90% |
| Ge–O | 1.743 | 2 | 0.0017 | 0.0017 | 0.0017 | 0.0019 | 0.0022 | 0.0025 | 90% |
| Sn–O | 2.017 | 2 | 0.0020 | 0.0020 | 0.0022 | 0.0026 | 0.0033 | 0.0041 | 86% |
| Sn–O | 2.026 | 2 | 0.0020 | 0.0021 | 0.0023 | 0.0027 | 0.0034 | 0.0042 | 86% |
| Sn–O | 2.168 | 2 | 0.0027 | 0.0030 | 0.0037 | 0.0046 | 0.0062 | 0.0080 | 77% |
| Sn–O | 2.188 | 2 | 0.0029 | 0.0032 | 0.0041 | 0.0052 | 0.0071 | 0.0091 | 77% |
| Sn–O | 2.207 | 2 | 0.0031 | 0.0034 | 0.0043 | 0.0054 | 0.0075 | 0.0096 | 83% |
| Sn–O | 2.214 | 2 | 0.0032 | 0.0035 | 0.0046 | 0.0060 | 0.0083 | 0.0107 | 81% |

Where a shell is narrow, a measurement sees its thermal σ² and the static variance of its lengths added together. By kind, and split at any gap of over 0.2 Å, these are:

| Pair | Contacts in the primitive cell | Mean length (Å) | Static variance (Å²) | Thermal σ² at 20 K (Å²) | At 300 K | Range of lengths (Å) | Range of σ² at 300 K |
| --- | --- | --- | --- | --- | --- | --- | --- |
| Si–O | 48 | 1.614 | 0.0002 | 0.0017 | 0.0018 | 1.579 to 1.638 | 0.0016 to 0.0020 |
| Ge–O | 16 | 1.733 | 0.0001 | 0.0016 | 0.0018 | 1.720 to 1.743 | 0.0017 to 0.0019 |
| Sn–O | 12 | 2.137 | 0.0069 | 0.0027 | 0.0044 | 2.017 to 2.214 | 0.0026 to 0.0060 |

#### Pair distribution

Every pair within 13.5 Å adds a Gaussian of variance σ² at its distance. With ρᵢⱼ(r) the pairs of two elements per Å and per atom, each counted from both of its atoms, ρ the atoms per Å³ and w an element's weight, G(r) = Σ wᵢ·wⱼ·ρᵢⱼ(r)/(⟨w⟩²·r) − 4πr·ρ. Here ρ = 1/14.465. For X-rays w is taken as the atomic number, and for neutrons it is the natural element's scattering length in pymatgen's table. At 300 K, in 1/Å²:

| r (Å) | X-rays | neutrons |
| --- | --- | --- |
| 1.20 | −1.04 | −1.04 |
| 1.30 | −1.13 | −1.13 |
| 1.40 | −1.22 | −1.22 |
| 1.50 | −1.08 | −1.01 |
| 1.60 | 3.89 | 5.58 |
| 1.70 | 2.35 | 3.02 |
| 1.80 | −0.41 | −0.25 |
| 1.90 | −1.57 | −1.61 |
| 2.00 | −0.65 | −1.14 |
| 2.10 | −0.81 | −1.26 |
| 2.20 | −0.50 | −1.13 |
| 2.30 | −1.51 | −1.73 |
| 2.40 | −2.04 | −2.01 |
| 2.50 | −1.78 | −0.90 |
| 2.60 | −0.65 | 2.94 |
| 2.70 | −1.01 | 1.98 |
| 2.80 | −1.80 | −0.44 |
| 2.90 | −1.71 | −0.88 |
| 3.00 | −0.64 | −0.90 |
| 3.10 | 0.42 | −0.78 |
| 3.20 | −0.67 | −1.31 |
| 3.30 | −0.71 | −1.14 |
| 3.40 | 1.48 | −0.17 |
| 3.50 | 2.55 | 0.43 |
| 3.60 | 1.06 | 0.55 |
| 3.70 | 0.06 | 0.64 |
| 3.80 | 0.04 | 0.58 |
| 3.90 | 0.13 | 0.19 |
| 4.00 | 0.48 | −0.15 |
| 4.10 | 1.19 | 0.02 |
| 4.20 | 1.78 | 0.55 |
| 4.30 | 1.14 | 0.05 |
| 4.40 | 0.19 | −0.41 |
| 4.50 | −0.24 | −0.48 |
| 4.60 | 0.11 | −0.40 |
| 4.70 | 0.67 | −0.10 |
| 4.80 | 1.00 | 0.40 |
| 4.90 | 1.66 | 1.38 |
| 5.00 | 1.78 | 2.13 |
| 5.10 | 0.75 | 1.84 |
| 5.20 | −0.14 | 1.09 |
| 5.30 | −0.67 | 0.35 |
| 5.40 | −0.95 | −0.16 |
| 5.50 | −0.90 | −0.35 |
| 5.60 | −0.93 | −0.51 |
| 5.70 | −1.09 | −0.67 |
| 5.80 | −1.08 | −0.65 |
| 5.90 | −0.75 | −0.43 |
| 6.00 | −0.62 | −0.42 |
| 6.10 | −0.74 | −0.58 |
| 6.20 | −0.60 | −0.53 |
| 6.30 | −0.63 | −0.35 |
| 6.40 | −0.70 | −0.32 |
| 6.50 | −0.51 | −0.38 |
| 6.60 | −0.34 | −0.28 |
| 6.70 | −0.42 | −0.10 |
| 6.80 | −0.60 | −0.06 |
| 6.90 | −0.52 | −0.10 |
| 7.00 | 0.04 | −0.16 |
| 7.10 | 0.59 | −0.30 |
| 7.20 | 0.70 | −0.39 |
| 7.30 | 0.70 | −0.16 |
| 7.40 | 0.84 | 0.41 |
| 7.50 | 0.93 | 0.94 |
| 7.60 | 0.75 | 1.03 |
| 7.70 | 0.29 | 0.71 |
| 7.80 | −0.28 | 0.18 |
| 7.90 | −0.77 | −0.36 |
| 8.00 | −0.85 | −0.64 |

#### Kinetic energies and isotopes

An atom's kinetic energy K is half of its share of every mode's energy, and its mean force constant is its mass times its mean square angular frequency. K exceeds the classical 3kT/2 by an amount that, when hot, goes as the force constant over the mass, so among one element's sites the stiffest draws the heavy isotopes most. Modes too soft to count elsewhere are given their classical energy here. For a nominal isotope one unit heavier than the element's mean mass m, whether or not it has one, ln β = (K/kT − 3/2)/(m + 1), to first order in the mass. For the first site below at 300 K that is (63.135/25.852 − 1.5)/(16.00 + 1) = 55.43×10⁻³. Between two phases at equilibrium the difference of their 1000 ln β is the vibrational part of the fractionation, per thousand. In the heaviest elements the nucleus's size matters more.

| Element | Atoms | Nearest neighbour (Å) | K at 20 K (meV) | K at 300 K | K at 600 K | Force constant (N/m) | 1000 ln β at 300 K | At 600 K |
| --- | --- | --- | --- | --- | --- | --- | --- | --- |
| O | 2 | 1.614 | 49.876 | 63.135 | 92.297 | 409 | 55.43 | 16.77 |
| O | 2 | 1.618 | 50.442 | 63.523 | 92.422 | 411 | 56.31 | 16.91 |
| O | 2 | 1.605 | 51.392 | 64.058 | 92.748 | 420 | 57.53 | 17.29 |
| O | 2 | 1.612 | 51.781 | 63.888 | 92.546 | 413 | 57.14 | 17.06 |
| O | 2 | 1.601 | 51.051 | 64.302 | 93.170 | 437 | 58.08 | 17.76 |
| O | 2 | 1.613 | 52.070 | 64.007 | 92.659 | 417 | 57.41 | 17.18 |
| O | 2 | 1.606 | 50.691 | 63.983 | 92.947 | 430 | 57.35 | 17.51 |
| O | 2 | 1.620 | 44.500 | 57.592 | 88.298 | 289 | 42.81 | 12.22 |
| O | 2 | 1.584 | 43.794 | 58.651 | 89.274 | 320 | 45.22 | 13.33 |
| O | 2 | 1.740 | 46.789 | 59.953 | 89.828 | 332 | 48.18 | 13.96 |
| O | 2 | 1.739 | 47.138 | 60.115 | 89.839 | 331 | 48.55 | 13.97 |
| O | 2 | 1.633 | 49.590 | 62.292 | 91.400 | 378 | 53.51 | 15.75 |
| O | 2 | 1.615 | 51.834 | 63.680 | 92.327 | 405 | 56.67 | 16.81 |
| O | 2 | 1.616 | 49.892 | 62.627 | 91.740 | 389 | 54.27 | 16.14 |
| O | 2 | 1.608 | 52.398 | 64.348 | 92.906 | 424 | 58.18 | 17.46 |
| O | 2 | 1.613 | 49.000 | 62.232 | 91.522 | 384 | 53.37 | 15.89 |
| O | 2 | 1.734 | 42.643 | 56.117 | 87.283 | 259 | 39.46 | 11.07 |
| O | 2 | 1.579 | 43.502 | 58.767 | 89.417 | 325 | 45.48 | 13.49 |
| Si | 2 | 1.584 | 56.230 | 66.649 | 93.968 | 786 | 37.07 | 10.91 |
| Si | 2 | 1.607 | 56.504 | 66.593 | 93.884 | 781 | 36.99 | 10.86 |
| Si | 2 | 1.606 | 57.369 | 67.334 | 94.398 | 808 | 37.98 | 11.20 |
| Si | 2 | 1.601 | 56.909 | 67.031 | 94.190 | 797 | 37.57 | 11.06 |
| Si | 2 | 1.579 | 56.026 | 66.476 | 93.857 | 780 | 36.84 | 10.84 |
| Si | 2 | 1.608 | 56.793 | 66.882 | 94.097 | 792 | 37.38 | 11.00 |
| Ge | 2 | 1.726 | 29.024 | 48.568 | 82.965 | 649 | 5.14 | 1.42 |
| Ge | 2 | 1.720 | 29.012 | 48.700 | 83.050 | 660 | 5.21 | 1.44 |
| Sn | 2 | 2.017 | 11.898 | 40.641 | 78.525 | 185 | 0.60 | 0.16 |
| Sn | 2 | 2.026 | 11.922 | 40.633 | 78.520 | 184 | 0.60 | 0.16 |

### Ordering F1-127

The phonons are the learned potential's, from a supercell of 2968 atoms and a mesh of 12×8×4 wave vectors. Distances are those of its static structure, with no thermal expansion.

#### Near contacts

Each row is a set of contacts that symmetry makes equal, in the first shell of its two elements. Two elements are listed if their shortest distance is within 1.25 times the larger of their nearest-neighbour distances. A shell ends at the widest gap in their distances that begins within 1.35 times the shortest. σ² is in Å². The last column is the share of the two atoms' separate motion at 300 K that their moving together removes.

| Pair | Length (Å) | In the primitive cell | σ² at 20 K | σ² at 100 K | σ² at 200 K | σ² at 300 K | σ² at 450 K | σ² at 600 K | Correlation |
| --- | --- | --- | --- | --- | --- | --- | --- | --- | --- |
| Si–O | 1.582 | 1 | 0.0016 | 0.0016 | 0.0016 | 0.0017 | 0.0018 | 0.0020 | 91% |
| Si–O | 1.583 | 1 | 0.0016 | 0.0016 | 0.0016 | 0.0017 | 0.0018 | 0.0020 | 90% |
| Si–O | 1.583 | 1 | 0.0016 | 0.0016 | 0.0016 | 0.0017 | 0.0018 | 0.0020 | 91% |
| Si–O | 1.604 | 1 | 0.0016 | 0.0016 | 0.0017 | 0.0017 | 0.0019 | 0.0021 | 90% |
| Si–O | 1.606 | 1 | 0.0016 | 0.0017 | 0.0017 | 0.0017 | 0.0019 | 0.0021 | 90% |
| Si–O | 1.606 | 1 | 0.0016 | 0.0016 | 0.0017 | 0.0017 | 0.0019 | 0.0021 | 87% |
| Si–O | 1.607 | 1 | 0.0017 | 0.0017 | 0.0017 | 0.0018 | 0.0019 | 0.0022 | 88% |
| Si–O | 1.608 | 1 | 0.0017 | 0.0017 | 0.0017 | 0.0018 | 0.0019 | 0.0022 | 90% |
| Si–O | 1.608 | 1 | 0.0017 | 0.0017 | 0.0017 | 0.0018 | 0.0019 | 0.0022 | 87% |
| Si–O | 1.608 | 1 | 0.0017 | 0.0017 | 0.0017 | 0.0018 | 0.0019 | 0.0022 | 87% |
| Si–O | 1.609 | 1 | 0.0017 | 0.0017 | 0.0017 | 0.0018 | 0.0019 | 0.0022 | 87% |
| Si–O | 1.609 | 1 | 0.0017 | 0.0017 | 0.0017 | 0.0018 | 0.0019 | 0.0022 | 87% |
| Si–O | 1.609 | 1 | 0.0017 | 0.0017 | 0.0017 | 0.0018 | 0.0019 | 0.0022 | 87% |
| Si–O | 1.610 | 1 | 0.0017 | 0.0017 | 0.0017 | 0.0018 | 0.0019 | 0.0022 | 87% |
| Si–O | 1.610 | 1 | 0.0017 | 0.0017 | 0.0017 | 0.0018 | 0.0020 | 0.0022 | 88% |
| Si–O | 1.610 | 1 | 0.0017 | 0.0017 | 0.0017 | 0.0018 | 0.0020 | 0.0022 | 88% |
| Si–O | 1.611 | 1 | 0.0017 | 0.0017 | 0.0017 | 0.0018 | 0.0020 | 0.0022 | 90% |
| Si–O | 1.611 | 1 | 0.0017 | 0.0017 | 0.0017 | 0.0018 | 0.0020 | 0.0022 | 87% |
| Si–O | 1.612 | 1 | 0.0017 | 0.0017 | 0.0017 | 0.0018 | 0.0020 | 0.0022 | 90% |
| Si–O | 1.612 | 1 | 0.0017 | 0.0017 | 0.0017 | 0.0018 | 0.0020 | 0.0022 | 90% |
| Si–O | 1.612 | 1 | 0.0017 | 0.0017 | 0.0017 | 0.0018 | 0.0020 | 0.0022 | 88% |
| Si–O | 1.612 | 1 | 0.0017 | 0.0017 | 0.0017 | 0.0018 | 0.0020 | 0.0022 | 87% |
| Si–O | 1.614 | 1 | 0.0017 | 0.0017 | 0.0017 | 0.0018 | 0.0020 | 0.0022 | 88% |
| Si–O | 1.615 | 1 | 0.0017 | 0.0017 | 0.0018 | 0.0018 | 0.0020 | 0.0023 | 88% |
| Si–O | 1.615 | 1 | 0.0017 | 0.0017 | 0.0018 | 0.0018 | 0.0020 | 0.0023 | 88% |
| Si–O | 1.616 | 1 | 0.0017 | 0.0017 | 0.0018 | 0.0018 | 0.0020 | 0.0023 | 88% |
| Si–O | 1.619 | 1 | 0.0018 | 0.0018 | 0.0018 | 0.0018 | 0.0020 | 0.0023 | 88% |
| Si–O | 1.619 | 1 | 0.0017 | 0.0017 | 0.0018 | 0.0018 | 0.0020 | 0.0023 | 90% |
| Si–O | 1.619 | 1 | 0.0017 | 0.0017 | 0.0018 | 0.0018 | 0.0020 | 0.0023 | 88% |
| Si–O | 1.619 | 1 | 0.0018 | 0.0018 | 0.0018 | 0.0019 | 0.0020 | 0.0023 | 89% |
| Si–O | 1.619 | 1 | 0.0018 | 0.0018 | 0.0018 | 0.0018 | 0.0020 | 0.0023 | 89% |
| Si–O | 1.620 | 1 | 0.0017 | 0.0018 | 0.0018 | 0.0019 | 0.0021 | 0.0023 | 88% |
| Si–O | 1.620 | 1 | 0.0017 | 0.0017 | 0.0018 | 0.0018 | 0.0020 | 0.0023 | 86% |
| Si–O | 1.620 | 1 | 0.0018 | 0.0018 | 0.0018 | 0.0019 | 0.0020 | 0.0023 | 89% |
| Si–O | 1.620 | 1 | 0.0017 | 0.0018 | 0.0018 | 0.0019 | 0.0021 | 0.0023 | 88% |
| Si–O | 1.621 | 1 | 0.0017 | 0.0017 | 0.0018 | 0.0018 | 0.0020 | 0.0023 | 89% |
| Si–O | 1.621 | 1 | 0.0017 | 0.0017 | 0.0018 | 0.0018 | 0.0020 | 0.0023 | 86% |
| Si–O | 1.624 | 1 | 0.0018 | 0.0018 | 0.0018 | 0.0019 | 0.0021 | 0.0023 | 91% |
| Si–O | 1.624 | 1 | 0.0018 | 0.0018 | 0.0018 | 0.0019 | 0.0021 | 0.0023 | 90% |
| Si–O | 1.624 | 1 | 0.0018 | 0.0018 | 0.0018 | 0.0019 | 0.0021 | 0.0023 | 90% |
| Si–O | 1.624 | 1 | 0.0017 | 0.0018 | 0.0018 | 0.0018 | 0.0020 | 0.0023 | 86% |
| Si–O | 1.625 | 1 | 0.0018 | 0.0018 | 0.0018 | 0.0019 | 0.0021 | 0.0024 | 90% |
| Si–O | 1.629 | 1 | 0.0018 | 0.0018 | 0.0018 | 0.0019 | 0.0021 | 0.0024 | 90% |
| Si–O | 1.629 | 1 | 0.0018 | 0.0018 | 0.0018 | 0.0019 | 0.0021 | 0.0024 | 90% |
| Si–O | 1.630 | 1 | 0.0018 | 0.0018 | 0.0018 | 0.0019 | 0.0021 | 0.0024 | 90% |
| Si–O | 1.631 | 1 | 0.0018 | 0.0018 | 0.0018 | 0.0019 | 0.0021 | 0.0024 | 88% |
| Si–O | 1.635 | 1 | 0.0018 | 0.0018 | 0.0019 | 0.0019 | 0.0022 | 0.0025 | 88% |
| Si–O | 1.635 | 1 | 0.0018 | 0.0018 | 0.0019 | 0.0019 | 0.0021 | 0.0024 | 88% |
| Ge–O | 1.695 | 1 | 0.0015 | 0.0015 | 0.0015 | 0.0016 | 0.0018 | 0.0021 | 91% |
| Ge–O | 1.712 | 1 | 0.0015 | 0.0015 | 0.0015 | 0.0016 | 0.0019 | 0.0022 | 90% |
| Ge–O | 1.715 | 1 | 0.0015 | 0.0015 | 0.0016 | 0.0017 | 0.0019 | 0.0022 | 91% |
| Ge–O | 1.717 | 1 | 0.0015 | 0.0015 | 0.0016 | 0.0017 | 0.0019 | 0.0022 | 89% |
| Ge–O | 1.718 | 1 | 0.0015 | 0.0016 | 0.0016 | 0.0017 | 0.0019 | 0.0022 | 89% |
| Ge–O | 1.723 | 1 | 0.0016 | 0.0016 | 0.0016 | 0.0017 | 0.0020 | 0.0023 | 89% |
| Ge–O | 1.732 | 1 | 0.0016 | 0.0016 | 0.0017 | 0.0018 | 0.0021 | 0.0024 | 90% |
| Ge–O | 1.732 | 1 | 0.0016 | 0.0016 | 0.0017 | 0.0018 | 0.0020 | 0.0024 | 92% |
| Ge–O | 1.732 | 1 | 0.0016 | 0.0016 | 0.0017 | 0.0018 | 0.0020 | 0.0024 | 90% |
| Ge–O | 1.734 | 1 | 0.0016 | 0.0016 | 0.0017 | 0.0018 | 0.0021 | 0.0024 | 90% |
| Ge–O | 1.734 | 1 | 0.0016 | 0.0016 | 0.0017 | 0.0018 | 0.0021 | 0.0024 | 90% |
| Ge–O | 1.736 | 1 | 0.0016 | 0.0016 | 0.0017 | 0.0018 | 0.0021 | 0.0024 | 88% |
| Ge–O | 1.739 | 1 | 0.0016 | 0.0016 | 0.0017 | 0.0018 | 0.0021 | 0.0025 | 90% |
| Ge–O | 1.739 | 1 | 0.0016 | 0.0016 | 0.0017 | 0.0018 | 0.0021 | 0.0025 | 90% |
| Ge–O | 1.749 | 1 | 0.0017 | 0.0017 | 0.0017 | 0.0019 | 0.0022 | 0.0026 | 90% |
| Ge–O | 1.757 | 1 | 0.0017 | 0.0017 | 0.0018 | 0.0019 | 0.0023 | 0.0027 | 89% |
| Sn–O | 2.024 | 1 | 0.0020 | 0.0021 | 0.0023 | 0.0027 | 0.0034 | 0.0042 | 85% |
| Sn–O | 2.024 | 1 | 0.0020 | 0.0021 | 0.0023 | 0.0027 | 0.0034 | 0.0042 | 85% |
| Sn–O | 2.024 | 1 | 0.0020 | 0.0021 | 0.0023 | 0.0027 | 0.0034 | 0.0042 | 86% |
| Sn–O | 2.026 | 1 | 0.0021 | 0.0021 | 0.0023 | 0.0027 | 0.0035 | 0.0043 | 86% |
| Sn–O | 2.173 | 1 | 0.0028 | 0.0030 | 0.0037 | 0.0047 | 0.0064 | 0.0082 | 78% |
| Sn–O | 2.181 | 1 | 0.0029 | 0.0031 | 0.0039 | 0.0049 | 0.0067 | 0.0086 | 77% |
| Sn–O | 2.182 | 1 | 0.0028 | 0.0031 | 0.0039 | 0.0050 | 0.0068 | 0.0087 | 75% |
| Sn–O | 2.184 | 1 | 0.0029 | 0.0031 | 0.0040 | 0.0051 | 0.0069 | 0.0089 | 75% |
| Sn–O | 2.207 | 1 | 0.0031 | 0.0034 | 0.0043 | 0.0055 | 0.0076 | 0.0098 | 83% |
| Sn–O | 2.208 | 1 | 0.0031 | 0.0034 | 0.0045 | 0.0058 | 0.0080 | 0.0103 | 82% |
| Sn–O | 2.213 | 1 | 0.0032 | 0.0035 | 0.0045 | 0.0058 | 0.0080 | 0.0103 | 81% |
| Sn–O | 2.220 | 1 | 0.0033 | 0.0036 | 0.0047 | 0.0061 | 0.0085 | 0.0109 | 80% |

Where a shell is narrow, a measurement sees its thermal σ² and the static variance of its lengths added together. By kind, and split at any gap of over 0.2 Å, these are:

| Pair | Contacts in the primitive cell | Mean length (Å) | Static variance (Å²) | Thermal σ² at 20 K (Å²) | At 300 K | Range of lengths (Å) | Range of σ² at 300 K |
| --- | --- | --- | --- | --- | --- | --- | --- |
| Si–O | 48 | 1.615 | 0.0001 | 0.0017 | 0.0018 | 1.582 to 1.635 | 0.0017 to 0.0019 |
| Ge–O | 16 | 1.729 | 0.0002 | 0.0016 | 0.0018 | 1.695 to 1.757 | 0.0016 to 0.0019 |
| Sn–O | 12 | 2.139 | 0.0067 | 0.0027 | 0.0045 | 2.024 to 2.220 | 0.0027 to 0.0061 |

#### Pair distribution

Every pair within 13.5 Å adds a Gaussian of variance σ² at its distance. With ρᵢⱼ(r) the pairs of two elements per Å and per atom, each counted from both of its atoms, ρ the atoms per Å³ and w an element's weight, G(r) = Σ wᵢ·wⱼ·ρᵢⱼ(r)/(⟨w⟩²·r) − 4πr·ρ. Here ρ = 1/14.461. For X-rays w is taken as the atomic number, and for neutrons it is the natural element's scattering length in pymatgen's table. At 300 K, in 1/Å²:

| r (Å) | X-rays | neutrons |
| --- | --- | --- |
| 1.20 | −1.04 | −1.04 |
| 1.30 | −1.13 | −1.13 |
| 1.40 | −1.22 | −1.22 |
| 1.50 | −1.11 | −1.04 |
| 1.60 | 3.92 | 5.61 |
| 1.70 | 2.54 | 3.24 |
| 1.80 | −0.53 | −0.38 |
| 1.90 | −1.58 | −1.61 |
| 2.00 | −0.69 | −1.16 |
| 2.10 | −0.79 | −1.25 |
| 2.20 | −0.50 | −1.13 |
| 2.30 | −1.49 | −1.72 |
| 2.40 | −2.03 | −2.01 |
| 2.50 | −1.77 | −0.86 |
| 2.60 | −0.71 | 2.73 |
| 2.70 | −0.99 | 2.02 |
| 2.80 | −1.73 | −0.21 |
| 2.90 | −1.72 | −0.96 |
| 3.00 | −0.40 | −0.88 |
| 3.10 | 0.10 | −0.90 |
| 3.20 | −1.21 | −1.50 |
| 3.30 | −0.86 | −1.22 |
| 3.40 | 1.43 | −0.19 |
| 3.50 | 2.66 | 0.52 |
| 3.60 | 0.84 | 0.60 |
| 3.70 | −0.03 | 0.74 |
| 3.80 | 0.10 | 0.67 |
| 3.90 | 0.27 | 0.17 |
| 4.00 | 0.68 | −0.29 |
| 4.10 | 1.10 | −0.36 |
| 4.20 | 1.33 | 0.19 |
| 4.30 | 1.14 | 0.33 |
| 4.40 | 0.56 | −0.31 |
| 4.50 | 0.34 | −0.52 |
| 4.60 | 0.40 | −0.31 |
| 4.70 | 0.44 | −0.01 |
| 4.80 | 0.81 | 0.50 |
| 4.90 | 1.78 | 1.51 |
| 5.00 | 1.81 | 2.21 |
| 5.10 | 0.73 | 1.95 |
| 5.20 | −0.15 | 1.12 |
| 5.30 | −0.94 | 0.10 |
| 5.40 | −1.41 | −0.60 |
| 5.50 | −1.23 | −0.73 |
| 5.60 | −0.85 | −0.50 |
| 5.70 | −0.53 | −0.23 |
| 5.80 | −0.46 | −0.19 |
| 5.90 | −0.70 | −0.35 |
| 6.00 | −0.93 | −0.49 |
| 6.10 | −0.93 | −0.53 |
| 6.20 | −0.68 | −0.44 |
| 6.30 | −0.65 | −0.35 |
| 6.40 | −0.63 | −0.36 |
| 6.50 | −0.55 | −0.38 |
| 6.60 | −0.44 | −0.30 |
| 6.70 | −0.54 | −0.27 |
| 6.80 | −0.95 | −0.44 |
| 6.90 | −0.93 | −0.55 |
| 7.00 | −0.16 | −0.36 |
| 7.10 | 0.77 | −0.07 |
| 7.20 | 1.12 | 0.08 |
| 7.30 | 0.83 | 0.13 |
| 7.40 | 0.68 | 0.34 |
| 7.50 | 1.04 | 0.81 |
| 7.60 | 1.00 | 0.97 |
| 7.70 | 0.19 | 0.58 |
| 7.80 | −0.63 | 0.03 |
| 7.90 | −0.94 | −0.38 |
| 8.00 | −0.91 | −0.65 |

#### Kinetic energies and isotopes

An atom's kinetic energy K is half of its share of every mode's energy, and its mean force constant is its mass times its mean square angular frequency. K exceeds the classical 3kT/2 by an amount that, when hot, goes as the force constant over the mass, so among one element's sites the stiffest draws the heavy isotopes most. Modes too soft to count elsewhere are given their classical energy here. For a nominal isotope one unit heavier than the element's mean mass m, whether or not it has one, ln β = (K/kT − 3/2)/(m + 1), to first order in the mass. For the first site below at 300 K that is (61.696/25.852 − 1.5)/(16.00 + 1) = 52.15×10⁻³. Between two phases at equilibrium the difference of their 1000 ln β is the vibrational part of the fractionation, per thousand. In the heaviest elements the nucleus's size matters more.

| Element | Atoms | Nearest neighbour (Å) | K at 20 K (meV) | K at 300 K | K at 600 K | Force constant (N/m) | 1000 ln β at 300 K | At 600 K |
| --- | --- | --- | --- | --- | --- | --- | --- | --- |
| O | 1 | 1.625 | 48.561 | 61.696 | 91.127 | 372 | 52.15 | 15.44 |
| O | 1 | 1.624 | 49.056 | 61.947 | 91.171 | 371 | 52.72 | 15.49 |
| O | 1 | 1.629 | 49.624 | 62.554 | 91.626 | 385 | 54.10 | 16.01 |
| O | 1 | 1.619 | 50.088 | 61.998 | 91.091 | 367 | 52.84 | 15.40 |
| O | 1 | 1.612 | 49.738 | 62.822 | 91.944 | 397 | 54.71 | 16.37 |
| O | 1 | 1.606 | 50.986 | 63.965 | 92.858 | 426 | 57.31 | 17.41 |
| O | 1 | 1.620 | 48.361 | 61.539 | 91.055 | 370 | 51.79 | 15.36 |
| O | 1 | 1.624 | 48.888 | 61.926 | 91.188 | 372 | 52.67 | 15.51 |
| O | 1 | 1.612 | 49.289 | 62.015 | 91.240 | 374 | 52.88 | 15.57 |
| O | 1 | 1.615 | 51.961 | 63.804 | 92.426 | 408 | 56.95 | 16.92 |
| O | 1 | 1.610 | 52.119 | 64.167 | 92.804 | 421 | 57.77 | 17.35 |
| O | 1 | 1.615 | 50.641 | 62.664 | 91.624 | 384 | 54.35 | 16.01 |
| O | 1 | 1.610 | 49.166 | 62.446 | 91.678 | 388 | 53.86 | 16.07 |
| O | 1 | 1.609 | 50.990 | 63.949 | 92.840 | 425 | 57.28 | 17.39 |
| O | 1 | 1.620 | 44.464 | 57.617 | 88.322 | 289 | 42.87 | 12.25 |
| O | 1 | 1.732 | 42.680 | 56.132 | 87.291 | 259 | 39.49 | 11.08 |
| O | 1 | 1.695 | 41.126 | 56.684 | 87.903 | 279 | 40.74 | 11.77 |
| O | 1 | 1.582 | 43.717 | 58.698 | 89.325 | 322 | 45.33 | 13.39 |
| O | 1 | 1.614 | 49.913 | 63.175 | 92.327 | 410 | 55.52 | 16.81 |
| O | 1 | 1.624 | 49.118 | 61.992 | 91.196 | 372 | 52.82 | 15.52 |
| O | 1 | 1.630 | 49.543 | 62.487 | 91.571 | 383 | 53.95 | 15.95 |
| O | 1 | 1.610 | 51.688 | 63.910 | 92.583 | 414 | 57.19 | 17.10 |
| O | 1 | 1.611 | 49.566 | 62.897 | 92.041 | 400 | 54.88 | 16.48 |
| O | 1 | 1.604 | 50.836 | 64.046 | 92.983 | 431 | 57.50 | 17.55 |
| O | 1 | 1.620 | 48.426 | 61.562 | 91.066 | 370 | 51.85 | 15.37 |
| O | 1 | 1.619 | 50.495 | 63.481 | 92.375 | 409 | 56.21 | 16.86 |
| O | 1 | 1.607 | 51.207 | 63.839 | 92.599 | 416 | 57.03 | 17.12 |
| O | 1 | 1.616 | 51.995 | 63.797 | 92.412 | 408 | 56.93 | 16.90 |
| O | 1 | 1.611 | 51.941 | 64.014 | 92.699 | 418 | 57.42 | 17.23 |
| O | 1 | 1.612 | 52.248 | 64.085 | 92.691 | 417 | 57.59 | 17.22 |
| O | 1 | 1.606 | 50.375 | 63.826 | 92.858 | 427 | 57.00 | 17.41 |
| O | 1 | 1.608 | 51.093 | 64.044 | 92.908 | 427 | 57.49 | 17.47 |
| O | 1 | 1.619 | 44.382 | 57.563 | 88.294 | 289 | 42.75 | 12.22 |
| O | 1 | 1.619 | 44.742 | 57.769 | 88.407 | 292 | 43.22 | 12.35 |
| O | 1 | 1.583 | 43.843 | 58.722 | 89.333 | 322 | 45.38 | 13.40 |
| O | 1 | 1.583 | 43.720 | 58.643 | 89.275 | 321 | 45.20 | 13.33 |
| Si | 1 | 1.582 | 56.162 | 66.578 | 93.923 | 784 | 36.97 | 10.88 |
| Si | 1 | 1.609 | 56.101 | 66.234 | 93.643 | 768 | 36.51 | 10.70 |
| Si | 1 | 1.610 | 56.730 | 66.791 | 94.032 | 789 | 37.26 | 10.96 |
| Si | 1 | 1.609 | 57.118 | 67.151 | 94.275 | 801 | 37.74 | 11.12 |
| Si | 1 | 1.606 | 56.190 | 66.384 | 93.751 | 774 | 36.72 | 10.77 |
| Si | 1 | 1.583 | 56.074 | 66.508 | 93.872 | 781 | 36.88 | 10.85 |
| Si | 1 | 1.583 | 56.161 | 66.582 | 93.923 | 784 | 36.98 | 10.88 |
| Si | 1 | 1.608 | 56.504 | 66.585 | 93.877 | 780 | 36.98 | 10.85 |
| Si | 1 | 1.608 | 56.184 | 66.307 | 93.696 | 771 | 36.61 | 10.73 |
| Si | 1 | 1.606 | 57.215 | 67.197 | 94.308 | 803 | 37.80 | 11.14 |
| Si | 1 | 1.608 | 57.182 | 67.186 | 94.296 | 802 | 37.78 | 11.13 |
| Si | 1 | 1.604 | 56.717 | 66.844 | 94.059 | 790 | 37.33 | 10.97 |
| Ge | 1 | 1.695 | 28.676 | 48.622 | 83.015 | 656 | 5.17 | 1.43 |
| Ge | 1 | 1.723 | 29.212 | 48.753 | 83.080 | 664 | 5.24 | 1.45 |
| Ge | 1 | 1.715 | 29.265 | 48.909 | 83.179 | 677 | 5.32 | 1.48 |
| Ge | 1 | 1.712 | 29.336 | 48.944 | 83.201 | 679 | 5.34 | 1.48 |
| Sn | 1 | 2.024 | 11.866 | 40.622 | 78.514 | 183 | 0.60 | 0.15 |
| Sn | 1 | 2.024 | 11.958 | 40.638 | 78.523 | 185 | 0.60 | 0.16 |
| Sn | 1 | 2.024 | 11.880 | 40.629 | 78.518 | 184 | 0.60 | 0.16 |
| Sn | 1 | 2.026 | 11.858 | 40.604 | 78.504 | 181 | 0.59 | 0.15 |

### Limits

The motion is harmonic, so the peaks are symmetric. These values have no error bar of their own. With the force constants interpolated between the supercell's own wave vectors, ordering F1-28 has imaginary modes down to 0.20i THz, which are left out of any sum that meets them. At q = (0, 0, 1/4) in the conventional cell's reciprocal axes, interpolation gives 0.20i THz, and a supercell that holds that wave vector gives 0.31 THz. So that mode is an artefact of the interpolation. With the force constants interpolated between the supercell's own wave vectors, ordering F1-1 has imaginary modes down to 0.23i THz, which are left out of any sum that meets them. At q = (0, 0, 1/3) in the conventional cell's reciprocal axes, interpolation gives 0.23i THz, and a supercell that holds that wave vector gives 0.40 THz. So that mode is an artefact of the interpolation. With the force constants interpolated between the supercell's own wave vectors, ordering F1-127 has imaginary modes down to 0.26i THz, which are left out of any sum that meets them. At q = (0, 0, 1/3) in the conventional cell's reciprocal axes, interpolation gives 0.26i THz, and a supercell that holds that wave vector gives 0.40 THz. So that mode is an artefact of the interpolation. No separate long-range electric term is added to the phonons, so the splitting of longitudinal from transverse optical modes is missing at Γ and rough near it.

## Optical properties of Si3SnGeO9 in polymorph F1

Values are weighted means over 3 orderings of this polymorph, ordering F1-28 (P1) (66%), ordering F1-1 (P-1) (17%) and ordering F1-127 (P1) (13%), which together stand for 95% of its weight at 300 K. Each one's share includes the orderings that it stands for, which have no DFT of their own.

### Ordering F1-28 (P1)

#### Set-up

The cell has 56 atoms, and these vectors in Å, which fix the axes x, y and z and all fractional coordinates: a₁ = (4.9751, -0.0128, -0.0237); a₂ = (-0.3901, 8.2200, -0.0142); a₃ = (-1.0105, -1.7981, 19.3652). The ground state is that of r²SCAN+rVV10 in VASP, at 600 eV on a 4×2×1 mesh, with 376 valence electrons.

```
       N       E                     dE             d eps       ncg     rms          rms(c)
DAV:   1    -0.603691136899E+03   -0.60369E+03   -0.11235E+01  5384   0.294E+01    0.599E+00
DAV:   2    -0.603856129723E+03   -0.16499E+00   -0.20592E+00  5760   0.933E+00    0.685E+00
DAV:   3    -0.603881592285E+03   -0.25463E-01   -0.20612E-01  5728   0.229E+00    0.763E+00
DAV:   4    -0.603887950545E+03   -0.63583E-02   -0.94882E-02  5680   0.302E+00    0.440E+00
DAV:   5    -0.603880192910E+03    0.77576E-02   -0.67834E-02  5664   0.164E+00    0.206E+00
DAV:   6    -0.603874522231E+03    0.56707E-02   -0.20918E-02  5744   0.101E+00    0.144E+00
DAV:   7    -0.603876326818E+03   -0.18046E-02   -0.22166E-03  5752   0.400E-01    0.125E+00
DAV:   8    -0.603873554481E+03    0.27723E-02   -0.15936E-02  5392   0.101E+00    0.230E-01
DAV:   9    -0.603873777100E+03   -0.22262E-03   -0.43010E-03  5712   0.337E-01    0.104E-01
DAV:  10    -0.603873780859E+03   -0.37598E-05   -0.39088E-04  5520   0.108E-01    0.955E-02
DAV:  11    -0.603873769470E+03    0.11389E-04   -0.18561E-04  4536   0.100E-01    0.138E-01
DAV:  12    -0.603873707893E+03    0.61577E-04   -0.23871E-04  4472   0.191E-01    0.285E-02
DAV:  13    -0.603873698030E+03    0.98631E-05   -0.32847E-05  2528   0.625E-02
   1 F= -.60387370E+03 E0= -.60387370E+03  d E =-.316531E-14
```

Its density was then held while many empty bands were found on other meshes. ε₂ is the sum of the squared dipoles of all the vertical transitions at each energy, broadened by Gaussians of 0.1 eV, since tetrahedra need too much memory in so large a cell. This treats electrons and holes as independent, so it has no excitons, no local fields and no transitions that need a phonon. These are the optical run's main settings.

```
ENCUT = 600
NBANDS = 414
ISMEAR = 0
SIGMA = 0.1
METAGGA = R2SCAN
LUSE_VDW = True
BPARAM = 11.95
CPARAM = 0.0093
ICHARG = 11
LOPTICS = True
OMEGAMAX = 120
NEDOS = 12001
CSHIFT = 1e-06
```

#### Convergence

On the 4×2×1 mesh VASP's real part begins with the static tensor:

```
  frequency dependent      REAL DIELECTRIC FUNCTION (independent particle, no local field effects) density-density
     E(ev)        X           Y           Z
    0.000000    2.817466    2.890231    2.862853
```

On the 5×3×2 mesh VASP's real part begins with the static tensor:

```
  frequency dependent      REAL DIELECTRIC FUNCTION (independent particle, no local field effects) density-density
     E(ev)        X           Y           Z
    0.000000    2.817621    2.888796    2.862781
```

| Mesh | Distinct points | Bands | Complete to (eV) | Least direct gap (eV) | ε₁(0) along x | Along y | Along z | Mean |
| --- | --- | --- | --- | --- | --- | --- | --- | --- |
| 4×2×1 | 6 | 416 | 24.3 | 3.566 | 2.817 | 2.890 | 2.863 | 2.857 |
| 5×3×2 | 16 | 416 | 24.14 | 3.566 | 2.817 | 2.889 | 2.863 | 2.856 |

A run is complete up to its top band's lowest level, measured from the valence top. VASP rounds the number of bands up to suit its processors, so two meshes can have unlike numbers. The finer mesh is the one used from here on. As a check, the static limit was also summed directly from the dipoles at the mesh's points, as ε = 1 + (8π e²/V) Σ w r²/ΔE, where r² is the squared dipole as a mean over x, y and z, with e² = 14.400 eV Å, V = 791.51 Å³ and w each point's weight with its spins. That gives 2.856, against 2.856 from VASP. Up to 22 eV, where both runs are complete, this sum is 2.761 on the coarser mesh and 2.760 on the finer. The table shows how this sum and the oscillator strengths build up with the transitions' energy.

| Up to (eV) | ε₁(0) so far | Electrons' worth of strength |
| --- | --- | --- |
| 4 | 1.003 | 0.03 |
| 5 | 1.123 | 1.58 |
| 6 | 1.287 | 4.43 |
| 7 | 1.418 | 7.62 |
| 8 | 1.571 | 12.55 |
| 9 | 1.695 | 17.66 |
| 10 | 1.809 | 23.58 |
| 11 | 1.946 | 32.31 |
| 12 | 2.090 | 43.21 |
| 14 | 2.308 | 64.19 |
| 16 | 2.478 | 86.13 |
| 18 | 2.606 | 107.26 |
| 20 | 2.703 | 127.23 |
| 22 | 2.760 | 141.59 |
| 24 | 2.796 | 152.46 |
| 26 | 2.822 | 161.72 |
| 28 | 2.836 | 167.33 |
| 30 | 2.841 | 169.78 |
| all | 2.856 | 181.82 |

A complete set of bands would give about the cell's 376 electrons, so 194 are missing, all in transitions above 24.14 eV. One electron's strength at the energy ΔE adds (4π e² ħ²/mV)/ΔE² = 1.74 eV²/ΔE² to the static permittivity. So the permittivity here is too low, by at most 194 × 1.74/24.14² = 0.58, and by less as far as those transitions lie higher.

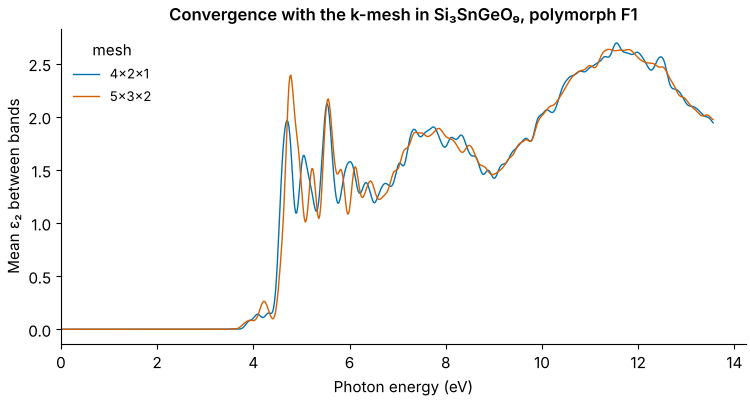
Ordering F1-28 (P1). The mean ε₂ of transitions between bands on each k-mesh, as calculated, with no shift and no further smoothing.

#### The gap

The band edges were sought on the finer mesh and in a further run at the held density, at Γ and at the band edges' own points. These are VASP's levels in eV round the gap, where the edges and the least direct gap lie.

```
 k-point     2 :       0.4000    0.3333    0.5000
  band No.  band energies     occupation
    187       2.3068      2.00000
    188       2.3248      2.00000
    189       6.4148      0.00000
    190       6.5345      0.00000
 k-point     1 :       0.0000    0.0000    0.0000
  band No.  band energies     occupation
    187       2.0457      2.00000
    188       2.0873      2.00000
    189       5.6527      0.00000
    190       6.1705      0.00000
```

So r²SCAN+rVV10 has the valence top at (0.4, 0.333, 0.5) and the conduction bottom at Γ, and its gap is 5.6527 − 2.3248 = 3.328 eV. The least direct gap is 3.565 eV, at Γ.

A semilocal functional tends to make gaps too narrow, so the levels were calculated again in the hybrid HSE06. A gap needs fewer k-points than a spectrum does. It was run at 500 eV on a 3×2×1 mesh, with the band edges' own points added at no weight where the mesh lacks them. r²SCAN was run first with the same settings and no rVV10, to give the starting orbitals and a gap to compare with.

```
 k-point     5 :       0.4000    0.3333    0.5000
  band No.  band energies     occupation
    187       2.3237      2.00000
    188       2.3406      2.00000
    189       6.4699      0.00000
    190       6.5892      0.00000
 k-point     1 :       0.0000    0.0000    0.0000
  band No.  band energies     occupation
    187       2.0649      2.00000
    188       2.1070      2.00000
    189       5.7193      0.00000
    190       6.2338      0.00000
```

Its gap is 5.7193 − 2.3406 = 3.379 eV, and its least direct gap among these few points 3.612 eV. The hybrid then took these settings and cycles.

```
ENCUT = 500
NBANDS = 208
GGA = PE
LHFCALC = True
HFSCREEN = 0.20787
PRECFOCK = Fast
```

```
       N       E                     dE             d eps       ncg     rms          rms(c)
DAV:   1    -0.503693066639E+03   -0.50369E+03   -0.68824E+00  3728   0.223E+01    0.549E+00
DAV:   2    -0.503821878014E+03   -0.12881E+00   -0.10437E+00  3760   0.508E+00    0.383E+00
DAV:   3    -0.503822390686E+03   -0.51267E-03   -0.70122E-02  4112   0.157E+00    0.314E+00
DAV:   4    -0.503821916171E+03    0.47451E-03   -0.14365E-02  3872   0.644E-01    0.242E+00
DAV:   5    -0.503821930333E+03   -0.14161E-04   -0.21803E-03  1680   0.290E-01    0.183E+00
DAV:   6    -0.503821811742E+03    0.11859E-03   -0.68175E-04  1280   0.330E-01    0.138E+00
DAV:   7    -0.503821733350E+03    0.78392E-04   -0.73761E-04  1280   0.382E-01
   1 F= -.50382173E+03 E0= -.50382173E+03  d E =-.141804E-12
```

These are its levels at every point that was run.

```
 k-point     1 :       0.0000    0.0000    0.0000
  band No.  band energies     occupation
    187       1.6786      2.00000
    188       1.7209      2.00000
    189       6.0580      0.00000
    190       6.5300      0.00000
 k-point     2 :       0.3333    0.0000    0.0000
  band No.  band energies     occupation
    187       1.8765      2.00000
    188       1.8850      2.00000
    189       6.7355      0.00000
    190       6.9364      0.00000
 k-point     3 :       0.0000    0.5000    0.0000
  band No.  band energies     occupation
    187       1.6364      2.00000
    188       1.7015      2.00000
    189       6.3936      0.00000
    190       6.6614      0.00000
 k-point     4 :       0.3333    0.5000    0.0000
  band No.  band energies     occupation
    187       1.8866      2.00000
    188       1.9006      2.00000
    189       6.7566      0.00000
    190       6.8858      0.00000
 k-point     5 :       0.4000    0.3333    0.5000
  band No.  band energies     occupation
    187       1.8981      2.00000
    188       1.9125      2.00000
    189       6.7512      0.00000
    190       6.8573      0.00000
```

The valence top lies at (0.4, 0.333, 0.5) and the conduction bottom at Γ, so the gap is 6.0580 − 1.9125 = 4.146 eV. Among these points the least direct gap is 4.337 eV, at Γ. At the same settings the hybrid thus changes the gap by +0.767 eV. Those settings, with no rVV10, a lower cutoff and fewer points, take the gap from r²SCAN+rVV10's 3.328 to 3.379 eV, which no error bar here covers. Against the gap of the spectrum's own bands, HSE06's lies 4.1455 − 3.3279 = 0.8176 eV higher. Moving all their empty levels up by that puts their least direct gap at 3.565 + 0.818 = 4.38 eV.

For an error bar both were run again on a 2×1×1 mesh. First r²SCAN, then HSE06:

```
 k-point     3 :       0.4000    0.3333    0.5000
  band No.  band energies     occupation
    187       2.3217      2.00000
    188       2.3389      2.00000
    189       6.4695      0.00000
    190       6.5883      0.00000
 k-point     1 :       0.0000    0.0000    0.0000
  band No.  band energies     occupation
    187       2.0632      2.00000
    188       2.1049      2.00000
    189       5.7217      0.00000
    190       6.2340      0.00000
```

```
 k-point     3 :       0.4000    0.3333    0.5000
  band No.  band energies     occupation
    187       1.9002      2.00000
    188       1.9137      2.00000
    189       6.7492      0.00000
    190       6.8549      0.00000
 k-point     1 :       0.0000    0.0000    0.0000
  band No.  band energies     occupation
    187       1.6662      2.00000
    188       1.7085      2.00000
    189       6.0651      0.00000
    190       6.5345      0.00000
```

Here the gaps are 5.7217 − 2.3389 = 3.383 eV and 6.0651 − 1.9137 = 4.151 eV, so the hybrid's change is +0.769 eV. HSE06's gaps on the two meshes differ by |4.1455 − 4.1514| = 0.0059 eV.

Heavy atoms' orbitals make up part of the band edges, so r²SCAN was also run with spinors and spin–orbit coupling, self-consistently on a 3×2×1 mesh with the band edges' own points added. These are the edges without the coupling, and then with it, where each level holds one electron.

```
 k-point     5 :       0.4000    0.3333    0.5000
  band No.  band energies     occupation
    187       2.3240      2.00000
    188       2.3417      2.00000
    189       6.4698      0.00000
    190       6.5898      0.00000
 k-point     1 :       0.0000    0.0000    0.0000
  band No.  band energies     occupation
    187       2.0659      2.00000
    188       2.1072      2.00000
    189       5.7192      0.00000
    190       6.2342      0.00000
```

```
 k-point     7 :       0.4000    0.3333    0.5000
  band No.  band energies     occupation
    373       2.3205      1.00000
    374       2.3227      1.00000
    375       2.3365      1.00000
    376       2.3391      1.00000
    377       6.4465      0.00000
    378       6.4505      0.00000
    379       6.5534      0.00000
    380       6.5706      0.00000
 k-point     1 :       0.0000    0.0000    0.0000
  band No.  band energies     occupation
    373       2.0626      1.00000
    374       2.0626      1.00000
    375       2.1053      1.00000
    376       2.1053      1.00000
    377       5.7126      0.00000
    378       5.7126      0.00000
    379       6.2190      0.00000
    380       6.2190      0.00000
```

The gap goes from 5.7192 − 2.3417 = 3.377 eV to 5.7126 − 2.3391 = 3.373 eV, a change of -0.004 eV. Added to HSE06's gap, that gives 4.14 eV. The spectrum below leaves the coupling out.

#### Which transitions are allowed

A transition's oscillator strength along an axis is f = ΔE |r|² / (ħ²/2m), with r the dipole between its two states, read from VASP's file WAVEDER. It is added up over degenerate levels, for one spin. ħ²/2m is 3.810 eV Å². Here and below, physical constants are CODATA's. V1 is the highest filled band and C1 the lowest empty one. Here a transition counts as allowed if f reaches 0.05 along some axis, as forbidden if it stays under 0.001, and as weak in between. These are the lowest at the points of the further run, among those from at most the 11 highest filled bands to at most the 7 lowest empty ones, with r²SCAN+rVV10's own energies.

At Γ:

| ΔE (eV) | From | To | r² along x, y, z (Å²) | f along x | f along y | f along z | Kind |
| --- | --- | --- | --- | --- | --- | --- | --- |
| 3.565 | V1 (O p 45%, Sn s 29% and Sn p 21%) | C1 (O s 25%, Sn p 25%, O p 23% and Ge s 21%) | 0.0057, 0.0028, 0.0000 | 0.0053 | 0.0026 | 0.0000 | weak |
| 3.607 | V2 (O p 44%, Sn s 31% and Sn p 20%) | C1 (O s 25%, Sn p 25%, O p 23% and Ge s 21%) | 0.0000, 0.0020, 0.0006 | 0.0000 | 0.0019 | 0.0006 | weak |
| 4.083 | V1 (O p 45%, Sn s 29% and Sn p 21%) | C2 (Sn p 47%, O p 21% and O s 17%) | 0.0010, 0.0031, 0.0001 | 0.0011 | 0.0033 | 0.0001 | weak |
| 4.125 | V2 (O p 44%, Sn s 31% and Sn p 20%) | C2 (Sn p 47%, O p 21% and O s 17%) | 0.0023, 0.0589, 0.0005 | 0.0025 | 0.0638 | 0.0006 | allowed |
| 4.482 | V1 (O p 45%, Sn s 29% and Sn p 21%) | C3 (Sn p 33%, O p 22%, O s 21% and Ge s 13%) | 0.0113, 0.0950, 0.0008 | 0.0133 | 0.1117 | 0.0010 | allowed |
| 4.523 | V2 (O p 44%, Sn s 31% and Sn p 20%) | C3 (Sn p 33%, O p 22%, O s 21% and Ge s 13%) | 0.0310, 0.4427, 0.0050 | 0.0367 | 0.5256 | 0.0060 | allowed |
| 4.569 | V3 (O p 67%, Sn s 16% and Sn p 12%) | C1 (O s 25%, Sn p 25%, O p 23% and Ge s 21%) | 0.0080, 0.0092, 0.6549 | 0.0096 | 0.0110 | 0.7854 | allowed |
| 4.667 | V4 (O p 69%, Sn s 14% and Sn p 11%) | C1 (O s 25%, Sn p 25%, O p 23% and Ge s 21%) | 0.0008, 0.0017, 0.0264 | 0.0009 | 0.0021 | 0.0323 | weak |
| 4.740 | V5 (O p 94%) | C1 (O s 25%, Sn p 25%, O p 23% and Ge s 21%) | 0.0000, 0.0005, 0.0696 | 0.0001 | 0.0007 | 0.0866 | allowed |
| 4.764 | V1 (O p 45%, Sn s 29% and Sn p 21%) | C4 (Sn p 45%, O p 20% and O s 16%) | 0.0228, 0.3197, 0.0011 | 0.0285 | 0.3997 | 0.0014 | allowed |
| 4.791 | V6 (O p 96%) | C1 (O s 25%, Sn p 25%, O p 23% and Ge s 21%) | 0.0000, 0.0001, 0.0064 | 0.0000 | 0.0001 | 0.0081 | weak |
| 4.805 | V2 (O p 44%, Sn s 31% and Sn p 20%) | C4 (Sn p 45%, O p 20% and O s 16%) | 0.0155, 0.4722, 0.0095 | 0.0195 | 0.5956 | 0.0119 | allowed |

At (0.4, 0.333, 0.5):

| ΔE (eV) | From | To | r² along x, y, z (Å²) | f along x | f along y | f along z | Kind |
| --- | --- | --- | --- | --- | --- | --- | --- |
| 4.090 | V1 (O p 58%, Sn s 23% and Sn p 15%) | C1 (Sn p 58%, O p 17% and O s 11%) | 0.0019, 0.0007, 0.0002 | 0.0021 | 0.0007 | 0.0002 | weak |
| 4.108 | V2 (O p 57%, Sn s 23% and Sn p 16%) | C1 (Sn p 58%, O p 17% and O s 11%) | 0.0503, 0.0560, 0.0052 | 0.0543 | 0.0603 | 0.0056 | allowed |
| 4.210 | V1 (O p 58%, Sn s 23% and Sn p 15%) | C2 (Sn p 62%, O p 14% and O s 11%) | 0.0752, 0.0606, 0.0200 | 0.0831 | 0.0669 | 0.0221 | allowed |
| 4.228 | V2 (O p 57%, Sn s 23% and Sn p 16%) | C2 (Sn p 62%, O p 14% and O s 11%) | 0.0002, 0.0013, 0.0001 | 0.0002 | 0.0015 | 0.0001 | weak |
| 4.633 | V3 (O p 51%, Sn s 28% and Sn p 14%) | C1 (Sn p 58%, O p 17% and O s 11%) | 0.0033, 0.0018, 0.0032 | 0.0040 | 0.0022 | 0.0039 | weak |
| 4.715 | V4 (O p 50%, Sn s 28% and Sn p 14%) | C1 (Sn p 58%, O p 17% and O s 11%) | 0.2227, 0.0952, 0.2946 | 0.2757 | 0.1178 | 0.3646 | allowed |
| 4.753 | V3 (O p 51%, Sn s 28% and Sn p 14%) | C2 (Sn p 62%, O p 14% and O s 11%) | 0.2341, 0.1188, 0.2468 | 0.2921 | 0.1482 | 0.3079 | allowed |
| 4.835 | V4 (O p 50%, Sn s 28% and Sn p 14%) | C2 (Sn p 62%, O p 14% and O s 11%) | 0.0039, 0.0016, 0.0038 | 0.0050 | 0.0020 | 0.0048 | weak |
| 4.866 | V1 (O p 58%, Sn s 23% and Sn p 15%) | C3 (O p 32%, Ge s 28%, Sn p 16% and O s 15%) | 0.0111, 0.0016, 0.0003 | 0.0142 | 0.0021 | 0.0003 | weak |
| 4.884 | V2 (O p 57%, Sn s 23% and Sn p 16%) | C3 (O p 32%, Ge s 28%, Sn p 16% and O s 15%) | 0.1113, 0.0895, 0.0248 | 0.1427 | 0.1147 | 0.0318 | allowed |
| 5.049 | V1 (O p 58%, Sn s 23% and Sn p 15%) | C4 (Sn p 35%, O p 32%, Ge s 12% and O s 11%) | 0.2349, 0.0001, 0.0184 | 0.3113 | 0.0001 | 0.0244 | allowed |
| 5.067 | V2 (O p 57%, Sn s 23% and Sn p 16%) | C4 (Sn p 35%, O p 32%, Ge s 12% and O s 11%) | 0.0049, 0.0048, 0.0005 | 0.0065 | 0.0064 | 0.0007 | weak |

The lowest transition, at Γ, goes from O p 45%, Sn s 29% and Sn p 21% to O s 25%, Sn p 25%, O p 23% and Ge s 21%. It is weak, with f = 0.005 along x. The lowest allowed one at the points listed lies 0.543 eV higher, at (0.4, 0.333, 0.5).

#### The spectrum

These are rows of VASP's imaginary part, every 0.1 eV and then every 0.5, on the 5×3×2 mesh, from just under the gap, before any shift.

```
  frequency dependent IMAGINARY DIELECTRIC FUNCTION (independent particle, no local field effects) density-density
     E(ev)      X         Y         Z
    3.300000    0.000002    0.000001    0.000000
    3.400000    0.000142    0.000092    0.000005
    3.500000    0.001784    0.001412    0.000160
    3.600000    0.003657    0.004712    0.000840
    3.700000    0.005271    0.028254    0.004914
    3.800000    0.015279    0.113534    0.024242
    3.900000    0.025620    0.177638    0.035737
    4.000000    0.055671    0.165557    0.026538
    4.100000    0.178831    0.214444    0.028373
    4.200000    0.350991    0.369819    0.067036
    4.300000    0.257947    0.277409    0.057962
    4.400000    0.091131    0.153600    0.031061
    4.500000    0.172975    0.485225    0.177998
    4.600000    0.584416    1.222589    0.809074
    4.700000    1.472926    2.059496    2.210737
    4.800000    1.608395    2.635487    2.748382
    4.900000    1.094181    2.471351    1.898716
    5.000000    1.062057    2.027009    0.982637
    5.100000    0.609395    1.102900    1.419420
    5.200000    0.755396    1.532569    2.203229
    5.300000    0.940587    1.210905    1.557860
    5.400000    0.783215    1.281241    1.440144
    5.500000    1.047112    2.135588    2.789510
    5.600000    1.071364    1.866048    3.129915
    5.700000    0.959077    1.048870    2.542872
    5.800000    1.101850    1.237305    2.120736
    5.900000    0.931577    1.296467    1.671155
    6.000000    0.993237    1.189819    1.235663
    6.100000    1.609503    1.812903    1.089904
    6.200000    1.365211    1.780954    0.902711
    6.300000    1.190711    1.605990    1.006116
    6.400000    1.344787    1.644227    1.164184
    6.500000    1.253174    1.642016    1.123342
    6.600000    1.145772    1.494890    1.019687
    6.700000    1.242544    1.532399    0.978953
    6.800000    1.471629    1.454956    1.003462
    6.900000    1.837083    1.420627    1.125936
    7.000000    1.831774    1.570929    1.133347
    7.100000    2.124798    1.665438    1.142307
    7.200000    2.205916    1.680002    1.241088
    7.300000    2.251293    1.835925    1.334746
    7.400000    2.196612    1.900813    1.445133
    7.500000    2.300783    1.654218    1.585752
    7.600000    2.298581    1.615509    1.557888
    7.700000    2.218285    1.696068    1.577417
    7.800000    2.257127    1.751295    1.646312
    7.900000    2.252213    1.726091    1.668572
    8.000000    2.044330    1.736048    1.649615
    8.100000    1.924368    1.687681    1.752920
    8.200000    1.909697    1.620263    1.714418
    8.300000    1.854309    1.605562    1.592768
    8.400000    1.924547    1.543826    1.596734
    8.500000    2.019161    1.541909    1.616351
    8.600000    1.893803    1.489007    1.578056
    8.700000    1.747486    1.352933    1.570342
    8.800000    1.749816    1.280504    1.563551
    8.900000    1.668710    1.244627    1.514882
    9.000000    1.624079    1.225164    1.518566
    9.100000    1.623935    1.217316    1.620251
    9.200000    1.557031    1.312656    1.717907
    9.300000    1.661370    1.356080    1.784839
    9.400000    1.779025    1.390778    1.776996
    9.500000    1.797420    1.523236    1.859561
    9.600000    1.837199    1.502178    1.949916
    9.700000    1.951241    1.474427    1.915602
    9.800000    1.951411    1.517397    1.894854
    9.900000    2.037948    1.668175    2.100700
   10.000000    2.072929    1.774350    2.201751
   10.100000    2.109212    1.858521    2.232351
   10.200000    2.174460    1.904627    2.234214
   10.300000    2.174171    2.000152    2.234452
   10.400000    2.238527    2.121479    2.255152
   10.500000    2.263613    2.236974    2.333626
   10.600000    2.307629    2.331682    2.435968
   10.700000    2.315922    2.470221    2.448913
   10.800000    2.337715    2.572805    2.392834
   10.900000    2.369860    2.612016    2.364661
   11.000000    2.384165    2.607138    2.455593
   11.100000    2.383828    2.506057    2.488635
   11.200000    2.453302    2.621996    2.566506
   11.300000    2.499457    2.715185    2.646267
   11.400000    2.620864    2.717724    2.549348
   11.500000    2.663410    2.647129    2.550160
   11.600000    2.599691    2.630828    2.648638
   11.700000    2.620010    2.645150    2.622836
   11.800000    2.634155    2.693495    2.565357
   11.900000    2.567359    2.750980    2.504226
   12.000000    2.505408    2.711615    2.454965
   12.100000    2.475556    2.638059    2.445892
   12.200000    2.491706    2.568834    2.463951
   12.300000    2.445864    2.630410    2.421041
   12.400000    2.323470    2.716160    2.387578
   12.500000    2.273975    2.729920    2.398558
   12.600000    2.255978    2.642059    2.356106
   12.700000    2.198901    2.494382    2.295103
   12.800000    2.107455    2.420486    2.182451
   12.900000    2.066108    2.401489    2.106104
   13.000000    2.050039    2.376264    2.066027
   13.100000    2.057729    2.278511    1.965104
   13.200000    2.036287    2.233526    1.895780
   13.300000    2.034050    2.162182    1.844636
   13.400000    2.096548    2.128258    1.822265
   13.500000    2.084226    2.112925    1.802649
   14.000000    2.086792    1.914003    2.002389
   14.500000    1.988148    1.932721    2.059036
   15.000000    2.114753    1.944576    2.122313
   15.500000    2.153579    1.924494    1.976043
   16.000000    1.940416    1.803123    1.843010
   16.500000    1.715779    1.808458    1.800598
   17.000000    1.519363    1.817342    1.693126
   17.500000    1.453064    1.747272    1.667889
   18.000000    1.552634    1.716566    1.710623
   18.500000    1.502392    1.577104    1.634084
   19.000000    1.503416    1.518451    1.427878
   19.500000    1.357826    1.305349    1.252601
   20.000000    1.224729    1.170867    1.079813
   20.500000    1.055414    1.087025    0.988225
   21.000000    0.958091    0.932763    0.906190
   21.500000    0.803407    0.844037    0.845027
   22.000000    0.744228    0.746309    0.799774
   22.500000    0.682541    0.692549    0.716223
   23.000000    0.650247    0.627541    0.635679
   23.500000    0.613780    0.575920    0.600288
   24.000000    0.595779    0.535055    0.564416
```

Every transition under 30 eV was moved up by the 0.818 eV that brings the gap to HSE06's, with its dipole kept, and ε₁ was found again. That takes the mean static permittivity from 2.86 to 2.71, with principal values from 2.66 to 2.76.

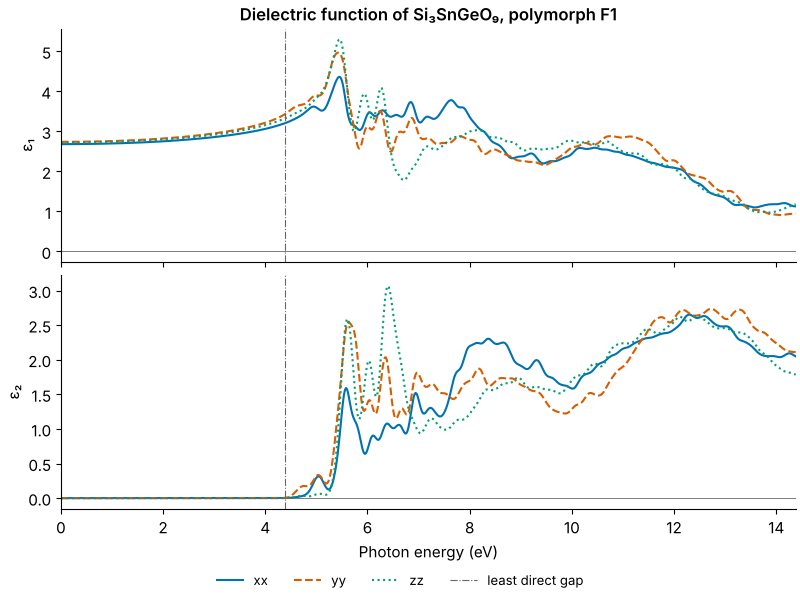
Ordering F1-28 (P1). The real (top) and imaginary (bottom) diagonal parts of the dielectric tensor from independent transitions in r²SCAN+rVV10, moved up by 0.82 eV to HSE06's gap, smoothed by 0.05 eV.

The table gives the tensor that results, in the axes above, each value as a mean over 0.02 eV. The complex index is n + ik = √ε, the absorption coefficient is α = 4πk/λ, and the reflectance face on is |(√ε − 1)/(√ε + 1)|². In the table n, k and α are those of the mean of the tensor's diagonal, and R is the mean over its three principal polarisations.

| Energy (eV) | ε₁ xx | ε₁ yy | ε₁ zz | ε₁ xy | ε₁ xz | ε₁ yz | ε₂ xx | ε₂ yy | ε₂ zz | ε₂ xy | ε₂ xz | ε₂ yz | n | k | α (1/µm) | R (%) |
| --- | --- | --- | --- | --- | --- | --- | --- | --- | --- | --- | --- | --- | --- | --- | --- | --- |
| 0.0 | 2.68 | 2.74 | 2.72 | 0.04 | 0.01 | 0.00 | 0.00 | 0.00 | 0.00 | 0.00 | 0.00 | 0.00 | 1.647 | 0.000 | 0.00 | 6.0 |
| 0.5 | 2.68 | 2.74 | 2.72 | 0.04 | 0.01 | 0.00 | 0.00 | 0.00 | 0.00 | 0.00 | 0.00 | 0.00 | 1.648 | 0.000 | 0.00 | 6.0 |
| 1.0 | 2.70 | 2.76 | 2.73 | 0.04 | 0.01 | 0.00 | 0.00 | 0.00 | 0.00 | 0.00 | 0.00 | 0.00 | 1.652 | 0.000 | 0.00 | 6.0 |
| 1.5 | 2.72 | 2.78 | 2.76 | 0.04 | 0.01 | 0.00 | 0.00 | 0.00 | 0.00 | 0.00 | 0.00 | 0.00 | 1.659 | 0.000 | 0.00 | 6.1 |
| 2.0 | 2.75 | 2.82 | 2.80 | 0.05 | 0.01 | 0.00 | 0.00 | 0.00 | 0.00 | 0.00 | 0.00 | 0.00 | 1.670 | 0.000 | 0.00 | 6.3 |
| 2.5 | 2.80 | 2.87 | 2.85 | 0.05 | 0.02 | 0.00 | 0.00 | 0.00 | 0.00 | 0.00 | 0.00 | 0.00 | 1.685 | 0.000 | 0.00 | 6.5 |
| 3.0 | 2.86 | 2.95 | 2.92 | 0.06 | 0.02 | 0.00 | 0.00 | 0.00 | 0.00 | 0.00 | 0.00 | 0.00 | 1.705 | 0.000 | 0.00 | 6.8 |
| 3.4 | 2.92 | 3.03 | 2.99 | 0.07 | 0.03 | 0.00 | 0.00 | 0.00 | 0.00 | 0.00 | 0.00 | 0.00 | 1.727 | 0.000 | 0.00 | 7.1 |
| 3.5 | 2.94 | 3.05 | 3.01 | 0.07 | 0.03 | 0.00 | 0.00 | 0.00 | 0.00 | 0.00 | 0.00 | 0.00 | 1.733 | 0.000 | 0.00 | 7.2 |
| 3.6 | 2.96 | 3.08 | 3.04 | 0.08 | 0.03 | 0.00 | 0.00 | 0.00 | 0.00 | 0.00 | 0.00 | 0.00 | 1.740 | 0.000 | 0.00 | 7.3 |
| 3.7 | 2.98 | 3.11 | 3.06 | 0.08 | 0.03 | 0.00 | 0.00 | 0.00 | 0.00 | 0.00 | 0.00 | 0.00 | 1.747 | 0.000 | 0.00 | 7.4 |
| 3.8 | 3.01 | 3.14 | 3.09 | 0.09 | 0.03 | 0.00 | 0.00 | 0.00 | 0.00 | 0.00 | 0.00 | 0.00 | 1.755 | 0.000 | 0.00 | 7.5 |
| 3.9 | 3.03 | 3.18 | 3.12 | 0.09 | 0.04 | 0.01 | 0.00 | 0.00 | 0.00 | 0.00 | 0.00 | 0.00 | 1.764 | 0.000 | 0.00 | 7.6 |
| 4.0 | 3.06 | 3.21 | 3.16 | 0.10 | 0.04 | 0.01 | 0.00 | 0.00 | 0.00 | 0.00 | 0.00 | 0.00 | 1.773 | 0.000 | 0.00 | 7.8 |
| 4.1 | 3.09 | 3.26 | 3.19 | 0.11 | 0.04 | 0.01 | 0.00 | 0.00 | 0.00 | 0.00 | 0.00 | 0.00 | 1.783 | 0.000 | 0.00 | 7.9 |
| 4.2 | 3.13 | 3.31 | 3.23 | 0.12 | 0.05 | 0.01 | 0.00 | 0.00 | 0.00 | 0.00 | 0.00 | 0.00 | 1.795 | 0.000 | 0.00 | 8.1 |
| 4.3 | 3.17 | 3.37 | 3.28 | 0.13 | 0.05 | 0.01 | 0.00 | 0.00 | 0.00 | 0.00 | 0.00 | 0.00 | 1.808 | 0.000 | 0.00 | 8.3 |
| 4.4 | 3.21 | 3.44 | 3.33 | 0.14 | 0.06 | 0.02 | 0.00 | 0.00 | 0.00 | 0.00 | 0.00 | 0.00 | 1.824 | 0.001 | 0.03 | 8.5 |
| 4.5 | 3.26 | 3.54 | 3.39 | 0.16 | 0.07 | 0.03 | 0.00 | 0.02 | 0.00 | 0.00 | 0.00 | 0.00 | 1.843 | 0.003 | 0.12 | 8.8 |
| 4.6 | 3.32 | 3.63 | 3.46 | 0.18 | 0.08 | 0.04 | 0.01 | 0.10 | 0.02 | -0.01 | 0.00 | 0.01 | 1.863 | 0.012 | 0.56 | 9.1 |
| 4.7 | 3.40 | 3.66 | 3.52 | 0.23 | 0.10 | 0.04 | 0.02 | 0.17 | 0.04 | 0.00 | 0.00 | 0.03 | 1.878 | 0.021 | 0.99 | 9.3 |
| 4.8 | 3.49 | 3.69 | 3.59 | 0.28 | 0.12 | 0.04 | 0.05 | 0.17 | 0.03 | 0.01 | 0.00 | 0.02 | 1.895 | 0.022 | 1.06 | 9.5 |
| 4.9 | 3.62 | 3.84 | 3.70 | 0.35 | 0.17 | 0.07 | 0.14 | 0.19 | 0.02 | 0.08 | 0.03 | 0.04 | 1.929 | 0.030 | 1.50 | 10.0 |
| 5.0 | 3.61 | 3.91 | 3.83 | 0.34 | 0.17 | 0.06 | 0.32 | 0.35 | 0.06 | 0.20 | 0.09 | 0.10 | 1.946 | 0.062 | 3.16 | 10.4 |
| 5.1 | 3.48 | 3.88 | 3.95 | 0.26 | 0.12 | -0.02 | 0.30 | 0.31 | 0.06 | 0.20 | 0.10 | 0.11 | 1.943 | 0.058 | 2.97 | 10.3 |
| 5.2 | 3.60 | 4.16 | 4.20 | 0.32 | 0.14 | -0.02 | 0.12 | 0.16 | 0.03 | 0.11 | 0.04 | 0.04 | 1.996 | 0.027 | 1.40 | 11.0 |
| 5.3 | 3.98 | 4.73 | 4.65 | 0.58 | 0.26 | 0.07 | 0.14 | 0.39 | 0.14 | 0.19 | 0.00 | -0.01 | 2.110 | 0.053 | 2.85 | 12.7 |
| 5.4 | 4.31 | 4.98 | 5.21 | 0.67 | 0.58 | 0.32 | 0.49 | 1.10 | 0.63 | 0.58 | 0.10 | 0.06 | 2.205 | 0.167 | 9.16 | 14.3 |
| 5.5 | 4.42 | 4.97 | 5.38 | 0.52 | 0.72 | 0.39 | 1.28 | 1.88 | 1.92 | 1.04 | 0.89 | 0.72 | 2.250 | 0.376 | 20.96 | 15.9 |
| 5.6 | 3.42 | 4.06 | 4.08 | -0.24 | -0.39 | -0.65 | 1.72 | 2.66 | 2.78 | 1.23 | 1.27 | 0.94 | 2.048 | 0.583 | 33.06 | 16.4 |
| 5.7 | 3.16 | 3.39 | 2.92 | -0.42 | -0.82 | -0.89 | 1.14 | 2.46 | 2.15 | 0.76 | 0.40 | 0.03 | 1.850 | 0.518 | 29.90 | 13.3 |
| 5.8 | 3.07 | 2.51 | 3.16 | -0.61 | -0.50 | -0.49 | 1.10 | 2.23 | 1.05 | 0.75 | 0.04 | -0.17 | 1.757 | 0.415 | 24.40 | 10.7 |
| 5.9 | 3.02 | 2.74 | 4.01 | -0.70 | -0.32 | -0.45 | 0.66 | 1.11 | 1.27 | 0.33 | 0.01 | -0.14 | 1.826 | 0.277 | 16.55 | 9.7 |
| 6.0 | 3.51 | 3.23 | 3.81 | -0.60 | -0.24 | -0.35 | 0.66 | 1.45 | 2.11 | 0.25 | 0.00 | -0.20 | 1.911 | 0.368 | 22.38 | 11.5 |
| 6.1 | 3.41 | 2.93 | 3.07 | -0.62 | -0.18 | -0.46 | 0.97 | 1.32 | 1.74 | 0.06 | -0.01 | -0.02 | 1.809 | 0.372 | 23.00 | 10.1 |
| 6.2 | 3.38 | 3.49 | 3.86 | -0.51 | -0.03 | -0.93 | 0.78 | 1.15 | 1.29 | -0.07 | 0.02 | -0.34 | 1.912 | 0.282 | 17.71 | 10.5 |
| 6.3 | 3.59 | 3.49 | 4.22 | -0.39 | -0.03 | -0.69 | 0.98 | 2.02 | 2.56 | -0.25 | 0.31 | -1.27 | 1.995 | 0.465 | 29.66 | 13.0 |
| 6.4 | 3.37 | 2.55 | 3.00 | -0.05 | -0.41 | 0.48 | 1.11 | 2.03 | 3.22 | -0.22 | 0.37 | -1.36 | 1.819 | 0.583 | 37.79 | 13.4 |
| 6.5 | 3.38 | 2.48 | 2.13 | 0.04 | -0.54 | 0.71 | 0.97 | 1.16 | 2.68 | 0.02 | 0.05 | -0.48 | 1.699 | 0.473 | 31.13 | 11.1 |
| 6.6 | 3.43 | 3.06 | 1.95 | -0.02 | -0.42 | 0.46 | 1.09 | 1.18 | 2.17 | 0.23 | -0.13 | -0.41 | 1.731 | 0.428 | 28.61 | 10.5 |
| 6.7 | 3.31 | 2.90 | 1.72 | -0.26 | -0.29 | 0.69 | 0.97 | 1.34 | 1.77 | 0.27 | -0.12 | -0.33 | 1.676 | 0.405 | 27.52 | 9.8 |
| 6.8 | 3.72 | 3.23 | 1.93 | -0.31 | -0.34 | 0.64 | 0.92 | 1.12 | 1.25 | 0.15 | -0.10 | 0.06 | 1.747 | 0.313 | 21.55 | 9.0 |
| 6.9 | 3.71 | 3.39 | 2.10 | -0.39 | -0.32 | 0.40 | 1.55 | 1.73 | 1.13 | 0.10 | -0.27 | 0.09 | 1.798 | 0.409 | 28.64 | 10.0 |
| 7.0 | 3.14 | 2.86 | 2.30 | -0.37 | -0.17 | 0.46 | 1.44 | 1.83 | 0.92 | -0.03 | -0.27 | 0.08 | 1.712 | 0.408 | 28.94 | 8.9 |
| 7.1 | 3.32 | 2.79 | 2.60 | -0.27 | -0.13 | 0.40 | 1.16 | 1.61 | 0.97 | -0.12 | -0.28 | 0.26 | 1.741 | 0.358 | 25.73 | 8.8 |
| 7.2 | 3.38 | 2.85 | 2.63 | -0.16 | -0.01 | 0.30 | 1.32 | 1.61 | 1.15 | -0.09 | -0.26 | 0.34 | 1.762 | 0.387 | 28.21 | 9.4 |
| 7.3 | 3.28 | 2.71 | 2.53 | -0.11 | 0.03 | 0.09 | 1.27 | 1.67 | 1.15 | 0.00 | -0.17 | 0.44 | 1.731 | 0.394 | 29.15 | 9.2 |
| 7.4 | 3.39 | 2.68 | 2.56 | -0.17 | 0.05 | -0.13 | 1.16 | 1.51 | 1.03 | 0.11 | -0.10 | 0.30 | 1.734 | 0.356 | 26.69 | 8.9 |
| 7.5 | 3.61 | 2.72 | 2.67 | -0.26 | 0.01 | -0.17 | 1.21 | 1.53 | 0.99 | 0.14 | 0.01 | 0.11 | 1.767 | 0.351 | 26.72 | 9.3 |
| 7.6 | 3.78 | 2.69 | 2.80 | -0.41 | -0.12 | -0.10 | 1.42 | 1.47 | 0.99 | 0.09 | 0.00 | 0.00 | 1.795 | 0.361 | 27.80 | 9.7 |
| 7.7 | 3.75 | 2.80 | 2.87 | -0.46 | -0.14 | -0.02 | 1.80 | 1.41 | 1.11 | -0.06 | -0.12 | -0.03 | 1.816 | 0.397 | 30.95 | 10.1 |
| 7.8 | 3.56 | 2.90 | 2.85 | -0.45 | -0.05 | 0.03 | 1.82 | 1.54 | 1.14 | -0.17 | -0.11 | 0.01 | 1.809 | 0.414 | 32.75 | 10.2 |
| 7.9 | 3.62 | 2.84 | 2.92 | -0.38 | -0.08 | 0.01 | 2.06 | 1.67 | 1.13 | -0.30 | -0.07 | 0.03 | 1.823 | 0.444 | 35.56 | 10.7 |
| 8.0 | 3.33 | 2.78 | 3.00 | -0.28 | -0.11 | 0.01 | 2.21 | 1.68 | 1.21 | -0.31 | -0.09 | -0.02 | 1.805 | 0.472 | 38.24 | 10.8 |
| 8.1 | 3.21 | 2.79 | 3.02 | -0.24 | -0.10 | 0.05 | 2.24 | 1.80 | 1.32 | -0.37 | -0.17 | 0.01 | 1.804 | 0.495 | 40.66 | 11.0 |
| 8.2 | 3.03 | 2.55 | 3.04 | -0.11 | -0.01 | 0.01 | 2.23 | 1.91 | 1.43 | -0.39 | -0.14 | -0.01 | 1.774 | 0.523 | 43.45 | 11.0 |
| 8.3 | 3.01 | 2.39 | 2.96 | -0.02 | -0.07 | 0.06 | 2.27 | 1.69 | 1.58 | -0.30 | -0.08 | -0.05 | 1.751 | 0.528 | 44.41 | 10.8 |
| 8.4 | 2.78 | 2.53 | 2.85 | -0.03 | -0.10 | 0.11 | 2.31 | 1.60 | 1.56 | -0.23 | -0.13 | -0.02 | 1.730 | 0.527 | 44.84 | 10.5 |
| 8.5 | 2.70 | 2.55 | 2.85 | -0.08 | -0.11 | 0.16 | 2.22 | 1.69 | 1.57 | -0.23 | -0.17 | 0.01 | 1.727 | 0.528 | 45.52 | 10.5 |
| 8.6 | 2.64 | 2.49 | 2.84 | -0.05 | -0.06 | 0.18 | 2.24 | 1.74 | 1.63 | -0.27 | -0.25 | 0.12 | 1.718 | 0.544 | 47.41 | 10.6 |
| 8.7 | 2.48 | 2.42 | 2.75 | -0.04 | 0.05 | 0.09 | 2.26 | 1.72 | 1.67 | -0.26 | -0.24 | 0.22 | 1.691 | 0.557 | 49.15 | 10.5 |
| 8.8 | 2.31 | 2.38 | 2.74 | 0.00 | 0.10 | -0.04 | 2.09 | 1.74 | 1.65 | -0.30 | -0.16 | 0.19 | 1.666 | 0.548 | 48.85 | 10.2 |
| 8.9 | 2.35 | 2.28 | 2.71 | 0.05 | 0.07 | -0.05 | 1.94 | 1.71 | 1.74 | -0.30 | -0.12 | 0.10 | 1.656 | 0.542 | 48.91 | 10.0 |
| 9.0 | 2.37 | 2.27 | 2.55 | 0.12 | 0.04 | -0.03 | 1.92 | 1.63 | 1.74 | -0.28 | -0.11 | 0.12 | 1.639 | 0.538 | 49.05 | 9.7 |
| 9.1 | 2.39 | 2.24 | 2.51 | 0.16 | 0.04 | -0.11 | 1.85 | 1.61 | 1.61 | -0.22 | -0.14 | 0.10 | 1.628 | 0.519 | 47.88 | 9.4 |
| 9.2 | 2.47 | 2.24 | 2.58 | 0.15 | 0.09 | -0.13 | 1.90 | 1.55 | 1.59 | -0.16 | -0.14 | 0.01 | 1.641 | 0.511 | 47.63 | 9.3 |
| 9.3 | 2.37 | 2.23 | 2.56 | 0.14 | 0.12 | -0.06 | 2.02 | 1.55 | 1.62 | -0.17 | -0.10 | -0.07 | 1.634 | 0.530 | 49.94 | 9.5 |
| 9.4 | 2.19 | 2.17 | 2.54 | 0.18 | 0.11 | 0.03 | 1.93 | 1.51 | 1.58 | -0.15 | -0.01 | -0.06 | 1.604 | 0.521 | 49.68 | 9.1 |
| 9.5 | 2.22 | 2.15 | 2.56 | 0.19 | 0.03 | 0.09 | 1.75 | 1.38 | 1.57 | -0.09 | -0.01 | 0.02 | 1.597 | 0.490 | 47.22 | 8.6 |
| 9.6 | 2.27 | 2.24 | 2.57 | 0.18 | 0.01 | 0.04 | 1.75 | 1.29 | 1.57 | -0.07 | -0.05 | 0.09 | 1.608 | 0.477 | 46.45 | 8.5 |
| 9.7 | 2.25 | 2.32 | 2.58 | 0.20 | 0.01 | -0.02 | 1.68 | 1.25 | 1.53 | -0.03 | -0.07 | 0.08 | 1.611 | 0.461 | 45.36 | 8.4 |
| 9.8 | 2.32 | 2.40 | 2.68 | 0.18 | 0.02 | -0.02 | 1.63 | 1.23 | 1.51 | 0.03 | -0.07 | 0.05 | 1.633 | 0.446 | 44.28 | 8.4 |
| 9.9 | 2.36 | 2.50 | 2.77 | 0.14 | 0.01 | 0.01 | 1.63 | 1.21 | 1.60 | 0.07 | -0.07 | 0.04 | 1.656 | 0.447 | 44.87 | 8.7 |
| 10.0 | 2.42 | 2.61 | 2.77 | 0.07 | 0.01 | 0.02 | 1.57 | 1.29 | 1.70 | 0.07 | -0.09 | 0.09 | 1.676 | 0.454 | 45.97 | 9.0 |
| 10.1 | 2.59 | 2.61 | 2.72 | 0.06 | 0.00 | -0.03 | 1.63 | 1.36 | 1.78 | 0.04 | -0.10 | 0.12 | 1.692 | 0.469 | 48.04 | 9.4 |
| 10.2 | 2.58 | 2.69 | 2.71 | 0.05 | 0.00 | -0.07 | 1.77 | 1.37 | 1.77 | 0.05 | -0.13 | 0.10 | 1.700 | 0.481 | 49.73 | 9.6 |
| 10.3 | 2.55 | 2.72 | 2.76 | 0.03 | 0.03 | -0.09 | 1.80 | 1.51 | 1.84 | 0.06 | -0.20 | 0.10 | 1.711 | 0.502 | 52.36 | 10.0 |
| 10.4 | 2.59 | 2.64 | 2.71 | 0.00 | 0.12 | -0.13 | 1.82 | 1.52 | 1.94 | 0.04 | -0.22 | 0.08 | 1.706 | 0.516 | 54.41 | 10.1 |
| 10.5 | 2.59 | 2.69 | 2.61 | 0.00 | 0.21 | -0.16 | 1.94 | 1.48 | 1.94 | 0.02 | -0.16 | 0.03 | 1.704 | 0.523 | 55.71 | 10.2 |
| 10.6 | 2.54 | 2.81 | 2.70 | 0.00 | 0.21 | -0.16 | 1.95 | 1.50 | 1.88 | 0.01 | -0.06 | -0.02 | 1.717 | 0.517 | 55.57 | 10.3 |
| 10.7 | 2.55 | 2.89 | 2.77 | 0.01 | 0.17 | -0.14 | 2.02 | 1.64 | 2.06 | 0.00 | -0.04 | -0.06 | 1.742 | 0.547 | 59.31 | 10.9 |
| 10.8 | 2.50 | 2.88 | 2.66 | 0.00 | 0.20 | -0.08 | 2.07 | 1.75 | 2.19 | 0.01 | -0.04 | -0.10 | 1.735 | 0.577 | 63.16 | 11.3 |
| 10.9 | 2.49 | 2.85 | 2.57 | -0.01 | 0.22 | -0.03 | 2.09 | 1.85 | 2.23 | -0.01 | 0.04 | -0.03 | 1.730 | 0.595 | 65.70 | 11.4 |
| 11.0 | 2.44 | 2.84 | 2.48 | 0.02 | 0.16 | -0.09 | 2.17 | 1.89 | 2.24 | -0.03 | 0.12 | 0.00 | 1.721 | 0.610 | 68.06 | 11.5 |
| 11.1 | 2.41 | 2.87 | 2.45 | 0.03 | 0.05 | -0.14 | 2.17 | 1.98 | 2.23 | 0.00 | 0.13 | -0.02 | 1.721 | 0.618 | 69.56 | 11.6 |
| 11.2 | 2.38 | 2.87 | 2.45 | 0.00 | 0.02 | -0.18 | 2.23 | 2.10 | 2.25 | 0.01 | 0.05 | -0.10 | 1.724 | 0.636 | 72.23 | 11.9 |
| 11.3 | 2.33 | 2.83 | 2.45 | 0.01 | 0.05 | -0.14 | 2.26 | 2.22 | 2.32 | -0.02 | 0.03 | -0.18 | 1.723 | 0.658 | 75.40 | 12.2 |
| 11.4 | 2.29 | 2.77 | 2.38 | 0.04 | 0.05 | -0.10 | 2.30 | 2.31 | 2.42 | 0.03 | 0.06 | -0.23 | 1.716 | 0.684 | 78.98 | 12.5 |
| 11.5 | 2.23 | 2.73 | 2.24 | 0.00 | -0.01 | 0.00 | 2.31 | 2.43 | 2.45 | 0.05 | 0.04 | -0.28 | 1.702 | 0.705 | 82.17 | 12.7 |
| 11.6 | 2.21 | 2.60 | 2.16 | -0.02 | -0.01 | 0.12 | 2.33 | 2.56 | 2.40 | 0.04 | 0.00 | -0.24 | 1.686 | 0.721 | 84.74 | 12.8 |
| 11.7 | 2.17 | 2.45 | 2.17 | -0.06 | 0.02 | 0.16 | 2.36 | 2.61 | 2.36 | 0.06 | -0.01 | -0.14 | 1.674 | 0.730 | 86.63 | 12.9 |
| 11.8 | 2.13 | 2.30 | 2.19 | -0.12 | 0.02 | 0.15 | 2.38 | 2.62 | 2.44 | 0.00 | 0.02 | -0.10 | 1.662 | 0.747 | 89.28 | 13.0 |
| 11.9 | 2.10 | 2.24 | 2.12 | -0.09 | -0.05 | 0.14 | 2.39 | 2.51 | 2.49 | -0.07 | -0.01 | -0.05 | 1.647 | 0.747 | 90.15 | 12.9 |
| 12.0 | 2.09 | 2.30 | 2.09 | -0.03 | -0.02 | 0.11 | 2.44 | 2.59 | 2.54 | -0.11 | -0.09 | -0.04 | 1.656 | 0.762 | 92.65 | 13.2 |
| 12.1 | 2.06 | 2.18 | 1.96 | 0.04 | 0.06 | 0.13 | 2.49 | 2.70 | 2.64 | -0.05 | -0.11 | -0.06 | 1.643 | 0.794 | 97.43 | 13.7 |
| 12.2 | 2.02 | 2.03 | 1.82 | -0.02 | 0.09 | 0.18 | 2.60 | 2.73 | 2.57 | 0.02 | -0.06 | 0.00 | 1.618 | 0.814 | 100.64 | 13.9 |
| 12.3 | 1.85 | 1.92 | 1.83 | -0.09 | 0.08 | 0.14 | 2.67 | 2.66 | 2.54 | 0.00 | -0.02 | 0.09 | 1.595 | 0.823 | 102.58 | 13.9 |
| 12.4 | 1.73 | 1.90 | 1.77 | -0.11 | 0.06 | 0.03 | 2.61 | 2.63 | 2.64 | -0.06 | -0.05 | 0.11 | 1.578 | 0.832 | 104.54 | 14.0 |
| 12.5 | 1.70 | 1.86 | 1.61 | -0.09 | 0.12 | -0.01 | 2.60 | 2.64 | 2.63 | -0.13 | -0.04 | 0.03 | 1.560 | 0.842 | 106.61 | 14.1 |
| 12.6 | 1.58 | 1.83 | 1.53 | -0.04 | 0.11 | 0.03 | 2.64 | 2.68 | 2.57 | -0.14 | 0.03 | -0.01 | 1.542 | 0.854 | 109.02 | 14.2 |
| 12.7 | 1.46 | 1.72 | 1.46 | -0.01 | 0.05 | 0.05 | 2.58 | 2.74 | 2.51 | -0.14 | 0.03 | 0.02 | 1.514 | 0.863 | 111.08 | 14.3 |
| 12.8 | 1.41 | 1.59 | 1.44 | 0.02 | 0.05 | 0.02 | 2.51 | 2.72 | 2.46 | -0.14 | -0.02 | 0.04 | 1.490 | 0.860 | 111.59 | 14.1 |
| 12.9 | 1.39 | 1.51 | 1.42 | 0.02 | 0.07 | 0.00 | 2.48 | 2.65 | 2.45 | -0.13 | -0.01 | 0.01 | 1.474 | 0.857 | 112.08 | 14.0 |
| 13.0 | 1.34 | 1.49 | 1.37 | 0.05 | 0.06 | 0.01 | 2.49 | 2.58 | 2.46 | -0.14 | -0.01 | 0.00 | 1.461 | 0.858 | 113.08 | 14.0 |
| 13.1 | 1.23 | 1.53 | 1.28 | 0.08 | 0.07 | 0.00 | 2.47 | 2.61 | 2.43 | -0.12 | -0.02 | -0.01 | 1.448 | 0.865 | 114.84 | 14.1 |
| 13.2 | 1.15 | 1.43 | 1.26 | 0.07 | 0.09 | 0.01 | 2.35 | 2.71 | 2.39 | -0.09 | -0.04 | 0.00 | 1.427 | 0.869 | 116.31 | 14.1 |
| 13.3 | 1.18 | 1.29 | 1.21 | 0.06 | 0.14 | -0.05 | 2.27 | 2.73 | 2.40 | -0.10 | -0.01 | -0.02 | 1.411 | 0.875 | 117.94 | 14.2 |
| 13.4 | 1.15 | 1.10 | 1.11 | 0.07 | 0.13 | -0.02 | 2.26 | 2.66 | 2.37 | -0.14 | 0.04 | -0.11 | 1.378 | 0.881 | 119.72 | 14.3 |
| 13.5 | 1.12 | 1.04 | 1.05 | 0.14 | 0.11 | 0.07 | 2.21 | 2.51 | 2.31 | -0.13 | 0.05 | -0.09 | 1.350 | 0.868 | 118.72 | 14.0 |
| 13.6 | 1.09 | 1.03 | 0.98 | 0.16 | 0.10 | 0.06 | 2.13 | 2.44 | 2.21 | -0.09 | 0.06 | -0.03 | 1.326 | 0.852 | 117.45 | 13.6 |
| 13.7 | 1.13 | 1.04 | 0.99 | 0.17 | 0.07 | 0.03 | 2.07 | 2.40 | 2.11 | -0.05 | 0.07 | -0.07 | 1.320 | 0.830 | 115.32 | 13.1 |
| 13.8 | 1.16 | 0.97 | 0.98 | 0.14 | 0.06 | 0.08 | 2.05 | 2.38 | 2.07 | -0.01 | 0.06 | -0.10 | 1.312 | 0.827 | 115.61 | 13.0 |
| 13.9 | 1.18 | 0.93 | 0.96 | 0.13 | 0.07 | 0.12 | 2.06 | 2.29 | 1.98 | 0.00 | 0.06 | -0.08 | 1.298 | 0.813 | 114.50 | 12.7 |
| 14.0 | 1.17 | 0.92 | 1.00 | 0.10 | 0.06 | 0.14 | 2.05 | 2.24 | 1.91 | 0.01 | 0.08 | -0.05 | 1.293 | 0.799 | 113.41 | 12.4 |
| 14.1 | 1.20 | 0.90 | 1.04 | 0.09 | 0.04 | 0.16 | 2.03 | 2.18 | 1.86 | 0.00 | 0.07 | -0.02 | 1.289 | 0.784 | 112.07 | 12.0 |
| 14.2 | 1.21 | 0.93 | 1.10 | 0.09 | 0.03 | 0.17 | 2.09 | 2.13 | 1.82 | -0.02 | 0.07 | 0.00 | 1.297 | 0.775 | 111.60 | 11.8 |
| 14.3 | 1.13 | 0.94 | 1.14 | 0.12 | 0.02 | 0.17 | 2.09 | 2.11 | 1.81 | -0.02 | 0.08 | 0.04 | 1.293 | 0.775 | 112.36 | 11.8 |
| 14.5 | 1.18 | 0.92 | 1.32 | 0.10 | -0.02 | 0.12 | 2.04 | 2.14 | 1.85 | 0.02 | -0.01 | 0.09 | 1.313 | 0.766 | 112.55 | 11.6 |
| 15.0 | 1.07 | 0.88 | 1.17 | 0.15 | 0.10 | 0.09 | 2.16 | 1.87 | 2.06 | -0.04 | 0.01 | 0.10 | 1.288 | 0.788 | 119.73 | 12.1 |
| 15.5 | 1.00 | 0.91 | 1.05 | 0.13 | 0.15 | 0.06 | 2.02 | 1.90 | 2.13 | 0.12 | 0.15 | 0.18 | 1.271 | 0.793 | 124.57 | 12.2 |
| 16.0 | 0.76 | 0.84 | 0.77 | 0.02 | -0.03 | -0.03 | 2.13 | 1.93 | 2.11 | 0.21 | 0.20 | 0.15 | 1.224 | 0.841 | 136.39 | 13.3 |
| 16.5 | 0.51 | 0.65 | 0.62 | -0.05 | -0.07 | -0.09 | 2.10 | 1.82 | 1.91 | 0.10 | 0.17 | 0.11 | 1.146 | 0.848 | 141.78 | 13.9 |
| 17.0 | 0.38 | 0.65 | 0.61 | -0.01 | -0.07 | -0.08 | 1.79 | 1.80 | 1.86 | 0.06 | 0.15 | 0.06 | 1.105 | 0.822 | 141.68 | 13.5 |
| 17.5 | 0.31 | 0.63 | 0.52 | -0.03 | -0.14 | -0.11 | 1.65 | 1.78 | 1.74 | 0.04 | 0.02 | 0.04 | 1.069 | 0.807 | 143.21 | 13.5 |
| 18.0 | 0.41 | 0.44 | 0.46 | -0.03 | -0.11 | -0.14 | 1.48 | 1.75 | 1.71 | 0.02 | 0.00 | 0.03 | 1.035 | 0.796 | 145.21 | 13.4 |
| 18.5 | 0.52 | 0.40 | 0.39 | -0.03 | -0.12 | -0.12 | 1.52 | 1.72 | 1.68 | 0.05 | -0.06 | -0.04 | 1.032 | 0.795 | 149.03 | 13.4 |
| 19.0 | 0.38 | 0.22 | 0.27 | -0.08 | -0.03 | -0.08 | 1.53 | 1.62 | 1.69 | 0.06 | -0.08 | -0.03 | 0.982 | 0.820 | 157.92 | 14.7 |
| 19.5 | 0.30 | 0.18 | 0.08 | -0.08 | -0.01 | -0.06 | 1.46 | 1.59 | 1.57 | -0.02 | -0.05 | -0.08 | 0.931 | 0.826 | 163.26 | 15.7 |
| 20.0 | 0.16 | 0.06 | 0.00 | 0.00 | 0.03 | -0.03 | 1.52 | 1.44 | 1.34 | -0.02 | -0.10 | -0.08 | 0.869 | 0.825 | 167.14 | 16.8 |
| 20.5 | 0.06 | -0.01 | -0.04 | -0.04 | 0.02 | -0.01 | 1.32 | 1.25 | 1.18 | -0.01 | -0.03 | -0.08 | 0.791 | 0.790 | 164.06 | 17.5 |
| 21.0 | 0.00 | 0.00 | 0.01 | 0.00 | 0.05 | 0.05 | 1.17 | 1.12 | 1.03 | 0.01 | 0.01 | -0.07 | 0.746 | 0.743 | 158.16 | 17.1 |
| 21.5 | 0.01 | -0.04 | 0.08 | 0.00 | 0.02 | 0.06 | 1.03 | 1.03 | 0.94 | 0.02 | -0.01 | -0.04 | 0.715 | 0.701 | 152.83 | 16.7 |
| 22.0 | -0.01 | 0.00 | 0.08 | -0.02 | 0.02 | 0.04 | 0.91 | 0.88 | 0.88 | -0.01 | 0.00 | 0.02 | 0.677 | 0.657 | 146.53 | 16.6 |
| 22.5 | 0.07 | 0.01 | 0.11 | -0.01 | 0.00 | 0.00 | 0.76 | 0.78 | 0.82 | -0.01 | 0.01 | 0.00 | 0.655 | 0.602 | 137.26 | 15.6 |
| 23.0 | 0.09 | 0.07 | 0.10 | -0.01 | 0.00 | -0.01 | 0.71 | 0.72 | 0.75 | 0.01 | -0.01 | 0.00 | 0.641 | 0.569 | 132.58 | 15.0 |
| 23.5 | 0.15 | 0.10 | 0.11 | 0.00 | 0.01 | 0.00 | 0.67 | 0.66 | 0.67 | -0.03 | 0.00 | -0.01 | 0.631 | 0.528 | 125.83 | 14.1 |
| 24.0 | 0.17 | 0.13 | 0.16 | 0.00 | -0.01 | -0.02 | 0.65 | 0.63 | 0.62 | -0.02 | 0.00 | -0.01 | 0.634 | 0.499 | 121.30 | 13.1 |
| 24.5 | 0.19 | 0.15 | 0.19 | 0.00 | 0.00 | 0.01 | 0.62 | 0.56 | 0.60 | 0.00 | 0.00 | -0.01 | 0.630 | 0.470 | 116.68 | 12.4 |

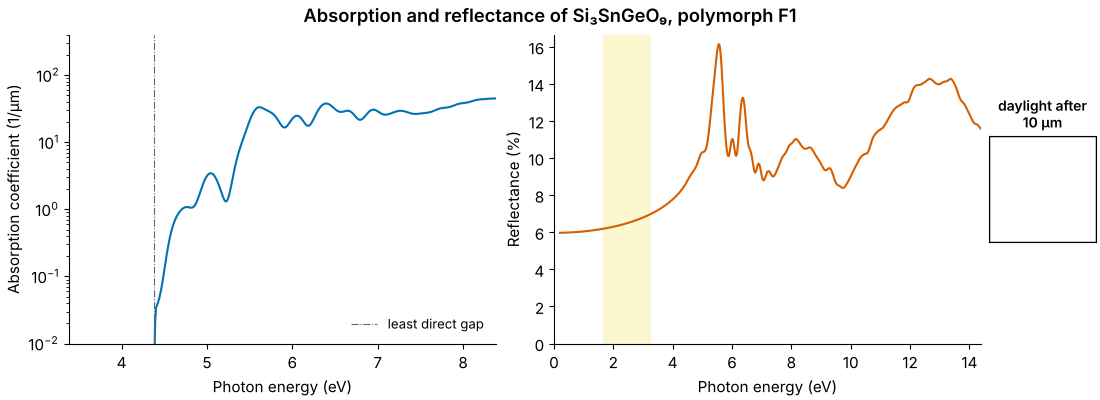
Ordering F1-28 (P1). The absorption coefficient of the mean permittivity (left), and the reflectance face on as a mean over polarisations, smoothed by 0.05 eV (middle), moved up by 0.82 eV to HSE06's gap. Yellow marks the visible range. The square is the colour of daylight after 10 µm of the crystal, with no loss to reflection.

Daylight that has passed 10 µm of the crystal has the CIELAB coordinates L* 100, a* 0, b* 0, which is colourless. With no shift it has L* 100, a* 0, b* 0, which is colourless. Daylight and the eye are the CIE's standards, D65 and the observer of 1931. Excitons, which are left out, absorb below the gap, and so could colour it.

These are the most prominent peaks of the mean ε₂ between bands below 14 eV, after smoothing by 0.1 eV. The shares are those of the transitions within 0.25 eV of each, by the shells on which they start and end.

| Energy (eV) | ε₂ | Largest shares |
| --- | --- | --- |
| 5.62 | 1.97 | O p → Sn p 21%, O p → O p 12% and Sn s → Sn p 11% |
| 6.40 | 1.83 | O p → Sn p 23%, O p → O p 16% and Sn s → Sn p 9% |
| 8.66 | 1.86 | O p → Sn p 30%, O p → O p 23% and O p → O s 11% |
| 12.48 | 2.63 | O p → O p 29%, O p → Si p 12% and O p → Ge p 9% |

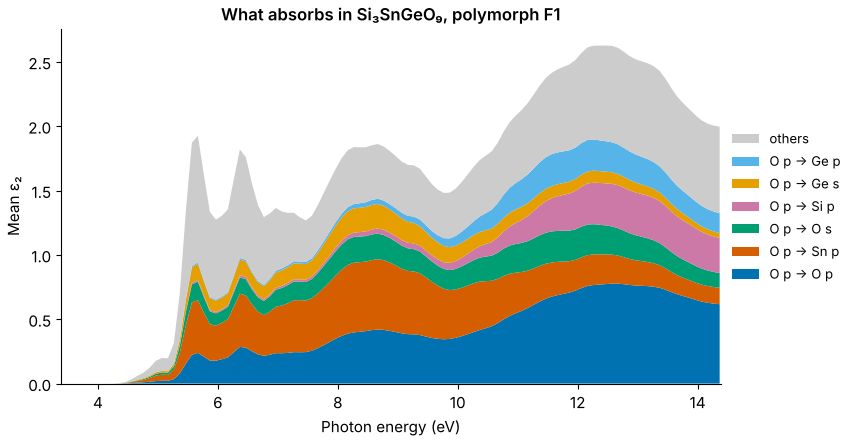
Ordering F1-28 (P1). The mean ε₂, moved up by 0.82 eV to HSE06's gap, smoothed by 0.1 eV and split by the shells on which its transitions start and end. The shares are those at the coarser mesh's points, by the states' weights in the atoms' spheres.

#### Energy loss and films

A fast electron loses energy in proportion to −Im(1/ε), which peaks at a plasmon, where ε₁ passes through zero. A peak at which ε₁ stays far from zero comes from transitions between bands, and the main plasmon can lie above the range shown. Local fields, which are left out, move such peaks, and transitions above 30 eV count here only by their static part. The curve is highest near the end of its range, and isn't reliable there, since local fields can damp such a rise strongly and the calculated bands are running out.

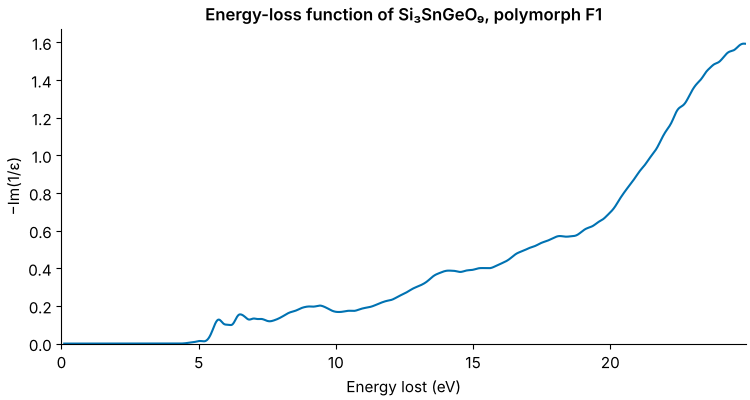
Ordering F1-28 (P1). The loss function of the mean permittivity, as fast electrons would see it at small angles, moved up by 0.82 eV to HSE06's gap, smoothed by 0.1 eV.

A free-standing film of thickness d passes the share |(1 − r²) e^(iδ) / (1 − r² e^(2iδ))|² of the light, with r = (√ε − 1)/(√ε + 1) and δ = 2π √ε d/λ. The table gives it in %, for the mean permittivity.

| Wavelength (nm) | 50 nm | 200 nm | 1000 nm |
| --- | --- | --- | --- |
| 193 | 14.0 | 0.1 | 0.0 |
| 248 | 72.0 | 45.6 | 3.4 |
| 355 | 75.0 | 99.3 | 86.5 |
| 405 | 77.1 | 82.1 | 76.8 |
| 486 | 81.0 | 79.1 | 99.0 |
| 589 | 85.1 | 95.3 | 82.9 |
| 656 | 87.2 | 99.9 | 98.1 |
| 1064 | 94.3 | 80.8 | 97.0 |
| 1550 | 97.1 | 79.5 | 95.9 |
| 2500 | 98.9 | 87.2 | 83.9 |

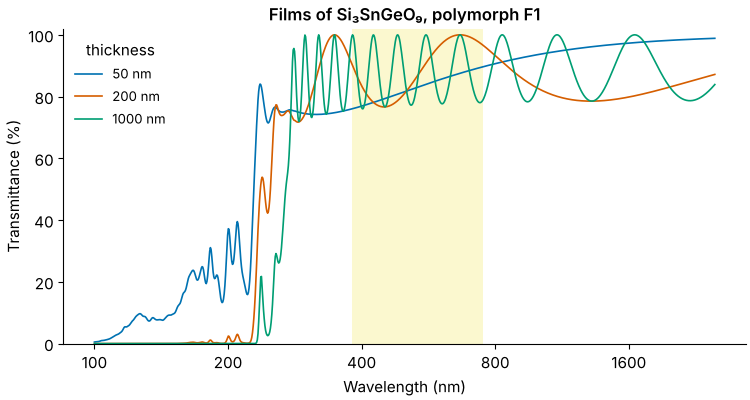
Ordering F1-28 (P1). The transmittance of free-standing films of fine grains, with their interference fringes, moved up by 0.82 eV to HSE06's gap. Yellow marks the visible range.

#### Refractive index

Under the gap the principal indices are the roots of the tensor's eigenvalues, and the birefringence is the greatest less the least. The lattice's part, which lowers the index in the infrared, is left out.

| Wavelength (nm) | Least | Middle | Greatest | Mean | Birefringence |
| --- | --- | --- | --- | --- | --- |
| 355 | 1.702 | 1.736 | 1.759 | 1.732 | 0.056 |
| 405 | 1.683 | 1.711 | 1.730 | 1.708 | 0.047 |
| 486 | 1.665 | 1.689 | 1.705 | 1.687 | 0.040 |
| 589 | 1.653 | 1.675 | 1.690 | 1.673 | 0.036 |
| 656 | 1.649 | 1.670 | 1.684 | 1.667 | 0.035 |
| 1064 | 1.638 | 1.656 | 1.669 | 1.654 | 0.031 |
| 1550 | 1.634 | 1.652 | 1.664 | 1.650 | 0.030 |
| 2500 | 1.632 | 1.650 | 1.662 | 1.648 | 0.030 |
| 5000 | 1.631 | 1.649 | 1.661 | 1.647 | 0.030 |

The Abbe number is (n₅₈₉ − 1)/(n₄₈₆ − n₆₅₆) = 0.6727/0.01928 = 35. Infrared phonons and excitons, which are missing, would both lower it.

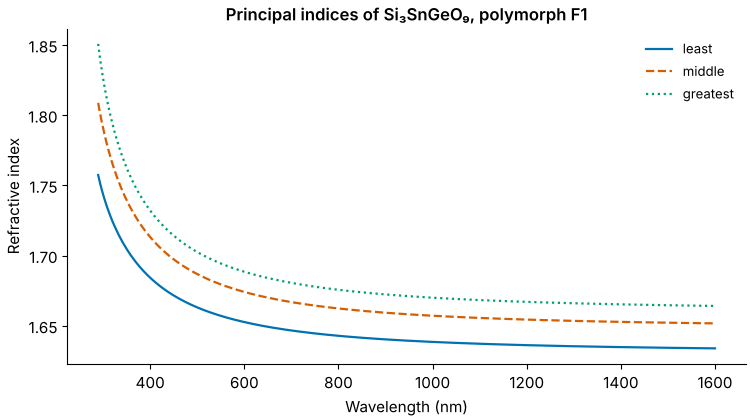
Ordering F1-28 (P1). The three principal refractive indices where the crystal doesn't absorb by direct transitions, moved up by 0.82 eV to HSE06's gap. The lattice's part is left out.

Up to 3.29 eV the mean permittivity fits Sellmeier's form n² = 1.8265 + 0.8849 λ²/(λ² − 0.03098), with λ in µm, and misses by 1.1e-04 as a root mean square. From it come the group index, n − λ dn/dλ, and the dispersion of the group velocity, λ³/(2πc²) d²n/dλ². The lattice's part, which turns the dispersion negative in the infrared, is left out.

| Wavelength (nm) | Index | Group index | Dispersion (fs²/mm) |
| --- | --- | --- | --- |
| 405 | 1.708 | 1.857 | 410 |
| 486 | 1.687 | 1.778 | 278 |
| 589 | 1.673 | 1.730 | 199 |
| 656 | 1.667 | 1.712 | 169 |
| 1064 | 1.654 | 1.670 | 90 |
| 1550 | 1.650 | 1.657 | 59 |
| 2500 | 1.648 | 1.651 | 36 |

#### Excitons

The gap is indirect, so this is the exciton between the two band edges, and not the one that light makes directly. The band structure's run gave the edges' curvatures along x, y and z, as inverse masses in units of the free electron's: 0.483, 0.115, -0.005 for holes and 1.554, 1.186, 0.535 for electrons. Their means are 0.198 and 1.092, so the reduced mass is μ = 1/(0.198 + 1.092) = 0.776. With the electronic permittivity ε = 2.71, the hydrogen model binds an exciton by 13.606 eV × μ/ε² = 1436 meV, at a radius of 0.529 Å × ε/μ = 1.8 Å. That radius is under 8 Å, the least at which the model is trusted here, so the number only says that the exciton is tightly bound.

#### Error bars

Each value was found again from the coarser mesh's spectrum, and with the gap raised by its own error bar. Its error bar is the root of the sum of the two changes' squares. That covers the sampling of the Brillouin zone alone. The last column has each value with r²SCAN+rVV10's own gap, and so shows how much it hangs on the functional. Neither covers excitons, local fields or the lattice's motion.

|  | Finer mesh | Coarser mesh | Gap raised by its error bar | ± | With no shift |
| --- | --- | --- | --- | --- | --- |
| Mean electronic permittivity after the shift | 2.711 | 2.712 | 2.710 | 0.001 | 2.856 |
| Least principal permittivity | 2.660 | 2.660 | 2.659 | 0.001 | 2.793 |
| Greatest principal permittivity | 2.757 | 2.758 | 2.756 | 0.001 | 2.912 |
| Mean index at 589 nm | 1.6727 | 1.6729 | 1.6724 | 0.0004 | 1.7271 |
| Birefringence at 589 nm without local fields | 0.0361 | 0.0365 | 0.0361 | 0.0003 | 0.0468 |
| Abbe number | 34.9 | 34.9 | 35.0 | 0.1 | 25.2 |
| Energy at which absorption first reaches 1 per µm (eV) | 4.705 | 4.730 | 4.711 | 0.026 | 4.052 |
| Absorption 0.5 eV above the least direct gap (1/µm) | 1.32 | 1.78 | 1.33 | 0.46 | 1.09 |
| Absorption 1 eV above the least direct gap (1/µm) | 7.88 | 15.54 | 7.90 | 7.66 | 6.64 |
| Reflectance at 589 nm (%) | 6.34 | 6.34 | 6.33 | 0.01 | 7.11 |

The error bar of HSE06's gaps is the 0.0059 eV between its two meshes, and covers the mesh alone.

### Ordering F1-1 (P-1)

#### Set-up

The cell has 56 atoms, and these vectors in Å, which fix the axes x, y and z and all fractional coordinates: a₁ = (4.9860, -0.0161, -0.0205); a₂ = (-0.3854, 8.1966, -0.0221); a₃ = (-0.9510, -1.8044, 19.3589). The ground state is that of r²SCAN+rVV10 in VASP, at 600 eV on a 4×2×1 mesh, with 376 valence electrons.

```
       N       E                     dE             d eps       ncg     rms          rms(c)
DAV:   1    -0.603809004280E+03   -0.60381E+03   -0.11162E+01  5488   0.289E+01    0.675E+00
DAV:   2    -0.603947282348E+03   -0.13828E+00   -0.16770E+00  5744   0.808E+00    0.673E+00
DAV:   3    -0.603956386480E+03   -0.91041E-02   -0.18360E-01  5752   0.219E+00    0.558E+00
DAV:   4    -0.603968259893E+03   -0.11873E-01   -0.23741E-01  5696   0.317E+00    0.181E+00
DAV:   5    -0.603961210130E+03    0.70498E-02   -0.31751E-02  5632   0.187E+00    0.797E-01
DAV:   6    -0.603961628258E+03   -0.41813E-03   -0.18014E-02  5744   0.703E-01    0.259E-01
DAV:   7    -0.603961481682E+03    0.14658E-03   -0.21951E-03  5760   0.397E-01    0.193E-01
DAV:   8    -0.603961487922E+03   -0.62404E-05   -0.76652E-04  5424   0.142E-01    0.113E-01
DAV:   9    -0.603961495508E+03   -0.75859E-05   -0.10391E-04  3008   0.151E-01
   1 F= -.60396150E+03 E0= -.60396150E+03  d E =-.718013E-22
```

Its density was then held while many empty bands were found on other meshes. ε₂ is the sum of the squared dipoles of all the vertical transitions at each energy, broadened by Gaussians of 0.1 eV, since tetrahedra need too much memory in so large a cell. This treats electrons and holes as independent, so it has no excitons, no local fields and no transitions that need a phonon. These are the optical run's main settings.

```
ENCUT = 600
NBANDS = 414
ISMEAR = 0
SIGMA = 0.1
METAGGA = R2SCAN
LUSE_VDW = True
BPARAM = 11.95
CPARAM = 0.0093
ICHARG = 11
LOPTICS = True
OMEGAMAX = 120
NEDOS = 12001
CSHIFT = 1e-06
```

#### Convergence

On the 4×2×1 mesh VASP's real part begins with the static tensor:

```
  frequency dependent      REAL DIELECTRIC FUNCTION (independent particle, no local field effects) density-density
     E(ev)        X           Y           Z
    0.000000    2.819716    2.894361    2.873996
```

On the 5×3×2 mesh VASP's real part begins with the static tensor:

```
  frequency dependent      REAL DIELECTRIC FUNCTION (independent particle, no local field effects) density-density
     E(ev)        X           Y           Z
    0.000000    2.819792    2.892919    2.873870
```

| Mesh | Distinct points | Bands | Complete to (eV) | Least direct gap (eV) | ε₁(0) along x | Along y | Along z | Mean |
| --- | --- | --- | --- | --- | --- | --- | --- | --- |
| 4×2×1 | 6 | 416 | 24.22 | 3.388 | 2.820 | 2.894 | 2.874 | 2.863 |
| 5×3×2 | 16 | 416 | 24.33 | 3.388 | 2.820 | 2.893 | 2.874 | 2.862 |

A run is complete up to its top band's lowest level, measured from the valence top. VASP rounds the number of bands up to suit its processors, so two meshes can have unlike numbers. The finer mesh is the one used from here on. As a check, the static limit was also summed directly from the dipoles at the mesh's points, as ε = 1 + (8π e²/V) Σ w r²/ΔE, where r² is the squared dipole as a mean over x, y and z, with e² = 14.400 eV Å, V = 790.68 Å³ and w each point's weight with its spins. That gives 2.862, against 2.862 from VASP. Up to 22 eV, where both runs are complete, this sum is 2.767 on the coarser mesh and 2.766 on the finer. The table shows how this sum and the oscillator strengths build up with the transitions' energy.

| Up to (eV) | ε₁(0) so far | Electrons' worth of strength |
| --- | --- | --- |
| 4 | 1.005 | 0.04 |
| 5 | 1.127 | 1.61 |
| 6 | 1.296 | 4.58 |
| 7 | 1.429 | 7.79 |
| 8 | 1.574 | 12.47 |
| 9 | 1.696 | 17.49 |
| 10 | 1.813 | 23.58 |
| 11 | 1.951 | 32.28 |
| 12 | 2.096 | 43.32 |
| 14 | 2.314 | 64.21 |
| 16 | 2.483 | 86.03 |
| 18 | 2.611 | 107.21 |
| 20 | 2.709 | 127.22 |
| 22 | 2.766 | 141.63 |
| 24 | 2.802 | 152.53 |
| 26 | 2.828 | 161.70 |
| 28 | 2.841 | 167.33 |
| 30 | 2.847 | 169.83 |
| all | 2.862 | 181.87 |

A complete set of bands would give about the cell's 376 electrons, so 194 are missing, all in transitions above 24.33 eV. One electron's strength at the energy ΔE adds (4π e² ħ²/mV)/ΔE² = 1.74 eV²/ΔE² to the static permittivity. So the permittivity here is too low, by at most 194 × 1.74/24.33² = 0.57, and by less as far as those transitions lie higher.

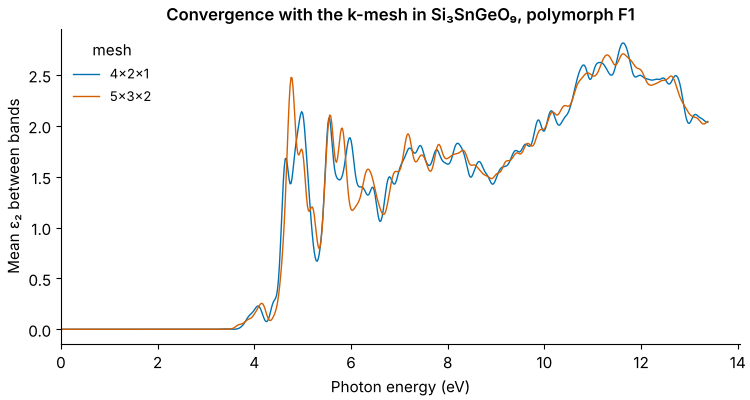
Ordering F1-1 (P-1). The mean ε₂ of transitions between bands on each k-mesh, as calculated, with no shift and no further smoothing.

#### The gap

The band edges were sought on the finer mesh and in a further run at the held density, at Γ and at the band edges' own points. These are VASP's levels in eV round the gap, where the edges and the least direct gap lie.

```
 k-point     2 :       0.4000    0.3333    0.5000
  band No.  band energies     occupation
    187       2.3103      2.00000
    188       2.3138      2.00000
    189       6.4186      0.00000
    190       6.4690      0.00000
 k-point     1 :       0.0000    0.0000    0.0000
  band No.  band energies     occupation
    187       2.1039      2.00000
    188       2.1166      2.00000
    189       5.5041      0.00000
    190       6.0583      0.00000
```

So r²SCAN+rVV10 has the valence top at (0.4, 0.333, 0.5) and the conduction bottom at Γ, and its gap is 5.5041 − 2.3138 = 3.190 eV. The least direct gap is 3.388 eV, at Γ.

A semilocal functional tends to make gaps too narrow, so the levels were calculated again in the hybrid HSE06. A gap needs fewer k-points than a spectrum does. It was run at 500 eV on a 3×2×1 mesh, with the band edges' own points added at no weight where the mesh lacks them. r²SCAN was run first with the same settings and no rVV10, to give the starting orbitals and a gap to compare with.

```
 k-point     5 :       0.4000    0.3333    0.5000
  band No.  band energies     occupation
    187       2.3267      2.00000
    188       2.3302      2.00000
    189       6.4731      0.00000
    190       6.5239      0.00000
 k-point     1 :       0.0000    0.0000    0.0000
  band No.  band energies     occupation
    187       2.1233      2.00000
    188       2.1359      2.00000
    189       5.5684      0.00000
    190       6.1152      0.00000
```

Its gap is 5.5684 − 2.3302 = 3.238 eV, and its least direct gap among these few points 3.433 eV. The hybrid then took these settings and cycles.

```
ENCUT = 500
NBANDS = 208
GGA = PE
LHFCALC = True
HFSCREEN = 0.20787
PRECFOCK = Fast
```

```
       N       E                     dE             d eps       ncg     rms          rms(c)
DAV:   1    -0.503735525009E+03   -0.50374E+03   -0.68572E+00  3616   0.218E+01    0.545E+00
DAV:   2    -0.503866030642E+03   -0.13051E+00   -0.10654E+00  3792   0.510E+00    0.384E+00
DAV:   3    -0.503866737094E+03   -0.70645E-03   -0.69068E-02  4080   0.148E+00    0.310E+00
DAV:   4    -0.503866477475E+03    0.25962E-03   -0.13902E-02  3712   0.639E-01    0.239E+00
DAV:   5    -0.503866520784E+03   -0.43308E-04   -0.21283E-03  1680   0.294E-01    0.182E+00
DAV:   6    -0.503866436991E+03    0.83793E-04   -0.93776E-04  1408   0.344E-01    0.137E+00
DAV:   7    -0.503866369372E+03    0.67619E-04   -0.70170E-04  1280   0.374E-01
   1 F= -.50386637E+03 E0= -.50386637E+03  d E =-.837035E-24
```

These are its levels at every point that was run.

```
 k-point     1 :       0.0000    0.0000    0.0000
  band No.  band energies     occupation
    187       1.7401      2.00000
    188       1.7502      2.00000
    189       5.9238      0.00000
    190       6.4420      0.00000
 k-point     2 :       0.3333    0.0000    0.0000
  band No.  band energies     occupation
    187       1.8877      2.00000
    188       1.8905      2.00000
    189       6.6985      0.00000
    190       6.8196      0.00000
 k-point     3 :       0.0000    0.5000    0.0000
  band No.  band energies     occupation
    187       1.7138      2.00000
    188       1.7219      2.00000
    189       6.3814      0.00000
    190       6.4174      0.00000
 k-point     4 :       0.3333    0.5000    0.0000
  band No.  band energies     occupation
    187       1.8915      2.00000
    188       1.8991      2.00000
    189       6.7571      0.00000
    190       6.8193      0.00000
 k-point     5 :       0.4000    0.3333    0.5000
  band No.  band energies     occupation
    187       1.9009      2.00000
    188       1.9037      2.00000
    189       6.7621      0.00000
    190       6.8011      0.00000
```

The valence top lies at (0.4, 0.333, 0.5) and the conduction bottom at Γ, so the gap is 5.9238 − 1.9037 = 4.020 eV. Among these points the least direct gap is 4.174 eV, at Γ. At the same settings the hybrid thus changes the gap by +0.782 eV. Those settings, with no rVV10, a lower cutoff and fewer points, take the gap from r²SCAN+rVV10's 3.190 to 3.238 eV, which no error bar here covers. Against the gap of the spectrum's own bands, HSE06's lies 4.0201 − 3.1903 = 0.8298 eV higher. Moving all their empty levels up by that puts their least direct gap at 3.388 + 0.830 = 4.22 eV.

For an error bar both were run again on a 2×1×1 mesh. First r²SCAN, then HSE06:

```
 k-point     3 :       0.4000    0.3333    0.5000
  band No.  band energies     occupation
    187       2.3246      2.00000
    188       2.3281      2.00000
    189       6.4736      0.00000
    190       6.5237      0.00000
 k-point     1 :       0.0000    0.0000    0.0000
  band No.  band energies     occupation
    187       2.1211      2.00000
    188       2.1337      2.00000
    189       5.5724      0.00000
    190       6.1171      0.00000
```

```
 k-point     3 :       0.4000    0.3333    0.5000
  band No.  band energies     occupation
    187       1.9029      2.00000
    188       1.9058      2.00000
    189       6.7603      0.00000
    190       6.7989      0.00000
 k-point     1 :       0.0000    0.0000    0.0000
  band No.  band energies     occupation
    187       1.7271      2.00000
    188       1.7373      2.00000
    189       5.9329      0.00000
    190       6.4475      0.00000
```

Here the gaps are 5.5724 − 2.3281 = 3.244 eV and 5.9329 − 1.9058 = 4.027 eV, so the hybrid's change is +0.783 eV. HSE06's gaps on the two meshes differ by |4.0201 − 4.0271| = 0.0070 eV.

Heavy atoms' orbitals make up part of the band edges, so r²SCAN was also run with spinors and spin–orbit coupling, self-consistently on a 3×2×1 mesh with the band edges' own points added. Without the coupling it gave edges that are already printed above. These are the edges with it, where each level holds one electron.

```
 k-point     5 :       0.4000    0.3333    0.5000
  band No.  band energies     occupation
    373       2.3242      1.00000
    374       2.3242      1.00000
    375       2.3284      1.00000
    376       2.3284      1.00000
    377       6.4528      0.00000
    378       6.4528      0.00000
    379       6.5011      0.00000
    380       6.5011      0.00000
 k-point     1 :       0.0000    0.0000    0.0000
  band No.  band energies     occupation
    373       2.1216      1.00000
    374       2.1216      1.00000
    375       2.1342      1.00000
    376       2.1342      1.00000
    377       5.5630      0.00000
    378       5.5630      0.00000
    379       6.1037      0.00000
    380       6.1037      0.00000
```

The gap goes from 5.5684 − 2.3302 = 3.238 eV to 5.5630 − 2.3284 = 3.235 eV, a change of -0.004 eV. Added to HSE06's gap, that gives 4.02 eV. The spectrum below leaves the coupling out.

#### Which transitions are allowed

A transition's oscillator strength along an axis is f = ΔE |r|² / (ħ²/2m), with r the dipole between its two states, read from VASP's file WAVEDER. It is added up over degenerate levels, for one spin. ħ²/2m is 3.810 eV Å². Here and below, physical constants are CODATA's. V1 is the highest filled band and C1 the lowest empty one. Here a transition counts as allowed if f reaches 0.05 along some axis, as forbidden if it stays under 0.001, and as weak in between. These are the lowest at the points of the further run, among those from at most the 11 highest filled bands to at most the 7 lowest empty ones, with r²SCAN+rVV10's own energies.

At Γ:

| ΔE (eV) | From | To | r² along x, y, z (Å²) | f along x | f along y | f along z | Kind |
| --- | --- | --- | --- | --- | --- | --- | --- |
| 3.388 | V1 (O p 46%, Sn s 29% and Sn p 21%) | C1 (O s 26%, Ge s 25%, O p 24% and Sn p 20%) | 0.0096, 0.0002, 0.0003 | 0.0085 | 0.0002 | 0.0003 | weak |
| 3.400 | V2 (O p 45%, Sn s 30% and Sn p 21%) | C1 (O s 26%, Ge s 25%, O p 24% and Sn p 20%) | 0.0000, 0.0000, 0.0000 | 0.0000 | 0.0000 | 0.0000 | forbidden |
| 3.942 | V1 (O p 46%, Sn s 29% and Sn p 21%) | C2 (Sn p 38%, O p 25%, O s 16% and Ge s 16%) | 0.0000, 0.0000, 0.0000 | 0.0000 | 0.0000 | 0.0000 | forbidden |
| 3.954 | V2 (O p 45%, Sn s 30% and Sn p 21%) | C2 (Sn p 38%, O p 25%, O s 16% and Ge s 16%) | 0.0030, 0.0439, 0.0005 | 0.0031 | 0.0456 | 0.0005 | weak |
| 4.404 | V3 (O p 66%, Sn s 16% and Sn p 12%) | C1 (O s 26%, Ge s 25%, O p 24% and Sn p 20%) | 0.0089, 0.0103, 0.7082 | 0.0103 | 0.0119 | 0.8185 | allowed |
| 4.501 | V4 (O p 69%, Sn s 14% and Sn p 11%) | C1 (O s 26%, Ge s 25%, O p 24% and Sn p 20%) | 0.0000, 0.0000, 0.0000 | 0.0000 | 0.0000 | 0.0000 | forbidden |
| 4.555 | V1 (O p 46%, Sn s 29% and Sn p 21%) | C3 (Sn p 35%, O p 22%, O s 20% and Ge s 11%) | 0.0251, 0.1579, 0.0003 | 0.0301 | 0.1888 | 0.0004 | allowed |
| 4.564 | V5 (O p 94%) | C1 (O s 26%, Ge s 25%, O p 24% and Sn p 20%) | 0.0004, 0.0026, 0.0723 | 0.0005 | 0.0031 | 0.0867 | allowed |
| 4.568 | V2 (O p 45%, Sn s 30% and Sn p 21%) | C3 (Sn p 35%, O p 22%, O s 20% and Ge s 11%) | 0.0000, 0.0000, 0.0000 | 0.0000 | 0.0000 | 0.0000 | forbidden |
| 4.609 | V6 (O p 93%) | C1 (O s 26%, Ge s 25%, O p 24% and Sn p 20%) | 0.0000, 0.0000, 0.0000 | 0.0000 | 0.0000 | 0.0000 | forbidden |
| 4.678 | V7 (O p 97%) | C1 (O s 26%, Ge s 25%, O p 24% and Sn p 20%) | 0.0001, 0.0023, 0.0172 | 0.0002 | 0.0029 | 0.0211 | weak |
| 4.726 | V8 (O p 96%) | C1 (O s 26%, Ge s 25%, O p 24% and Sn p 20%) | 0.0000, 0.0000, 0.0000 | 0.0000 | 0.0000 | 0.0000 | forbidden |

At (0.4, 0.333, 0.5):

| ΔE (eV) | From | To | r² along x, y, z (Å²) | f along x | f along y | f along z | Kind |
| --- | --- | --- | --- | --- | --- | --- | --- |
| 4.105 | V1 (O p 58%, Sn s 23% and Sn p 16%) | C1 (Sn p 54%, O p 18% and O s 12%) | 0.0000, 0.0424, 0.0020 | 0.0000 | 0.0457 | 0.0022 | weak |
| 4.108 | V2 (O p 57%, Sn s 23% and Sn p 16%) | C1 (Sn p 54%, O p 18% and O s 12%) | 0.0673, 0.0137, 0.0032 | 0.0726 | 0.0148 | 0.0035 | allowed |
| 4.155 | V1 (O p 58%, Sn s 23% and Sn p 16%) | C2 (Sn p 61%, O p 16% and O s 10%) | 0.0434, 0.0232, 0.0055 | 0.0474 | 0.0253 | 0.0060 | weak |
| 4.159 | V2 (O p 57%, Sn s 23% and Sn p 16%) | C2 (Sn p 61%, O p 16% and O s 10%) | 0.0001, 0.0437, 0.0025 | 0.0001 | 0.0477 | 0.0027 | weak |
| 4.695 | V3 (O p 51%, Sn s 28% and Sn p 14%) | C1 (Sn p 54%, O p 18% and O s 12%) | 0.0033, 0.0006, 0.0005 | 0.0041 | 0.0007 | 0.0006 | weak |
| 4.700 | V4 (O p 50%, Sn s 28% and Sn p 14%) | C1 (Sn p 54%, O p 18% and O s 12%) | 0.2058, 0.0946, 0.2980 | 0.2539 | 0.1167 | 0.3677 | allowed |
| 4.746 | V3 (O p 51%, Sn s 28% and Sn p 14%) | C2 (Sn p 61%, O p 16% and O s 10%) | 0.2107, 0.0997, 0.3065 | 0.2624 | 0.1241 | 0.3819 | allowed |
| 4.750 | V4 (O p 50%, Sn s 28% and Sn p 14%) | C2 (Sn p 61%, O p 16% and O s 10%) | 0.0019, 0.0003, 0.0002 | 0.0024 | 0.0003 | 0.0003 | weak |
| 4.784 | V1 (O p 58%, Sn s 23% and Sn p 16%) | C3 (O p 30%, Ge s 28%, Sn p 17% and O s 15%) | 0.0945, 0.0349, 0.0001 | 0.1187 | 0.0439 | 0.0001 | allowed |
| 4.788 | V2 (O p 57%, Sn s 23% and Sn p 16%) | C3 (O p 30%, Ge s 28%, Sn p 17% and O s 15%) | 0.0253, 0.0462, 0.0244 | 0.0318 | 0.0580 | 0.0306 | allowed |
| 4.973 | V1 (O p 58%, Sn s 23% and Sn p 16%) | C4 (O p 33%, Ge s 27%, Sn p 17% and O s 14%) | 0.0169, 0.0445, 0.0290 | 0.0221 | 0.0581 | 0.0378 | allowed |
| 4.976 | V2 (O p 57%, Sn s 23% and Sn p 16%) | C4 (O p 33%, Ge s 27%, Sn p 17% and O s 14%) | 0.0805, 0.0591, 0.0000 | 0.1051 | 0.0772 | 0.0000 | allowed |

The lowest transition, at Γ, goes from O p 46%, Sn s 29% and Sn p 21% to O s 26%, Ge s 25%, O p 24% and Sn p 20%. It is weak, with f = 0.009 along x. The lowest allowed one at the points listed lies 0.720 eV higher, at (0.4, 0.333, 0.5).

#### The spectrum

These are rows of VASP's imaginary part, every 0.1 eV and then every 0.5, on the 5×3×2 mesh, from just under the gap, before any shift.

```
  frequency dependent IMAGINARY DIELECTRIC FUNCTION (independent particle, no local field effects) density-density
     E(ev)      X         Y         Z
    3.100000    0.000001    0.000000    0.000000
    3.200000    0.000102    0.000002    0.000007
    3.300000    0.001964    0.000031    0.000160
    3.400000    0.005697    0.000090    0.000587
    3.500000    0.004142    0.002291    0.001342
    3.600000    0.014046    0.033338    0.016245
    3.700000    0.020511    0.087736    0.037437
    3.800000    0.035315    0.144526    0.033563
    3.900000    0.045374    0.230463    0.032011
    4.000000    0.058348    0.369950    0.018143
    4.100000    0.238057    0.421129    0.026519
    4.200000    0.335443    0.318100    0.033408
    4.300000    0.106994    0.084097    0.091450
    4.400000    0.015782    0.025445    0.363968
    4.500000    0.103502    0.246070    0.653576
    4.600000    0.541688    0.858654    1.170671
    4.700000    1.326200    1.892226    2.753829
    4.800000    1.267681    3.175398    2.768417
    4.900000    0.727261    2.983996    1.440955
    5.000000    0.728851    2.428041    2.107776
    5.100000    0.714801    1.709144    1.294766
    5.200000    1.290659    1.653318    0.644304
    5.300000    1.134421    0.751836    0.684507
    5.400000    0.775345    0.814004    1.284659
    5.500000    1.095750    1.525709    2.845308
    5.600000    1.158273    1.349407    3.581667
    5.700000    1.033186    1.160701    2.715184
    5.800000    1.369732    1.829218    2.663255
    5.900000    1.145023    1.716834    1.947960
    6.000000    0.991487    1.400021    1.172730
    6.100000    1.165903    1.511370    0.960769
    6.200000    1.271413    1.674062    0.994516
    6.300000    1.566222    1.846932    1.199295
    6.400000    1.646044    1.768801    1.218842
    6.500000    1.378277    1.631754    1.128746
    6.600000    1.259062    1.302819    1.022460
    6.700000    1.205874    1.214599    0.982053
    6.800000    1.685803    1.337289    1.040342
    6.900000    1.982203    1.567095    1.082498
    7.000000    1.948142    1.729372    1.020375
    7.100000    2.206279    1.838699    1.231746
    7.200000    2.369551    1.842733    1.500332
    7.300000    2.043038    1.631980    1.349423
    7.400000    2.019495    1.694105    1.323899
    7.500000    2.160607    1.600237    1.334321
    7.600000    1.972884    1.553288    1.216512
    7.700000    1.971447    1.650678    1.249587
    7.800000    2.332273    1.801221    1.309438
    7.900000    2.050302    1.673815    1.423886
    8.000000    1.913195    1.559499    1.533437
    8.100000    1.993754    1.607997    1.547267
    8.200000    2.046626    1.490692    1.679847
    8.300000    2.117811    1.503934    1.661666
    8.400000    1.961018    1.497455    1.591394
    8.500000    1.798383    1.428739    1.597967
    8.600000    1.742271    1.447134    1.604463
    8.700000    1.650603    1.298718    1.680846
    8.800000    1.741043    1.205326    1.574759
    8.900000    1.750781    1.173075    1.531759
    9.000000    1.808149    1.163328    1.607322
    9.100000    1.747398    1.222812    1.680574
    9.200000    1.802835    1.378515    1.761700
    9.300000    1.784946    1.448750    1.770679
    9.400000    1.824489    1.514950    1.843413
    9.500000    1.826714    1.465206    1.864173
    9.600000    1.967587    1.514097    1.909840
    9.700000    1.978427    1.565639    1.913118
    9.800000    1.955583    1.586887    1.971875
    9.900000    2.067724    1.667933    2.124423
   10.000000    1.997180    1.752220    2.159734
   10.100000    2.083500    1.891117    2.282200
   10.200000    2.150519    1.912641    2.326835
   10.300000    2.105985    1.923176    2.334773
   10.400000    2.156483    1.991257    2.416390
   10.500000    2.169321    2.050575    2.346655
   10.600000    2.197870    2.294207    2.395089
   10.700000    2.250431    2.572550    2.440080
   10.800000    2.217052    2.722915    2.503002
   10.900000    2.335080    2.783502    2.434243
   11.000000    2.295929    2.763166    2.404788
   11.100000    2.383430    2.690977    2.510317
   11.200000    2.635151    2.682636    2.618423
   11.300000    2.742071    2.723875    2.617903
   11.400000    2.662900    2.661856    2.566400
   11.500000    2.649924    2.626329    2.551647
   11.600000    2.764997    2.744774    2.587655
   11.700000    2.706572    2.787533    2.542651
   11.800000    2.663629    2.717651    2.540829
   11.900000    2.675690    2.576436    2.494629
   12.000000    2.641618    2.590902    2.407034
   12.100000    2.459855    2.559798    2.314078
   12.200000    2.378961    2.524846    2.289683
   12.300000    2.336821    2.560934    2.336508
   12.400000    2.318248    2.646503    2.356494
   12.500000    2.287216    2.701897    2.348208
   12.600000    2.209712    2.796417    2.440396
   12.700000    2.144009    2.707433    2.438942
   12.800000    2.138204    2.509651    2.216073
   12.900000    2.097799    2.400216    2.087748
   13.000000    1.989222    2.280588    2.090062
   13.100000    1.924691    2.293748    2.040732
   13.200000    1.923236    2.315710    1.937146
   13.300000    1.935691    2.240129    1.888407
   13.500000    2.041777    2.155826    1.913516
   14.000000    2.090201    1.995752    2.031704
   14.500000    1.976719    1.819889    1.988980
   15.000000    2.143766    1.913585    2.050152
   15.500000    2.092824    1.947346    1.990508
   16.000000    1.977272    1.814551    1.939505
   16.500000    1.671517    1.739572    1.819428
   17.000000    1.573352    1.860993    1.780446
   17.500000    1.476148    1.825635    1.672606
   18.000000    1.574251    1.708599    1.714533
   18.500000    1.536455    1.614416    1.626187
   19.000000    1.502774    1.469080    1.456031
   19.500000    1.364995    1.277766    1.260370
   20.000000    1.261852    1.177429    1.062336
   20.500000    1.046600    1.092239    1.005015
   21.000000    0.951688    0.933196    0.905417
   21.500000    0.812725    0.820839    0.833530
   22.000000    0.762785    0.764351    0.790527
   22.500000    0.698340    0.689793    0.676534
   23.000000    0.665141    0.636140    0.647153
   23.500000    0.638132    0.582806    0.590659
   24.000000    0.609448    0.530427    0.559896
```

Every transition under 30 eV was moved up by the 0.830 eV that brings the gap to HSE06's, with its dipole kept, and ε₁ was found again. That takes the mean static permittivity from 2.86 to 2.71, with principal values from 2.67 to 2.76.

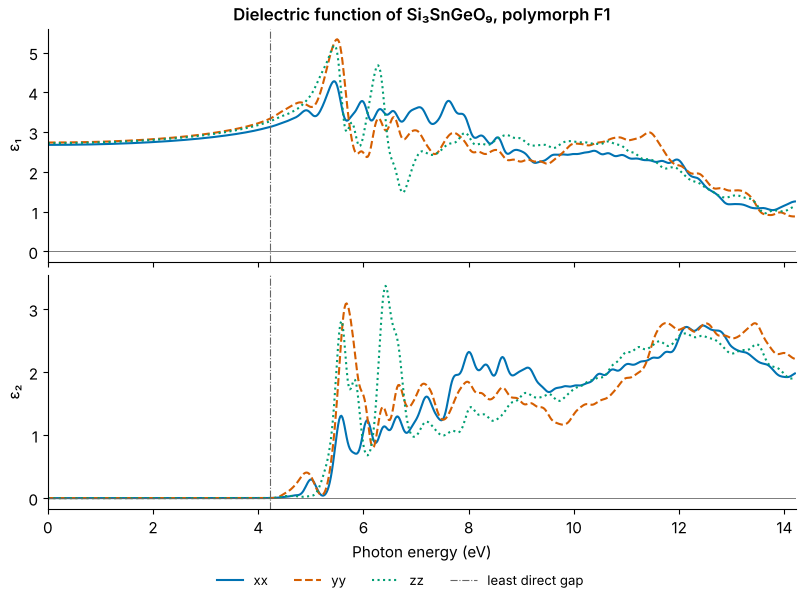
Ordering F1-1 (P-1). The real (top) and imaginary (bottom) diagonal parts of the dielectric tensor from independent transitions in r²SCAN+rVV10, moved up by 0.83 eV to HSE06's gap, smoothed by 0.05 eV.

The table gives the tensor that results, in the axes above, each value as a mean over 0.02 eV. The complex index is n + ik = √ε, the absorption coefficient is α = 4πk/λ, and the reflectance face on is |(√ε − 1)/(√ε + 1)|². In the table n, k and α are those of the mean of the tensor's diagonal, and R is the mean over its three principal polarisations.

| Energy (eV) | ε₁ xx | ε₁ yy | ε₁ zz | ε₁ xy | ε₁ xz | ε₁ yz | ε₂ xx | ε₂ yy | ε₂ zz | ε₂ xy | ε₂ xz | ε₂ yz | n | k | α (1/µm) | R (%) |
| --- | --- | --- | --- | --- | --- | --- | --- | --- | --- | --- | --- | --- | --- | --- | --- | --- |
| 0.0 | 2.68 | 2.74 | 2.72 | 0.03 | 0.01 | 0.01 | 0.00 | 0.00 | 0.00 | 0.00 | 0.00 | 0.00 | 1.647 | 0.000 | 0.00 | 6.0 |
| 0.5 | 2.68 | 2.74 | 2.73 | 0.03 | 0.01 | 0.01 | 0.00 | 0.00 | 0.00 | 0.00 | 0.00 | 0.00 | 1.649 | 0.000 | 0.00 | 6.0 |
| 1.0 | 2.70 | 2.76 | 2.74 | 0.03 | 0.01 | 0.01 | 0.00 | 0.00 | 0.00 | 0.00 | 0.00 | 0.00 | 1.653 | 0.000 | 0.00 | 6.1 |
| 1.5 | 2.72 | 2.78 | 2.77 | 0.03 | 0.01 | 0.01 | 0.00 | 0.00 | 0.00 | 0.00 | 0.00 | 0.00 | 1.660 | 0.000 | 0.00 | 6.2 |
| 2.0 | 2.75 | 2.82 | 2.80 | 0.04 | 0.01 | 0.01 | 0.00 | 0.00 | 0.00 | 0.00 | 0.00 | 0.00 | 1.671 | 0.000 | 0.00 | 6.3 |
| 2.5 | 2.80 | 2.88 | 2.86 | 0.04 | 0.02 | 0.01 | 0.00 | 0.00 | 0.00 | 0.00 | 0.00 | 0.00 | 1.686 | 0.000 | 0.00 | 6.5 |
| 3.0 | 2.86 | 2.95 | 2.93 | 0.05 | 0.02 | 0.01 | 0.00 | 0.00 | 0.00 | 0.00 | 0.00 | 0.00 | 1.706 | 0.000 | 0.00 | 6.8 |
| 3.3 | 2.90 | 3.01 | 2.98 | 0.05 | 0.02 | 0.02 | 0.00 | 0.00 | 0.00 | 0.00 | 0.00 | 0.00 | 1.722 | 0.000 | 0.00 | 7.0 |
| 3.4 | 2.92 | 3.03 | 3.01 | 0.06 | 0.03 | 0.02 | 0.00 | 0.00 | 0.00 | 0.00 | 0.00 | 0.00 | 1.728 | 0.000 | 0.00 | 7.1 |
| 3.5 | 2.94 | 3.06 | 3.03 | 0.06 | 0.03 | 0.02 | 0.00 | 0.00 | 0.00 | 0.00 | 0.00 | 0.00 | 1.735 | 0.000 | 0.00 | 7.2 |
| 3.6 | 2.96 | 3.09 | 3.05 | 0.06 | 0.03 | 0.02 | 0.00 | 0.00 | 0.00 | 0.00 | 0.00 | 0.00 | 1.741 | 0.000 | 0.00 | 7.3 |
| 3.7 | 2.98 | 3.12 | 3.08 | 0.07 | 0.03 | 0.02 | 0.00 | 0.00 | 0.00 | 0.00 | 0.00 | 0.00 | 1.749 | 0.000 | 0.00 | 7.4 |
| 3.8 | 3.00 | 3.15 | 3.11 | 0.07 | 0.03 | 0.02 | 0.00 | 0.00 | 0.00 | 0.00 | 0.00 | 0.00 | 1.757 | 0.000 | 0.00 | 7.5 |
| 3.9 | 3.03 | 3.18 | 3.14 | 0.07 | 0.04 | 0.02 | 0.00 | 0.00 | 0.00 | 0.00 | 0.00 | 0.00 | 1.766 | 0.000 | 0.00 | 7.7 |
| 4.0 | 3.06 | 3.22 | 3.18 | 0.08 | 0.04 | 0.02 | 0.00 | 0.00 | 0.00 | 0.00 | 0.00 | 0.00 | 1.776 | 0.000 | 0.00 | 7.8 |
| 4.1 | 3.09 | 3.27 | 3.22 | 0.08 | 0.04 | 0.03 | 0.00 | 0.00 | 0.00 | 0.00 | 0.00 | 0.00 | 1.787 | 0.000 | 0.00 | 8.0 |
| 4.2 | 3.12 | 3.32 | 3.26 | 0.09 | 0.05 | 0.03 | 0.00 | 0.00 | 0.00 | 0.00 | 0.00 | 0.00 | 1.799 | 0.000 | 0.00 | 8.1 |
| 4.3 | 3.16 | 3.39 | 3.31 | 0.09 | 0.05 | 0.04 | 0.00 | 0.00 | 0.00 | 0.00 | 0.00 | 0.00 | 1.813 | 0.001 | 0.02 | 8.4 |
| 4.4 | 3.21 | 3.48 | 3.38 | 0.10 | 0.06 | 0.04 | 0.01 | 0.02 | 0.01 | -0.01 | 0.00 | 0.00 | 1.832 | 0.003 | 0.15 | 8.6 |
| 4.5 | 3.25 | 3.56 | 3.43 | 0.12 | 0.07 | 0.05 | 0.02 | 0.08 | 0.03 | -0.02 | 0.00 | 0.01 | 1.847 | 0.012 | 0.54 | 8.9 |
| 4.6 | 3.31 | 3.64 | 3.48 | 0.15 | 0.08 | 0.06 | 0.03 | 0.12 | 0.03 | -0.01 | 0.00 | 0.01 | 1.864 | 0.016 | 0.75 | 9.1 |
| 4.7 | 3.36 | 3.71 | 3.55 | 0.17 | 0.09 | 0.07 | 0.05 | 0.20 | 0.04 | -0.02 | -0.01 | 0.02 | 1.881 | 0.026 | 1.22 | 9.4 |
| 4.8 | 3.45 | 3.77 | 3.64 | 0.23 | 0.13 | 0.08 | 0.05 | 0.32 | 0.02 | -0.01 | 0.00 | 0.05 | 1.903 | 0.034 | 1.65 | 9.7 |
| 4.9 | 3.58 | 3.70 | 3.77 | 0.29 | 0.16 | 0.07 | 0.17 | 0.42 | 0.02 | 0.08 | 0.03 | 0.08 | 1.920 | 0.053 | 2.65 | 10.0 |
| 5.0 | 3.48 | 3.61 | 3.92 | 0.22 | 0.14 | 0.02 | 0.34 | 0.38 | 0.03 | 0.18 | 0.07 | 0.10 | 1.917 | 0.065 | 3.31 | 10.0 |
| 5.1 | 3.36 | 3.69 | 4.17 | 0.13 | 0.11 | -0.01 | 0.18 | 0.15 | 0.06 | 0.10 | 0.04 | 0.04 | 1.935 | 0.033 | 1.69 | 10.1 |
| 5.2 | 3.58 | 4.06 | 4.48 | 0.23 | 0.18 | 0.06 | 0.02 | 0.02 | 0.26 | 0.02 | -0.02 | -0.03 | 2.010 | 0.026 | 1.36 | 11.2 |
| 5.3 | 3.90 | 4.59 | 4.73 | 0.39 | 0.35 | 0.21 | 0.06 | 0.13 | 0.52 | 0.05 | -0.03 | -0.02 | 2.100 | 0.057 | 3.05 | 12.6 |
| 5.4 | 4.28 | 5.11 | 5.11 | 0.55 | 0.66 | 0.42 | 0.38 | 0.65 | 0.99 | 0.19 | 0.13 | 0.19 | 2.203 | 0.152 | 8.35 | 14.1 |
| 5.5 | 4.28 | 5.44 | 5.27 | 0.65 | 0.76 | 0.34 | 1.12 | 1.52 | 2.24 | 0.60 | 0.90 | 0.75 | 2.264 | 0.359 | 20.02 | 15.9 |
| 5.6 | 3.46 | 4.92 | 3.46 | 0.20 | -0.33 | -0.45 | 1.41 | 2.91 | 3.11 | 0.99 | 1.33 | 0.95 | 2.074 | 0.596 | 33.84 | 16.3 |
| 5.7 | 3.24 | 3.44 | 2.89 | -0.23 | -0.84 | -0.86 | 0.81 | 3.16 | 1.59 | 0.79 | 0.41 | 0.32 | 1.855 | 0.499 | 28.84 | 12.8 |
| 5.8 | 3.46 | 2.61 | 3.41 | -0.30 | -0.45 | -0.70 | 0.74 | 2.61 | 1.94 | 0.56 | -0.01 | -0.15 | 1.841 | 0.480 | 28.20 | 12.3 |
| 5.9 | 3.64 | 2.41 | 2.49 | -0.29 | -0.19 | -0.32 | 0.65 | 1.76 | 1.67 | 0.52 | -0.03 | -0.26 | 1.733 | 0.392 | 23.46 | 9.9 |
| 6.0 | 3.88 | 2.55 | 2.90 | -0.51 | -0.01 | -0.19 | 1.11 | 1.73 | 0.72 | 0.55 | 0.06 | 0.04 | 1.794 | 0.331 | 20.13 | 10.0 |
| 6.1 | 3.30 | 2.26 | 3.64 | -0.71 | 0.05 | -0.61 | 1.29 | 1.06 | 0.65 | 0.17 | 0.27 | 0.20 | 1.775 | 0.281 | 17.40 | 9.3 |
| 6.2 | 3.31 | 3.11 | 4.44 | -0.50 | -0.07 | -1.01 | 0.82 | 0.68 | 1.02 | -0.15 | 0.45 | -0.31 | 1.915 | 0.219 | 13.76 | 10.1 |
| 6.3 | 3.65 | 3.45 | 4.85 | -0.20 | -0.24 | -0.72 | 0.97 | 1.34 | 2.32 | -0.24 | 0.53 | -1.04 | 2.032 | 0.380 | 24.29 | 12.9 |
| 6.4 | 3.45 | 2.97 | 3.62 | 0.06 | -0.54 | 0.06 | 1.20 | 1.49 | 3.61 | -0.12 | 0.65 | -1.13 | 1.910 | 0.550 | 35.69 | 13.6 |
| 6.5 | 3.47 | 3.19 | 2.31 | 0.15 | -1.00 | 0.25 | 1.00 | 1.11 | 2.96 | 0.14 | 0.28 | -0.72 | 1.791 | 0.471 | 31.04 | 12.3 |
| 6.6 | 3.56 | 3.48 | 2.19 | 0.03 | -0.90 | 0.34 | 1.31 | 1.67 | 2.67 | 0.41 | -0.28 | -0.90 | 1.828 | 0.514 | 34.40 | 12.3 |
| 6.7 | 3.21 | 2.87 | 1.45 | -0.29 | -0.49 | 0.91 | 1.26 | 1.85 | 2.26 | 0.36 | -0.47 | -0.57 | 1.672 | 0.535 | 36.34 | 11.8 |
| 6.8 | 3.35 | 2.81 | 1.53 | -0.22 | -0.28 | 0.69 | 0.99 | 1.43 | 1.31 | 0.25 | -0.33 | -0.04 | 1.646 | 0.378 | 26.02 | 8.6 |
| 6.9 | 3.56 | 3.02 | 2.01 | -0.40 | -0.27 | 0.56 | 1.11 | 1.46 | 0.99 | 0.39 | -0.27 | -0.09 | 1.727 | 0.344 | 24.05 | 8.8 |
| 7.0 | 3.60 | 3.06 | 2.36 | -0.66 | -0.30 | 0.63 | 1.23 | 1.61 | 0.96 | 0.06 | -0.28 | 0.09 | 1.771 | 0.358 | 25.42 | 9.2 |
| 7.1 | 3.66 | 2.93 | 2.55 | -0.32 | -0.26 | 0.48 | 1.45 | 1.83 | 1.13 | -0.27 | -0.43 | 0.26 | 1.793 | 0.411 | 29.55 | 9.9 |
| 7.2 | 3.39 | 2.67 | 2.47 | -0.06 | 0.01 | 0.40 | 1.67 | 1.79 | 1.24 | -0.06 | -0.48 | 0.33 | 1.745 | 0.450 | 32.81 | 9.7 |
| 7.3 | 3.16 | 2.47 | 2.42 | -0.09 | 0.15 | 0.16 | 1.46 | 1.69 | 1.15 | 0.18 | -0.23 | 0.45 | 1.692 | 0.424 | 31.35 | 9.0 |
| 7.4 | 3.27 | 2.44 | 2.46 | -0.34 | 0.05 | -0.03 | 1.30 | 1.36 | 1.05 | 0.29 | -0.08 | 0.27 | 1.690 | 0.366 | 27.43 | 8.5 |
| 7.5 | 3.50 | 2.68 | 2.58 | -0.53 | -0.07 | 0.00 | 1.18 | 1.22 | 0.98 | 0.11 | -0.06 | 0.14 | 1.739 | 0.325 | 24.68 | 8.7 |
| 7.6 | 3.86 | 2.90 | 2.70 | -0.52 | -0.15 | 0.07 | 1.51 | 1.29 | 1.02 | -0.04 | -0.17 | 0.11 | 1.810 | 0.352 | 27.11 | 9.7 |
| 7.7 | 3.65 | 3.01 | 2.72 | -0.49 | -0.03 | 0.05 | 1.97 | 1.49 | 1.09 | -0.17 | -0.26 | 0.17 | 1.816 | 0.417 | 32.53 | 10.3 |
| 7.8 | 3.42 | 2.94 | 2.78 | -0.44 | 0.04 | -0.01 | 1.93 | 1.69 | 1.02 | -0.22 | -0.16 | 0.14 | 1.798 | 0.431 | 34.06 | 10.2 |
| 7.9 | 3.50 | 2.82 | 3.01 | -0.43 | 0.00 | -0.03 | 2.09 | 1.80 | 1.14 | -0.37 | -0.17 | 0.11 | 1.823 | 0.460 | 36.85 | 10.9 |
| 8.0 | 3.16 | 2.60 | 2.92 | -0.16 | 0.11 | -0.03 | 2.40 | 1.88 | 1.47 | -0.47 | -0.14 | 0.04 | 1.784 | 0.537 | 43.55 | 11.2 |
| 8.1 | 2.80 | 2.46 | 2.66 | -0.03 | 0.05 | 0.01 | 2.14 | 1.68 | 1.41 | -0.22 | -0.03 | 0.03 | 1.704 | 0.511 | 41.99 | 10.0 |
| 8.2 | 2.92 | 2.53 | 2.72 | -0.23 | 0.02 | 0.00 | 1.99 | 1.68 | 1.30 | -0.16 | -0.02 | 0.01 | 1.719 | 0.482 | 40.04 | 9.8 |
| 8.3 | 2.89 | 2.43 | 2.69 | -0.21 | -0.05 | 0.04 | 2.15 | 1.64 | 1.35 | -0.32 | 0.03 | -0.03 | 1.709 | 0.501 | 42.13 | 9.9 |
| 8.4 | 2.65 | 2.50 | 2.67 | -0.14 | -0.15 | 0.12 | 2.06 | 1.55 | 1.25 | -0.30 | -0.03 | -0.03 | 1.684 | 0.480 | 40.87 | 9.4 |
| 8.5 | 2.84 | 2.56 | 2.80 | -0.14 | -0.20 | 0.18 | 1.88 | 1.61 | 1.22 | -0.32 | -0.14 | 0.03 | 1.716 | 0.457 | 39.37 | 9.5 |
| 8.6 | 2.87 | 2.52 | 2.87 | -0.10 | -0.12 | 0.21 | 2.26 | 1.76 | 1.29 | -0.39 | -0.31 | 0.14 | 1.736 | 0.510 | 44.48 | 10.4 |
| 8.7 | 2.42 | 2.30 | 2.94 | 0.05 | 0.09 | 0.12 | 2.18 | 1.74 | 1.38 | -0.37 | -0.30 | 0.25 | 1.682 | 0.525 | 46.31 | 10.2 |
| 8.8 | 2.49 | 2.30 | 2.89 | 0.03 | 0.15 | -0.02 | 1.92 | 1.58 | 1.53 | -0.26 | -0.13 | 0.23 | 1.677 | 0.500 | 44.60 | 9.7 |
| 8.9 | 2.57 | 2.30 | 2.84 | 0.00 | 0.04 | -0.04 | 1.98 | 1.61 | 1.52 | -0.34 | -0.05 | 0.14 | 1.682 | 0.506 | 45.67 | 9.8 |
| 9.0 | 2.52 | 2.24 | 2.85 | 0.11 | -0.01 | -0.01 | 2.02 | 1.52 | 1.63 | -0.37 | -0.13 | 0.15 | 1.674 | 0.515 | 46.98 | 9.8 |
| 9.1 | 2.45 | 2.33 | 2.72 | 0.18 | 0.04 | -0.06 | 2.08 | 1.48 | 1.68 | -0.34 | -0.17 | 0.17 | 1.666 | 0.525 | 48.39 | 9.9 |
| 9.2 | 2.24 | 2.27 | 2.65 | 0.29 | 0.12 | -0.13 | 2.04 | 1.52 | 1.62 | -0.27 | -0.17 | 0.11 | 1.633 | 0.529 | 49.33 | 9.7 |
| 9.3 | 2.23 | 2.26 | 2.68 | 0.28 | 0.19 | -0.10 | 1.83 | 1.44 | 1.59 | -0.13 | -0.07 | 0.01 | 1.624 | 0.498 | 46.91 | 9.1 |
| 9.4 | 2.27 | 2.26 | 2.68 | 0.26 | 0.13 | -0.01 | 1.78 | 1.46 | 1.60 | -0.10 | 0.05 | -0.01 | 1.627 | 0.495 | 47.19 | 9.0 |
| 9.5 | 2.33 | 2.18 | 2.68 | 0.24 | 0.01 | 0.03 | 1.67 | 1.35 | 1.66 | -0.02 | 0.09 | 0.04 | 1.621 | 0.481 | 46.34 | 8.7 |
| 9.6 | 2.45 | 2.28 | 2.58 | 0.18 | -0.08 | 0.04 | 1.72 | 1.21 | 1.62 | -0.01 | -0.02 | 0.08 | 1.629 | 0.465 | 45.27 | 8.6 |
| 9.7 | 2.42 | 2.38 | 2.65 | 0.18 | 0.01 | 0.00 | 1.75 | 1.19 | 1.53 | 0.01 | -0.08 | 0.14 | 1.640 | 0.454 | 44.61 | 8.6 |
| 9.8 | 2.45 | 2.50 | 2.76 | 0.13 | 0.01 | -0.06 | 1.78 | 1.16 | 1.58 | 0.01 | 0.00 | 0.11 | 1.666 | 0.452 | 44.88 | 8.9 |
| 9.9 | 2.42 | 2.64 | 2.77 | 0.15 | -0.08 | -0.04 | 1.76 | 1.19 | 1.66 | 0.02 | -0.03 | 0.07 | 1.680 | 0.459 | 46.01 | 9.2 |
| 10.0 | 2.46 | 2.73 | 2.77 | 0.13 | -0.07 | -0.03 | 1.79 | 1.35 | 1.74 | 0.05 | -0.12 | 0.11 | 1.698 | 0.479 | 48.55 | 9.6 |
| 10.1 | 2.45 | 2.70 | 2.73 | 0.09 | -0.02 | -0.06 | 1.78 | 1.42 | 1.77 | 0.08 | -0.12 | 0.12 | 1.693 | 0.489 | 50.10 | 9.6 |
| 10.2 | 2.49 | 2.69 | 2.76 | 0.05 | -0.04 | -0.07 | 1.81 | 1.50 | 1.81 | 0.05 | -0.13 | 0.13 | 1.703 | 0.501 | 51.83 | 9.9 |
| 10.3 | 2.49 | 2.65 | 2.71 | 0.06 | -0.01 | -0.12 | 1.83 | 1.48 | 1.87 | 0.04 | -0.18 | 0.14 | 1.697 | 0.509 | 53.15 | 9.9 |
| 10.4 | 2.56 | 2.73 | 2.72 | 0.01 | 0.05 | -0.17 | 1.92 | 1.49 | 1.89 | 0.06 | -0.21 | 0.10 | 1.713 | 0.516 | 54.34 | 10.2 |
| 10.5 | 2.44 | 2.74 | 2.68 | 0.00 | 0.13 | -0.20 | 2.00 | 1.56 | 1.92 | -0.02 | -0.19 | 0.03 | 1.705 | 0.535 | 56.95 | 10.4 |
| 10.6 | 2.46 | 2.77 | 2.76 | 0.07 | 0.16 | -0.16 | 1.93 | 1.57 | 1.93 | -0.04 | -0.11 | -0.02 | 1.715 | 0.527 | 56.67 | 10.4 |
| 10.7 | 2.47 | 2.84 | 2.76 | 0.11 | 0.16 | -0.12 | 2.06 | 1.63 | 2.10 | 0.03 | -0.07 | -0.07 | 1.732 | 0.557 | 60.46 | 11.0 |
| 10.8 | 2.37 | 2.86 | 2.69 | 0.04 | 0.12 | -0.04 | 2.02 | 1.73 | 2.15 | 0.06 | -0.03 | -0.03 | 1.722 | 0.570 | 62.43 | 11.0 |
| 10.9 | 2.45 | 2.88 | 2.68 | 0.04 | 0.12 | -0.06 | 2.04 | 1.85 | 2.24 | 0.03 | -0.05 | 0.09 | 1.736 | 0.589 | 65.02 | 11.4 |
| 11.0 | 2.38 | 2.79 | 2.55 | 0.03 | 0.14 | -0.24 | 2.15 | 1.92 | 2.34 | 0.04 | 0.02 | 0.08 | 1.720 | 0.621 | 69.21 | 11.7 |
| 11.1 | 2.32 | 2.81 | 2.50 | 0.05 | 0.05 | -0.28 | 2.11 | 1.91 | 2.30 | 0.02 | 0.05 | -0.10 | 1.709 | 0.617 | 69.36 | 11.5 |
| 11.2 | 2.35 | 2.84 | 2.44 | 0.10 | 0.02 | -0.19 | 2.14 | 1.98 | 2.41 | 0.06 | -0.02 | -0.19 | 1.716 | 0.634 | 72.02 | 11.8 |
| 11.3 | 2.30 | 2.89 | 2.31 | 0.05 | 0.05 | -0.11 | 2.18 | 2.03 | 2.37 | 0.16 | -0.04 | -0.21 | 1.706 | 0.643 | 73.62 | 11.8 |
| 11.4 | 2.30 | 3.01 | 2.33 | -0.07 | 0.07 | -0.05 | 2.18 | 2.19 | 2.36 | 0.14 | -0.03 | -0.21 | 1.724 | 0.651 | 75.22 | 12.2 |
| 11.5 | 2.27 | 2.96 | 2.29 | -0.10 | 0.05 | -0.04 | 2.25 | 2.50 | 2.43 | 0.04 | 0.00 | -0.20 | 1.729 | 0.692 | 80.64 | 12.8 |
| 11.6 | 2.25 | 2.76 | 2.21 | -0.02 | 0.02 | 0.02 | 2.21 | 2.69 | 2.50 | 0.01 | -0.03 | -0.25 | 1.710 | 0.721 | 84.75 | 13.0 |
| 11.7 | 2.29 | 2.54 | 2.08 | -0.02 | 0.04 | 0.15 | 2.31 | 2.78 | 2.46 | 0.10 | -0.05 | -0.23 | 1.690 | 0.744 | 88.26 | 13.2 |
| 11.8 | 2.20 | 2.34 | 2.10 | -0.11 | 0.05 | 0.19 | 2.32 | 2.78 | 2.40 | 0.09 | -0.07 | -0.11 | 1.666 | 0.751 | 89.79 | 13.1 |
| 11.9 | 2.30 | 2.19 | 2.13 | -0.16 | 0.08 | 0.17 | 2.32 | 2.71 | 2.47 | 0.06 | -0.05 | -0.06 | 1.665 | 0.751 | 90.61 | 13.2 |
| 12.0 | 2.32 | 2.17 | 2.06 | -0.19 | 0.07 | 0.18 | 2.56 | 2.66 | 2.59 | -0.05 | -0.03 | -0.02 | 1.670 | 0.779 | 94.76 | 13.7 |
| 12.1 | 2.11 | 2.10 | 1.92 | -0.09 | 0.07 | 0.19 | 2.73 | 2.72 | 2.62 | -0.10 | -0.04 | 0.04 | 1.647 | 0.817 | 100.23 | 14.2 |
| 12.2 | 1.90 | 1.97 | 1.80 | -0.05 | 0.07 | 0.14 | 2.70 | 2.69 | 2.59 | -0.05 | -0.04 | 0.14 | 1.605 | 0.830 | 102.57 | 14.1 |
| 12.3 | 1.87 | 1.95 | 1.76 | -0.09 | 0.08 | 0.01 | 2.63 | 2.62 | 2.54 | -0.03 | -0.03 | 0.17 | 1.590 | 0.817 | 101.85 | 13.8 |
| 12.4 | 1.81 | 1.97 | 1.71 | -0.11 | 0.07 | -0.09 | 2.74 | 2.71 | 2.58 | -0.09 | -0.04 | 0.09 | 1.592 | 0.841 | 105.69 | 14.3 |
| 12.5 | 1.62 | 1.81 | 1.59 | -0.08 | 0.11 | -0.09 | 2.74 | 2.79 | 2.57 | -0.09 | -0.06 | -0.02 | 1.557 | 0.866 | 109.72 | 14.6 |
| 12.6 | 1.53 | 1.63 | 1.54 | -0.12 | 0.15 | -0.01 | 2.67 | 2.75 | 2.54 | -0.13 | 0.02 | -0.05 | 1.525 | 0.869 | 111.04 | 14.5 |
| 12.7 | 1.46 | 1.56 | 1.44 | -0.06 | 0.06 | 0.01 | 2.66 | 2.60 | 2.51 | -0.20 | 0.07 | -0.04 | 1.496 | 0.865 | 111.40 | 14.2 |
| 12.8 | 1.32 | 1.61 | 1.37 | 0.03 | 0.02 | 0.02 | 2.66 | 2.58 | 2.44 | -0.21 | 0.01 | -0.04 | 1.478 | 0.866 | 112.29 | 14.2 |
| 12.9 | 1.18 | 1.54 | 1.35 | 0.10 | 0.03 | 0.04 | 2.52 | 2.58 | 2.34 | -0.14 | -0.01 | -0.04 | 1.446 | 0.858 | 112.12 | 13.9 |
| 13.0 | 1.19 | 1.53 | 1.39 | 0.07 | 0.04 | 0.07 | 2.39 | 2.53 | 2.29 | -0.04 | -0.04 | 0.00 | 1.438 | 0.835 | 110.05 | 13.4 |
| 13.1 | 1.19 | 1.54 | 1.42 | -0.03 | 0.09 | 0.03 | 2.35 | 2.55 | 2.32 | -0.04 | -0.06 | 0.04 | 1.443 | 0.834 | 110.79 | 13.4 |
| 13.2 | 1.19 | 1.53 | 1.37 | -0.05 | 0.11 | -0.02 | 2.32 | 2.61 | 2.36 | -0.14 | 0.00 | 0.04 | 1.440 | 0.844 | 112.89 | 13.6 |
| 13.3 | 1.13 | 1.45 | 1.34 | 0.01 | 0.08 | -0.05 | 2.31 | 2.69 | 2.34 | -0.18 | 0.04 | -0.02 | 1.428 | 0.857 | 115.51 | 13.8 |
| 13.4 | 1.09 | 1.33 | 1.31 | 0.06 | 0.01 | -0.03 | 2.23 | 2.78 | 2.41 | -0.18 | 0.00 | -0.08 | 1.416 | 0.873 | 118.59 | 14.1 |
| 13.5 | 1.08 | 1.06 | 1.13 | 0.11 | 0.04 | 0.05 | 2.16 | 2.77 | 2.47 | -0.17 | -0.08 | -0.09 | 1.376 | 0.896 | 122.63 | 14.6 |
| 13.6 | 1.10 | 0.93 | 0.94 | 0.14 | 0.14 | 0.06 | 2.13 | 2.55 | 2.29 | -0.12 | -0.09 | -0.04 | 1.327 | 0.877 | 120.88 | 14.2 |
| 13.7 | 1.06 | 0.92 | 0.99 | 0.14 | 0.20 | 0.05 | 2.12 | 2.44 | 2.10 | -0.09 | 0.01 | -0.06 | 1.307 | 0.849 | 117.86 | 13.6 |
| 13.8 | 1.03 | 0.92 | 1.04 | 0.14 | 0.15 | 0.09 | 2.02 | 2.31 | 2.09 | -0.08 | 0.09 | -0.05 | 1.296 | 0.825 | 115.39 | 13.0 |
| 13.9 | 1.09 | 0.99 | 1.01 | 0.13 | 0.07 | 0.10 | 1.94 | 2.28 | 2.06 | -0.08 | 0.11 | -0.03 | 1.297 | 0.806 | 113.55 | 12.5 |
| 14.0 | 1.15 | 0.96 | 1.00 | 0.16 | 0.04 | 0.11 | 1.93 | 2.32 | 1.97 | -0.06 | 0.07 | 0.01 | 1.295 | 0.800 | 113.46 | 12.3 |
| 14.1 | 1.22 | 0.88 | 1.08 | 0.15 | 0.04 | 0.10 | 1.92 | 2.26 | 1.89 | -0.02 | 0.04 | 0.01 | 1.293 | 0.782 | 111.76 | 12.0 |
| 14.2 | 1.26 | 0.88 | 1.14 | 0.15 | 0.04 | 0.11 | 2.00 | 2.20 | 1.92 | -0.02 | 0.04 | 0.03 | 1.306 | 0.781 | 112.42 | 12.0 |
| 14.5 | 1.20 | 0.82 | 1.17 | 0.09 | 0.05 | 0.05 | 2.07 | 2.07 | 1.90 | 0.03 | 0.00 | 0.08 | 1.292 | 0.778 | 114.38 | 11.9 |
| 15.0 | 1.03 | 0.84 | 1.06 | 0.19 | 0.11 | 0.08 | 2.02 | 1.83 | 2.05 | 0.01 | 0.01 | 0.06 | 1.260 | 0.781 | 118.78 | 12.0 |
| 15.5 | 1.02 | 0.94 | 1.07 | 0.17 | 0.17 | 0.02 | 1.99 | 1.84 | 2.10 | 0.15 | 0.15 | 0.10 | 1.270 | 0.778 | 122.22 | 11.9 |
| 16.0 | 0.86 | 0.86 | 0.96 | 0.03 | 0.02 | 0.06 | 2.22 | 1.98 | 2.06 | 0.23 | 0.20 | 0.14 | 1.258 | 0.829 | 134.47 | 13.0 |
| 16.5 | 0.59 | 0.70 | 0.69 | -0.04 | -0.03 | -0.11 | 2.03 | 1.87 | 1.97 | 0.05 | 0.12 | 0.12 | 1.168 | 0.838 | 140.23 | 13.5 |
| 17.0 | 0.34 | 0.64 | 0.57 | -0.05 | -0.08 | -0.07 | 1.82 | 1.81 | 1.90 | 0.05 | 0.11 | 0.08 | 1.103 | 0.836 | 143.96 | 13.9 |
| 17.5 | 0.38 | 0.62 | 0.46 | -0.07 | -0.14 | -0.10 | 1.68 | 1.80 | 1.77 | 0.07 | 0.06 | 0.05 | 1.071 | 0.815 | 144.57 | 13.6 |
| 18.0 | 0.39 | 0.48 | 0.39 | -0.01 | -0.08 | -0.13 | 1.50 | 1.77 | 1.70 | -0.02 | -0.01 | 0.01 | 1.031 | 0.803 | 146.42 | 13.6 |
| 18.5 | 0.48 | 0.37 | 0.39 | -0.08 | -0.13 | -0.06 | 1.54 | 1.68 | 1.68 | 0.04 | 0.00 | -0.05 | 1.024 | 0.796 | 149.27 | 13.5 |
| 19.0 | 0.34 | 0.24 | 0.25 | -0.04 | -0.01 | -0.09 | 1.56 | 1.63 | 1.67 | 0.06 | -0.06 | -0.05 | 0.980 | 0.826 | 159.06 | 14.9 |
| 19.5 | 0.26 | 0.17 | 0.09 | -0.05 | 0.00 | -0.07 | 1.45 | 1.62 | 1.56 | -0.02 | -0.06 | -0.06 | 0.930 | 0.832 | 164.43 | 15.8 |
| 20.0 | 0.21 | 0.06 | 0.01 | 0.02 | 0.01 | -0.04 | 1.51 | 1.43 | 1.33 | -0.04 | -0.10 | -0.07 | 0.872 | 0.818 | 165.77 | 16.5 |
| 20.5 | 0.07 | 0.01 | -0.05 | 0.00 | 0.04 | -0.04 | 1.33 | 1.29 | 1.15 | 0.05 | -0.05 | -0.06 | 0.797 | 0.789 | 163.89 | 17.3 |
| 21.0 | -0.03 | 0.01 | 0.02 | 0.01 | 0.07 | 0.03 | 1.23 | 1.16 | 1.00 | -0.02 | 0.04 | -0.08 | 0.752 | 0.751 | 159.79 | 17.2 |
| 21.5 | 0.04 | -0.04 | 0.05 | -0.01 | -0.03 | 0.08 | 1.03 | 1.05 | 0.97 | 0.03 | 0.01 | -0.04 | 0.719 | 0.707 | 154.06 | 16.8 |
| 22.0 | 0.01 | -0.01 | 0.07 | -0.02 | 0.02 | 0.03 | 0.89 | 0.90 | 0.88 | -0.02 | 0.00 | 0.00 | 0.677 | 0.658 | 146.74 | 16.6 |
| 22.5 | 0.05 | 0.02 | 0.11 | -0.01 | 0.00 | 0.01 | 0.77 | 0.80 | 0.84 | -0.03 | 0.00 | -0.01 | 0.658 | 0.609 | 138.78 | 15.7 |
| 23.0 | 0.07 | 0.05 | 0.09 | 0.00 | 0.00 | -0.01 | 0.72 | 0.74 | 0.75 | 0.01 | -0.02 | 0.00 | 0.636 | 0.578 | 134.81 | 15.5 |
| 23.5 | 0.14 | 0.10 | 0.14 | -0.01 | 0.02 | -0.01 | 0.67 | 0.65 | 0.67 | -0.03 | 0.00 | 0.00 | 0.633 | 0.524 | 124.86 | 14.0 |
| 24.0 | 0.17 | 0.11 | 0.15 | -0.01 | -0.01 | -0.02 | 0.65 | 0.63 | 0.63 | -0.01 | 0.00 | -0.02 | 0.631 | 0.503 | 122.35 | 13.4 |
| 24.5 | 0.18 | 0.14 | 0.19 | 0.01 | -0.01 | 0.01 | 0.62 | 0.56 | 0.59 | 0.00 | 0.01 | -0.02 | 0.625 | 0.470 | 116.76 | 12.7 |
| 25.0 | 0.16 | 0.18 | 0.21 | 0.00 | 0.01 | -0.01 | 0.60 | 0.53 | 0.57 | -0.01 | 0.00 | -0.03 | 0.625 | 0.454 | 115.12 | 12.2 |

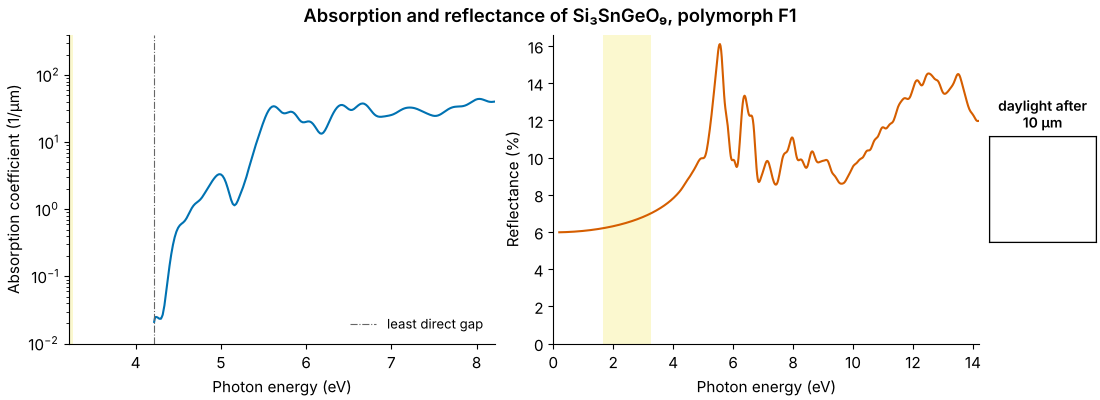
Ordering F1-1 (P-1). The absorption coefficient of the mean permittivity (left), and the reflectance face on as a mean over polarisations, smoothed by 0.05 eV (middle), moved up by 0.83 eV to HSE06's gap. Yellow marks the visible range. The square is the colour of daylight after 10 µm of the crystal, with no loss to reflection.

Daylight that has passed 10 µm of the crystal has the CIELAB coordinates L* 100, a* 0, b* 0, which is colourless. With no shift it has L* 100, a* 0, b* 0, which is colourless. Daylight and the eye are the CIE's standards, D65 and the observer of 1931. Excitons, which are left out, absorb below the gap, and so could colour it.

These are the most prominent peaks of the mean ε₂ between bands below 14 eV, after smoothing by 0.1 eV. The shares are those of the transitions within 0.25 eV of each, by the shells on which they start and end.

| Energy (eV) | ε₂ | Largest shares |
| --- | --- | --- |
| 5.64 | 2.00 | O p → Sn p 21%, O p → O p 13% and Sn s → Sn p 11% |
| 6.48 | 1.83 | O p → Sn p 24%, O p → O p 16% and Sn s → Sn p 9% |
| 8.02 | 1.78 | O p → Sn p 28%, O p → O p 21% and O p → O s 11% |
| 12.48 | 2.67 | O p → O p 30%, O p → Si p 13% and O p → Ge p 9% |

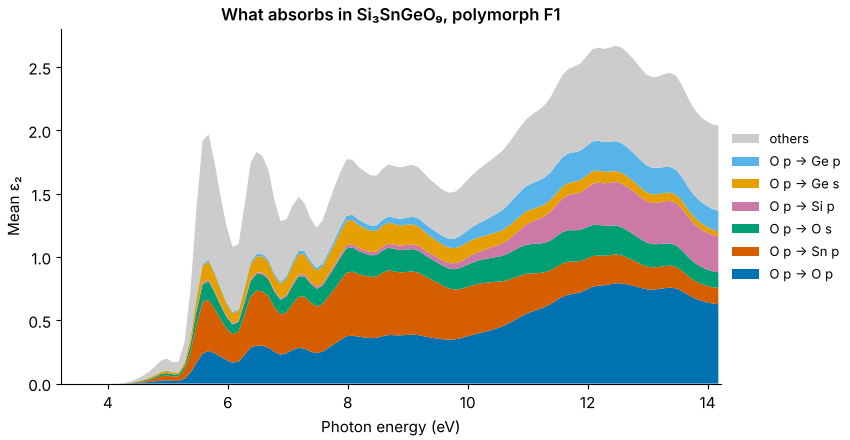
Ordering F1-1 (P-1). The mean ε₂, moved up by 0.83 eV to HSE06's gap, smoothed by 0.1 eV and split by the shells on which its transitions start and end. The shares are those at the coarser mesh's points, by the states' weights in the atoms' spheres.

#### Energy loss and films

A fast electron loses energy in proportion to −Im(1/ε), which peaks at a plasmon, where ε₁ passes through zero. A peak at which ε₁ stays far from zero comes from transitions between bands, and the main plasmon can lie above the range shown. Local fields, which are left out, move such peaks, and transitions above 30 eV count here only by their static part. The curve is highest near the end of its range, and isn't reliable there, since local fields can damp such a rise strongly and the calculated bands are running out.

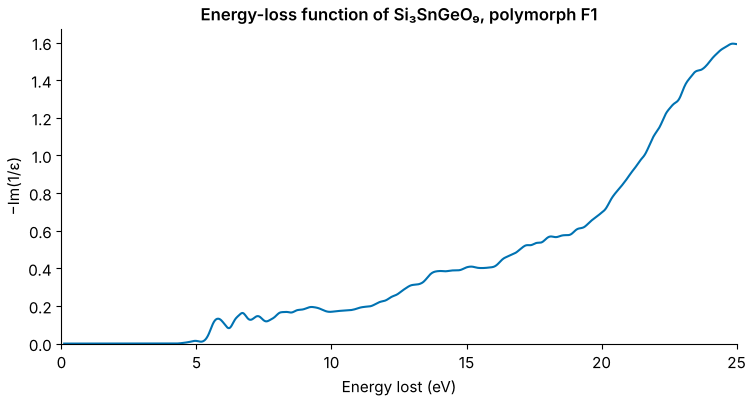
Ordering F1-1 (P-1). The loss function of the mean permittivity, as fast electrons would see it at small angles, moved up by 0.83 eV to HSE06's gap, smoothed by 0.1 eV.

A free-standing film of thickness d passes the share |(1 − r²) e^(iδ) / (1 − r² e^(2iδ))|² of the light, with r = (√ε − 1)/(√ε + 1) and δ = 2π √ε d/λ. The table gives it in %, for the mean permittivity.

| Wavelength (nm) | 50 nm | 200 nm | 1000 nm |
| --- | --- | --- | --- |
| 193 | 14.4 | 0.1 | 0.0 |
| 248 | 71.2 | 45.4 | 2.9 |
| 355 | 74.9 | 99.3 | 87.2 |
| 405 | 77.1 | 82.1 | 76.6 |
| 486 | 80.9 | 79.0 | 99.1 |
| 589 | 85.1 | 95.2 | 83.1 |
| 656 | 87.2 | 99.9 | 98.0 |
| 1064 | 94.3 | 80.8 | 96.9 |
| 1550 | 97.1 | 79.4 | 95.8 |
| 2500 | 98.9 | 87.1 | 83.8 |

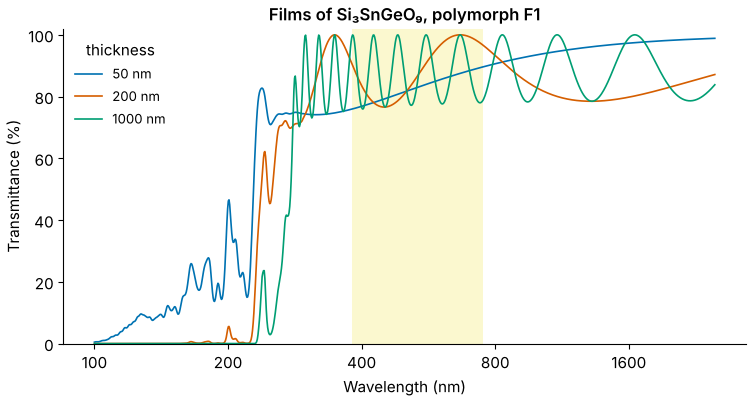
Ordering F1-1 (P-1). The transmittance of free-standing films of fine grains, with their interference fringes, moved up by 0.83 eV to HSE06's gap. Yellow marks the visible range.

#### Refractive index

Under the gap the principal indices are the roots of the tensor's eigenvalues, and the birefringence is the greatest less the least. The lattice's part, which lowers the index in the infrared, is left out.

| Wavelength (nm) | Least | Middle | Greatest | Mean | Birefringence |
| --- | --- | --- | --- | --- | --- |
| 355 | 1.706 | 1.738 | 1.759 | 1.734 | 0.053 |
| 405 | 1.686 | 1.712 | 1.730 | 1.709 | 0.044 |
| 486 | 1.668 | 1.690 | 1.705 | 1.688 | 0.038 |
| 589 | 1.656 | 1.676 | 1.690 | 1.674 | 0.034 |
| 656 | 1.651 | 1.670 | 1.684 | 1.668 | 0.033 |
| 1064 | 1.640 | 1.657 | 1.669 | 1.655 | 0.029 |
| 1550 | 1.636 | 1.652 | 1.665 | 1.651 | 0.028 |
| 2500 | 1.634 | 1.650 | 1.662 | 1.649 | 0.028 |
| 5000 | 1.633 | 1.649 | 1.661 | 1.648 | 0.028 |

The Abbe number is (n₅₈₉ − 1)/(n₄₈₆ − n₆₅₆) = 0.6738/0.01942 = 35. Infrared phonons and excitons, which are missing, would both lower it.

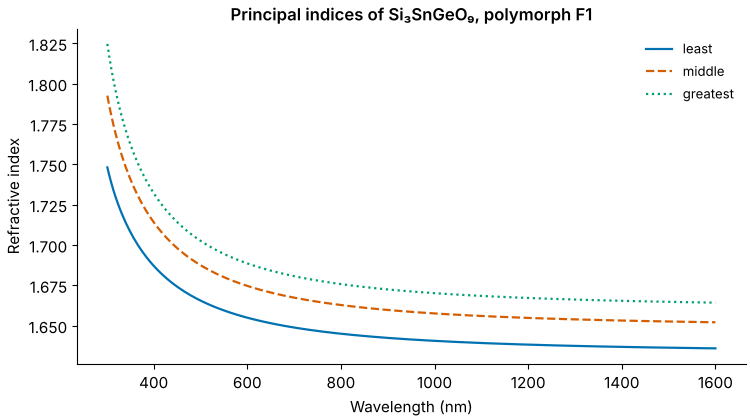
Ordering F1-1 (P-1). The three principal refractive indices where the crystal doesn't absorb by direct transitions, moved up by 0.83 eV to HSE06's gap. The lattice's part is left out.

Up to 3.16 eV the mean permittivity fits Sellmeier's form n² = 1.8253 + 0.8890 λ²/(λ² − 0.03106), with λ in µm, and misses by 8.4e-05 as a root mean square. From it come the group index, n − λ dn/dλ, and the dispersion of the group velocity, λ³/(2πc²) d²n/dλ². The lattice's part, which turns the dispersion negative in the infrared, is left out.

| Wavelength (nm) | Index | Group index | Dispersion (fs²/mm) |
| --- | --- | --- | --- |
| 405 | 1.709 | 1.859 | 413 |
| 486 | 1.688 | 1.780 | 281 |
| 589 | 1.674 | 1.731 | 201 |
| 656 | 1.668 | 1.713 | 170 |
| 1064 | 1.655 | 1.671 | 91 |
| 1550 | 1.651 | 1.658 | 60 |
| 2500 | 1.649 | 1.652 | 36 |

#### Excitons

The gap is indirect, so this is the exciton between the two band edges, and not the one that light makes directly. The band structure's run gave the edges' curvatures along x, y and z, as inverse masses in units of the free electron's: 0.323, 0.079, 0.003 for holes and 1.606, 1.312, 0.430 for electrons. Their means are 0.135 and 1.116, so the reduced mass is μ = 1/(0.135 + 1.116) = 0.799. With the electronic permittivity ε = 2.71, the hydrogen model binds an exciton by 13.606 eV × μ/ε² = 1476 meV, at a radius of 0.529 Å × ε/μ = 1.8 Å. That radius is under 8 Å, the least at which the model is trusted here, so the number only says that the exciton is tightly bound.

#### Error bars

Each value was found again from the coarser mesh's spectrum, and with the gap raised by its own error bar. Its error bar is the root of the sum of the two changes' squares. That covers the sampling of the Brillouin zone alone. The last column has each value with r²SCAN+rVV10's own gap, and so shows how much it hangs on the functional. Neither covers excitons, local fields or the lattice's motion.

|  | Finer mesh | Coarser mesh | Gap raised by its error bar | ± | With no shift |
| --- | --- | --- | --- | --- | --- |
| Mean electronic permittivity after the shift | 2.714 | 2.715 | 2.713 | 0.001 | 2.862 |
| Least principal permittivity | 2.667 | 2.667 | 2.666 | 0.001 | 2.803 |
| Greatest principal permittivity | 2.758 | 2.759 | 2.756 | 0.002 | 2.915 |
| Mean index at 589 nm | 1.6738 | 1.6740 | 1.6734 | 0.0005 | 1.7294 |
| Birefringence at 589 nm without local fields | 0.0339 | 0.0343 | 0.0339 | 0.0003 | 0.0442 |
| Abbe number | 34.7 | 34.7 | 34.8 | 0.1 | 24.8 |
| Energy at which absorption first reaches 1 per µm (eV) | 4.651 | 4.649 | 4.657 | 0.007 | 3.874 |
| Absorption 0.5 eV above the least direct gap (1/µm) | 1.27 | 1.63 | 1.27 | 0.37 | 1.03 |
| Absorption 1 eV above the least direct gap (1/µm) | 1.54 | 3.35 | 1.54 | 1.81 | 1.28 |
| Reflectance at 589 nm (%) | 6.35 | 6.35 | 6.34 | 0.01 | 7.14 |

The error bar of HSE06's gaps is the 0.0070 eV between its two meshes, and covers the mesh alone.

### Ordering F1-127 (P1)

#### Set-up

The cell has 56 atoms, and these vectors in Å, which fix the axes x, y and z and all fractional coordinates: a₁ = (4.9693, -0.0135, -0.0210); a₂ = (-0.3907, 8.2135, -0.0290); a₃ = (-0.9986, -1.8311, 19.3290). The ground state is that of r²SCAN+rVV10 in VASP, at 600 eV on a 4×2×1 mesh, with 376 valence electrons.

```
       N       E                     dE             d eps       ncg     rms          rms(c)
DAV:   1    -0.603639438289E+03   -0.60364E+03   -0.10887E+01  5456   0.291E+01    0.651E+00
DAV:   2    -0.603797326538E+03   -0.15789E+00   -0.19124E+00  5752   0.814E+00    0.658E+00
DAV:   3    -0.603807333415E+03   -0.10007E-01   -0.19154E-01  5760   0.221E+00    0.583E+00
DAV:   4    -0.603823570148E+03   -0.16237E-01   -0.32366E-01  5712   0.335E+00    0.220E+00
DAV:   5    -0.603810743193E+03    0.12827E-01   -0.44881E-02  5744   0.190E+00    0.928E-01
DAV:   6    -0.603810895974E+03   -0.15278E-03   -0.25498E-02  5760   0.749E-01    0.245E-01
DAV:   7    -0.603810715720E+03    0.18025E-03   -0.25053E-03  5760   0.449E-01    0.174E-01
DAV:   8    -0.603810692515E+03    0.23205E-04   -0.10221E-03  5168   0.184E-01    0.612E-02
DAV:   9    -0.603810688166E+03    0.43493E-05   -0.20089E-04  4080   0.147E-01    0.700E-02
DAV:  10    -0.603810684744E+03    0.34215E-05   -0.11869E-04  3592   0.755E-02
   1 F= -.60381068E+03 E0= -.60381068E+03  d E =-.135700E-17
```

Its density was then held while many empty bands were found on other meshes. ε₂ is the sum of the squared dipoles of all the vertical transitions at each energy, broadened by Gaussians of 0.1 eV, since tetrahedra need too much memory in so large a cell. This treats electrons and holes as independent, so it has no excitons, no local fields and no transitions that need a phonon. These are the optical run's main settings.

```
ENCUT = 600
NBANDS = 413
ISMEAR = 0
SIGMA = 0.1
METAGGA = R2SCAN
LUSE_VDW = True
BPARAM = 11.95
CPARAM = 0.0093
ICHARG = 11
LOPTICS = True
OMEGAMAX = 120
NEDOS = 12001
CSHIFT = 1e-06
```

#### Convergence

On the 4×2×1 mesh VASP's real part begins with the static tensor:

```
  frequency dependent      REAL DIELECTRIC FUNCTION (independent particle, no local field effects) density-density
     E(ev)        X           Y           Z
    0.000000    2.818269    2.899151    2.864708
```

On the 5×3×2 mesh VASP's real part begins with the static tensor:

```
  frequency dependent      REAL DIELECTRIC FUNCTION (independent particle, no local field effects) density-density
     E(ev)        X           Y           Z
    0.000000    2.818419    2.897670    2.864602
```

| Mesh | Distinct points | Bands | Complete to (eV) | Least direct gap (eV) | ε₁(0) along x | Along y | Along z | Mean |
| --- | --- | --- | --- | --- | --- | --- | --- | --- |
| 4×2×1 | 6 | 416 | 24.47 | 3.701 | 2.818 | 2.899 | 2.864 | 2.861 |
| 5×3×2 | 16 | 416 | 24.39 | 3.701 | 2.818 | 2.897 | 2.864 | 2.860 |

A run is complete up to its top band's lowest level, measured from the valence top. VASP rounds the number of bands up to suit its processors, so two meshes can have unlike numbers. The finer mesh is the one used from here on. As a check, the static limit was also summed directly from the dipoles at the mesh's points, as ε = 1 + (8π e²/V) Σ w r²/ΔE, where r² is the squared dipole as a mean over x, y and z, with e² = 14.400 eV Å, V = 788.38 Å³ and w each point's weight with its spins. That gives 2.860, against 2.860 from VASP. Up to 22 eV, where both runs are complete, this sum is 2.764 on the coarser mesh and 2.764 on the finer. The table shows how this sum and the oscillator strengths build up with the transitions' energy.

| Up to (eV) | ε₁(0) so far | Electrons' worth of strength |
| --- | --- | --- |
| 4 | 1.000 | 0.00 |
| 5 | 1.116 | 1.49 |
| 6 | 1.286 | 4.42 |
| 7 | 1.408 | 7.39 |
| 8 | 1.570 | 12.60 |
| 9 | 1.697 | 17.80 |
| 10 | 1.806 | 23.49 |
| 11 | 1.943 | 32.14 |
| 12 | 2.088 | 43.09 |
| 14 | 2.307 | 64.04 |
| 16 | 2.481 | 86.32 |
| 18 | 2.609 | 107.35 |
| 20 | 2.707 | 127.38 |
| 22 | 2.764 | 141.69 |
| 24 | 2.800 | 152.51 |
| 26 | 2.826 | 161.75 |
| 28 | 2.839 | 167.42 |
| 30 | 2.845 | 169.88 |
| all | 2.860 | 182.03 |

A complete set of bands would give about the cell's 376 electrons, so 194 are missing, all in transitions above 24.39 eV. One electron's strength at the energy ΔE adds (4π e² ħ²/mV)/ΔE² = 1.75 eV²/ΔE² to the static permittivity. So the permittivity here is too low, by at most 194 × 1.75/24.39² = 0.57, and by less as far as those transitions lie higher.

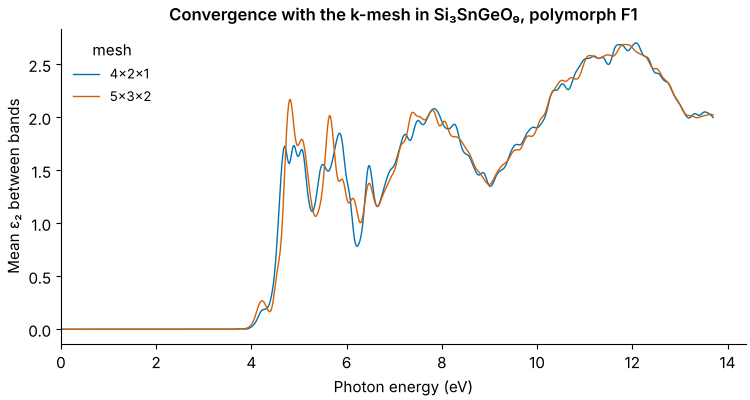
Ordering F1-127 (P1). The mean ε₂ of transitions between bands on each k-mesh, as calculated, with no shift and no further smoothing.

#### The gap

The band edges were sought on the finer mesh and in a further run at the held density, at Γ and at the band edges' own points. These are VASP's levels in eV round the gap, where the edges and the least direct gap lie.

```
 k-point     2 :       0.4000    0.3333    0.5000
  band No.  band energies     occupation
    187       2.3236      2.00000
    188       2.3449      2.00000
    189       6.4664      0.00000
    190       6.6106      0.00000
 k-point     1 :       0.0000    0.0000    0.0000
  band No.  band energies     occupation
    187       2.0806      2.00000
    188       2.1217      2.00000
    189       5.8227      0.00000
    190       6.2696      0.00000
```

So r²SCAN+rVV10 has the valence top at (0.4, 0.333, 0.5) and the conduction bottom at Γ, and its gap is 5.8227 − 2.3449 = 3.478 eV. The least direct gap is 3.701 eV, at Γ.

A semilocal functional tends to make gaps too narrow, so the levels were calculated again in the hybrid HSE06. A gap needs fewer k-points than a spectrum does. It was run at 500 eV on a 3×2×1 mesh, with the band edges' own points added at no weight where the mesh lacks them. r²SCAN was run first with the same settings and no rVV10, to give the starting orbitals and a gap to compare with.

```
 k-point     5 :       0.4000    0.3333    0.5000
  band No.  band energies     occupation
    187       2.3410      2.00000
    188       2.3604      2.00000
    189       6.5211      0.00000
    190       6.6669      0.00000
 k-point     1 :       0.0000    0.0000    0.0000
  band No.  band energies     occupation
    187       2.1013      2.00000
    188       2.1403      2.00000
    189       5.8952      0.00000
    190       6.3341      0.00000
```

Its gap is 5.8952 − 2.3604 = 3.535 eV, and its least direct gap among these few points 3.755 eV. The hybrid then took these settings and cycles.

```
ENCUT = 500
NBANDS = 208
GGA = PE
LHFCALC = True
HFSCREEN = 0.20787
PRECFOCK = Fast
```

```
       N       E                     dE             d eps       ncg     rms          rms(c)
DAV:   1    -0.503614478591E+03   -0.50361E+03   -0.69685E+00  3760   0.226E+01    0.580E+00
DAV:   2    -0.503732800146E+03   -0.11832E+00   -0.93868E-01  3680   0.450E+00    0.381E+00
DAV:   3    -0.503733787627E+03   -0.98748E-03   -0.75530E-02  4080   0.163E+00    0.310E+00
DAV:   4    -0.503733348124E+03    0.43950E-03   -0.14818E-02  3904   0.660E-01    0.238E+00
DAV:   5    -0.503733337405E+03    0.10719E-04   -0.19063E-03  1632   0.305E-01    0.181E+00
DAV:   6    -0.503733243246E+03    0.94159E-04   -0.10043E-03  1312   0.359E-01    0.136E+00
DAV:   7    -0.503733174450E+03    0.68797E-04   -0.72177E-04  1280   0.383E-01
   1 F= -.50373317E+03 E0= -.50373317E+03  d E =-.178385E-14
```

These are its levels at every point that was run.

```
 k-point     1 :       0.0000    0.0000    0.0000
  band No.  band energies     occupation
    187       1.7234      2.00000
    188       1.7500      2.00000
    189       6.2013      0.00000
    190       6.6185      0.00000
 k-point     2 :       0.3333    0.0000    0.0000
  band No.  band energies     occupation
    187       1.9020      2.00000
    188       1.9077      2.00000
    189       6.8360      0.00000
    190       6.9547      0.00000
 k-point     3 :       0.0000    0.5000    0.0000
  band No.  band energies     occupation
    187       1.6887      2.00000
    188       1.7187      2.00000
    189       6.5940      0.00000
    190       6.7112      0.00000
 k-point     4 :       0.3333    0.5000    0.0000
  band No.  band energies     occupation
    187       1.9121      2.00000
    188       1.9213      2.00000
    189       6.8037      0.00000
    190       6.9628      0.00000
 k-point     5 :       0.4000    0.3333    0.5000
  band No.  band energies     occupation
    187       1.9170      2.00000
    188       1.9276      2.00000
    189       6.7958      0.00000
    190       6.9278      0.00000
```

The valence top lies at (0.4, 0.333, 0.5) and the conduction bottom at Γ, so the gap is 6.2013 − 1.9276 = 4.274 eV. Among these points the least direct gap is 4.451 eV, at Γ. At the same settings the hybrid thus changes the gap by +0.739 eV. Those settings, with no rVV10, a lower cutoff and fewer points, take the gap from r²SCAN+rVV10's 3.478 to 3.535 eV, which no error bar here covers. Against the gap of the spectrum's own bands, HSE06's lies 4.2737 − 3.4778 = 0.7959 eV higher. Moving all their empty levels up by that puts their least direct gap at 3.701 + 0.796 = 4.50 eV.

For an error bar both were run again on a 2×1×1 mesh. First r²SCAN, then HSE06:

```
 k-point     3 :       0.4000    0.3333    0.5000
  band No.  band energies     occupation
    187       2.3379      2.00000
    188       2.3595      2.00000
    189       6.5196      0.00000
    190       6.6671      0.00000
 k-point     1 :       0.0000    0.0000    0.0000
  band No.  band energies     occupation
    187       2.0981      2.00000
    188       2.1393      2.00000
    189       5.8961      0.00000
    190       6.3345      0.00000
```

```
 k-point     3 :       0.4000    0.3333    0.5000
  band No.  band energies     occupation
    187       1.9179      1.99998
    188       1.9303      1.99981
    189       6.7931      0.00000
    190       6.9262      0.00000
 k-point     1 :       0.0000    0.0000    0.0000
  band No.  band energies     occupation
    187       1.7100      2.00000
    188       1.7382      2.00000
    189       6.2071      0.00000
    190       6.6226      0.00000
```

Here the gaps are 5.8961 − 2.3595 = 3.537 eV and 6.2071 − 1.9303 = 4.277 eV, so the hybrid's change is +0.740 eV. HSE06's gaps on the two meshes differ by |4.2737 − 4.2768| = 0.0031 eV.

Heavy atoms' orbitals make up part of the band edges, so r²SCAN was also run with spinors and spin–orbit coupling, self-consistently on a 3×2×1 mesh with the band edges' own points added. These are the edges without the coupling, and then with it, where each level holds one electron.

```
 k-point     5 :       0.4000    0.3333    0.5000
  band No.  band energies     occupation
    187       2.3405      2.00000
    188       2.3606      2.00000
    189       6.5208      0.00000
    190       6.6671      0.00000
 k-point     1 :       0.0000    0.0000    0.0000
  band No.  band energies     occupation
    187       2.1009      2.00000
    188       2.1405      2.00000
    189       5.8950      0.00000
    190       6.3341      0.00000
```

```
 k-point     7 :       0.4000    0.3333    0.5000
  band No.  band energies     occupation
    373       2.3396      1.00000
    374       2.3414      1.00000
    375       2.3556      1.00000
    376       2.3566      1.00000
    377       6.4909      0.00000
    378       6.5075      0.00000
    379       6.6363      0.00000
    380       6.6407      0.00000
 k-point     1 :       0.0000    0.0000    0.0000
  band No.  band energies     occupation
    373       2.1012      1.00000
    374       2.1012      1.00000
    375       2.1366      1.00000
    376       2.1366      1.00000
    377       5.8866      0.00000
    378       5.8866      0.00000
    379       6.3174      0.00000
    380       6.3174      0.00000
```

The gap goes from 5.8950 − 2.3606 = 3.534 eV to 5.8866 − 2.3566 = 3.530 eV, a change of -0.004 eV. Added to HSE06's gap, that gives 4.27 eV. The spectrum below leaves the coupling out.

#### Which transitions are allowed

A transition's oscillator strength along an axis is f = ΔE |r|² / (ħ²/2m), with r the dipole between its two states, read from VASP's file WAVEDER. It is added up over degenerate levels, for one spin. ħ²/2m is 3.810 eV Å². Here and below, physical constants are CODATA's. V1 is the highest filled band and C1 the lowest empty one. Here a transition counts as allowed if f reaches 0.05 along some axis, as forbidden if it stays under 0.001, and as weak in between. These are the lowest at the points of the further run, among those from at most the 11 highest filled bands to at most the 7 lowest empty ones, with r²SCAN+rVV10's own energies.

At Γ:

| ΔE (eV) | From | To | r² along x, y, z (Å²) | f along x | f along y | f along z | Kind |
| --- | --- | --- | --- | --- | --- | --- | --- |
| 3.701 | V1 (O p 45%, Sn s 30% and Sn p 21%) | C1 (Sn p 35%, O s 26%, O p 19% and Ge s 12%) | 0.0007, 0.0001, 0.0002 | 0.0007 | 0.0001 | 0.0002 | forbidden |
| 3.742 | V2 (O p 44%, Sn s 30% and Sn p 21%) | C1 (Sn p 35%, O s 26%, O p 19% and Ge s 12%) | 0.0045, 0.0078, 0.0011 | 0.0044 | 0.0077 | 0.0011 | weak |
| 4.148 | V1 (O p 45%, Sn s 30% and Sn p 21%) | C2 (Sn p 54%, O p 19% and O s 15%) | 0.0003, 0.0002, 0.0002 | 0.0003 | 0.0003 | 0.0002 | forbidden |
| 4.189 | V2 (O p 44%, Sn s 30% and Sn p 21%) | C2 (Sn p 54%, O p 19% and O s 15%) | 0.0003, 0.0024, 0.0001 | 0.0003 | 0.0027 | 0.0001 | weak |
| 4.415 | V1 (O p 45%, Sn s 30% and Sn p 21%) | C3 (Sn p 27%, O s 23%, O p 22% and Ge s 16%) | 0.0082, 0.0636, 0.0001 | 0.0095 | 0.0737 | 0.0002 | allowed |
| 4.456 | V2 (O p 44%, Sn s 30% and Sn p 21%) | C3 (Sn p 27%, O s 23%, O p 22% and Ge s 16%) | 0.0506, 0.5539, 0.0038 | 0.0591 | 0.6479 | 0.0044 | allowed |
| 4.665 | V1 (O p 45%, Sn s 30% and Sn p 21%) | C4 (Sn p 29%, O p 24%, O s 19% and Ge s 15%) | 0.0099, 0.1166, 0.0000 | 0.0121 | 0.1427 | 0.0000 | allowed |
| 4.694 | V3 (O p 68%, Sn s 15% and Sn p 12%) | C1 (Sn p 35%, O s 26%, O p 19% and Ge s 12%) | 0.0083, 0.0077, 0.5340 | 0.0103 | 0.0094 | 0.6580 | allowed |
| 4.706 | V2 (O p 44%, Sn s 30% and Sn p 21%) | C4 (Sn p 29%, O p 24%, O s 19% and Ge s 15%) | 0.0047, 0.5163, 0.0100 | 0.0059 | 0.6377 | 0.0124 | allowed |
| 4.816 | V4 (O p 70%, Sn s 13% and Sn p 11%) | C1 (Sn p 35%, O s 26%, O p 19% and Ge s 12%) | 0.0076, 0.0040, 0.1392 | 0.0097 | 0.0050 | 0.1759 | allowed |
| 4.869 | V5 (O p 93%) | C1 (Sn p 35%, O s 26%, O p 19% and Ge s 12%) | 0.0001, 0.0003, 0.0380 | 0.0001 | 0.0004 | 0.0486 | weak |
| 4.909 | V1 (O p 45%, Sn s 30% and Sn p 21%) | C5 (Sn p 47%, O p 22% and O s 13%) | 0.0282, 0.8709, 0.0242 | 0.0364 | 1.1222 | 0.0312 | allowed |

At (0.4, 0.333, 0.5):

| ΔE (eV) | From | To | r² along x, y, z (Å²) | f along x | f along y | f along z | Kind |
| --- | --- | --- | --- | --- | --- | --- | --- |
| 4.122 | V1 (O p 58%, Sn s 24% and Sn p 16%) | C1 (Sn p 59%, O p 16% and O s 11%) | 0.0002, 0.0007, 0.0003 | 0.0003 | 0.0007 | 0.0003 | forbidden |
| 4.143 | V2 (O p 58%, Sn s 23% and Sn p 16%) | C1 (Sn p 59%, O p 16% and O s 11%) | 0.0534, 0.0667, 0.0139 | 0.0581 | 0.0726 | 0.0151 | allowed |
| 4.266 | V1 (O p 58%, Sn s 24% and Sn p 16%) | C2 (Sn p 68% and O p 13%) | 0.0373, 0.0604, 0.0125 | 0.0418 | 0.0676 | 0.0140 | allowed |
| 4.287 | V2 (O p 58%, Sn s 23% and Sn p 16%) | C2 (Sn p 68% and O p 13%) | 0.0005, 0.0011, 0.0002 | 0.0006 | 0.0013 | 0.0003 | weak |
| 4.673 | V3 (O p 51%, Sn s 28% and Sn p 14%) | C1 (Sn p 59%, O p 16% and O s 11%) | 0.0008, 0.0002, 0.0011 | 0.0009 | 0.0002 | 0.0014 | weak |
| 4.700 | V4 (O p 51%, Sn s 27% and Sn p 14%) | C1 (Sn p 59%, O p 16% and O s 11%) | 0.2472, 0.1164, 0.2691 | 0.3050 | 0.1436 | 0.3320 | allowed |
| 4.818 | V3 (O p 51%, Sn s 28% and Sn p 14%) | C2 (Sn p 68% and O p 13%) | 0.2038, 0.1064, 0.2914 | 0.2577 | 0.1345 | 0.3684 | allowed |
| 4.845 | V4 (O p 51%, Sn s 27% and Sn p 14%) | C2 (Sn p 68% and O p 13%) | 0.0014, 0.0004, 0.0006 | 0.0018 | 0.0005 | 0.0008 | weak |
| 4.940 | V1 (O p 58%, Sn s 24% and Sn p 16%) | C3 (O p 29%, Ge s 25%, Sn p 20% and O s 17%) | 0.0044, 0.0007, 0.0000 | 0.0057 | 0.0009 | 0.0000 | weak |
| 4.961 | V2 (O p 58%, Sn s 23% and Sn p 16%) | C3 (O p 29%, Ge s 25%, Sn p 20% and O s 17%) | 0.2959, 0.1442, 0.0181 | 0.3854 | 0.1878 | 0.0236 | allowed |
| 5.101 | V1 (O p 58%, Sn s 24% and Sn p 16%) | C4 (O p 32%, Sn p 28%, Ge s 16% and O s 13%) | 0.0056, 0.0003, 0.0032 | 0.0075 | 0.0004 | 0.0043 | weak |
| 5.122 | V2 (O p 58%, Sn s 23% and Sn p 16%) | C4 (O p 32%, Sn p 28%, Ge s 16% and O s 13%) | 0.1438, 0.0454, 0.0056 | 0.1933 | 0.0611 | 0.0076 | allowed |

The lowest transition, at Γ, goes from O p 45%, Sn s 30% and Sn p 21% to Sn p 35%, O s 26%, O p 19% and Ge s 12%. It is forbidden. The lowest allowed one at the points listed lies 0.442 eV higher, at (0.4, 0.333, 0.5).

#### The spectrum

These are rows of VASP's imaginary part, every 0.1 eV and then every 0.5, on the 5×3×2 mesh, from just under the gap, before any shift.

```
  frequency dependent IMAGINARY DIELECTRIC FUNCTION (independent particle, no local field effects) density-density
     E(ev)      X         Y         Z
    3.500000    0.000008    0.000008    0.000003
    3.600000    0.000295    0.000442    0.000106
    3.700000    0.002249    0.003925    0.000775
    3.800000    0.004440    0.007004    0.001358
    3.900000    0.009967    0.012025    0.008681
    4.000000    0.031634    0.061476    0.038755
    4.100000    0.163535    0.219507    0.065536
    4.200000    0.320215    0.387759    0.071924
    4.300000    0.257841    0.371832    0.059710
    4.400000    0.144856    0.346994    0.027005
    4.500000    0.292963    0.885764    0.042950
    4.600000    0.531423    1.302133    0.337699
    4.700000    1.085085    2.006906    1.338282
    4.800000    1.611018    2.724154    2.089214
    4.900000    1.308420    2.673819    1.771406
    5.000000    0.799727    2.527256    2.038630
    5.100000    0.741132    1.793002    2.663578
    5.200000    0.769693    0.949849    2.374351
    5.300000    0.712089    0.866882    1.737774
    5.400000    0.761001    1.062454    1.497021
    5.500000    0.782274    1.218118    2.091410
    5.600000    0.854031    1.566970    3.330570
    5.700000    1.086181    1.614089    2.936575
    5.800000    1.109405    1.354943    1.897869
    5.900000    1.308570    1.352355    1.579942
    6.000000    1.175093    1.349622    1.186202
    6.100000    1.288994    1.388425    0.981534
    6.200000    1.187971    1.412510    0.870798
    6.300000    0.771089    1.416395    0.798982
    6.400000    0.959626    1.824706    0.952396
    6.500000    1.113157    1.877589    1.135723
    6.600000    1.148603    1.509273    0.940740
    6.700000    1.347150    1.318701    0.919466
    6.800000    1.595553    1.311936    1.010085
    6.900000    1.611508    1.492243    1.093261
    7.000000    1.721200    1.572381    1.197848
    7.100000    2.132348    1.587534    1.276791
    7.200000    2.341334    1.613713    1.326185
    7.300000    2.535387    1.854131    1.384803
    7.400000    2.556945    2.094584    1.512635
    7.500000    2.456893    1.955032    1.596992
    7.600000    2.458997    1.814626    1.678890
    7.700000    2.504889    1.775792    1.732324
    7.800000    2.476171    1.848956    1.895634
    7.900000    2.281834    1.789444    1.840855
    8.000000    2.141333    1.832405    1.841286
    8.100000    2.133542    1.830035    1.835553
    8.200000    2.073129    1.695629    1.697433
    8.300000    2.121846    1.723194    1.602172
    8.400000    2.112504    1.664044    1.575540
    8.500000    2.024014    1.521252    1.595996
    8.600000    1.978384    1.370534    1.576798
    8.700000    1.807467    1.320946    1.474187
    8.800000    1.675735    1.307245    1.429661
    8.900000    1.557369    1.247145    1.407899
    9.000000    1.465218    1.213315    1.418866
    9.100000    1.545281    1.232427    1.514521
    9.200000    1.653569    1.234892    1.638389
    9.300000    1.678038    1.276130    1.725849
    9.400000    1.590826    1.340016    1.884938
    9.500000    1.768073    1.391904    1.885323
    9.600000    1.833864    1.465100    1.774336
    9.700000    1.850958    1.546005    1.827099
    9.800000    1.910733    1.641238    1.910805
    9.900000    1.840510    1.674216    1.943135
   10.000000    1.920485    1.698175    2.085604
   10.100000    2.016681    1.772895    2.210551
   10.200000    2.118824    1.907249    2.222159
   10.300000    2.245887    2.075492    2.348594
   10.400000    2.305293    2.176713    2.377159
   10.500000    2.340948    2.320695    2.377032
   10.600000    2.303123    2.325779    2.390345
   10.700000    2.343835    2.312955    2.457116
   10.800000    2.294567    2.331171    2.466080
   10.900000    2.294695    2.459424    2.442525
   11.000000    2.442415    2.613978    2.521071
   11.100000    2.492518    2.640459    2.610156
   11.200000    2.448710    2.698174    2.559222
   11.300000    2.465775    2.708046    2.512412
   11.400000    2.534885    2.697219    2.512249
   11.500000    2.529675    2.664532    2.589199
   11.600000    2.503142    2.644773    2.586920
   11.700000    2.538114    2.755705    2.606194
   11.800000    2.603283    2.832789    2.617679
   11.900000    2.662980    2.837315    2.565951
   12.000000    2.578346    2.883300    2.507727
   12.100000    2.543883    2.824822    2.487361
   12.200000    2.520495    2.745424    2.504825
   12.300000    2.497159    2.704104    2.468726
   12.400000    2.393967    2.674580    2.373280
   12.500000    2.384124    2.641551    2.371409
   12.600000    2.390167    2.526700    2.316974
   12.700000    2.328498    2.489708    2.236387
   12.800000    2.242344    2.430767    2.173197
   12.900000    2.196849    2.283029    2.091285
   13.000000    2.161451    2.211619    1.987612
   13.100000    2.102096    2.174764    1.855687
   13.200000    2.051544    2.165542    1.835169
   13.300000    1.990221    2.189485    1.828868
   13.400000    2.001033    2.149734    1.846009
   13.500000    2.072575    2.108250    1.860472
   13.600000    2.110507    2.100615    1.866263
   13.700000    2.126262    2.052401    1.889135
   14.000000    1.963451    1.919644    1.981037
   14.500000    2.100064    1.904535    2.236292
   15.000000    2.176806    1.964622    2.131637
   15.500000    2.181630    1.990894    1.991305
   16.000000    1.901773    1.873975    1.797599
   16.500000    1.667428    1.779922    1.805369
   17.000000    1.521412    1.737476    1.791826
   17.500000    1.483030    1.715917    1.685953
   18.000000    1.534968    1.705253    1.677373
   18.500000    1.484697    1.643860    1.669626
   19.000000    1.485504    1.510750    1.476372
   19.500000    1.385989    1.350159    1.273291
   20.000000    1.200981    1.177354    1.083714
   20.500000    1.077052    1.078164    0.957383
   21.000000    0.963598    0.930949    0.904603
   21.500000    0.832756    0.816719    0.845277
   22.000000    0.728035    0.732250    0.796984
   22.500000    0.689259    0.677271    0.717806
   23.000000    0.642360    0.625637    0.635889
   23.500000    0.614196    0.561565    0.585391
   24.000000    0.592561    0.549463    0.561133
```

Every transition under 30 eV was moved up by the 0.796 eV that brings the gap to HSE06's, with its dipole kept, and ε₁ was found again. That takes the mean static permittivity from 2.86 to 2.72, with principal values from 2.66 to 2.77.

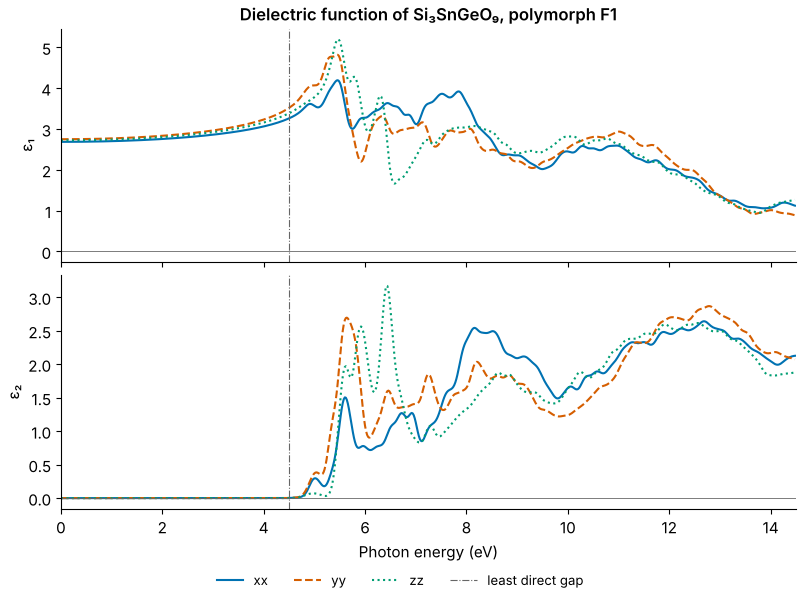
Ordering F1-127 (P1). The real (top) and imaginary (bottom) diagonal parts of the dielectric tensor from independent transitions in r²SCAN+rVV10, moved up by 0.80 eV to HSE06's gap, smoothed by 0.05 eV.

The table gives the tensor that results, in the axes above, each value as a mean over 0.02 eV. The complex index is n + ik = √ε, the absorption coefficient is α = 4πk/λ, and the reflectance face on is |(√ε − 1)/(√ε + 1)|². In the table n, k and α are those of the mean of the tensor's diagonal, and R is the mean over its three principal polarisations.

| Energy (eV) | ε₁ xx | ε₁ yy | ε₁ zz | ε₁ xy | ε₁ xz | ε₁ yz | ε₂ xx | ε₂ yy | ε₂ zz | ε₂ xy | ε₂ xz | ε₂ yz | n | k | α (1/µm) | R (%) |
| --- | --- | --- | --- | --- | --- | --- | --- | --- | --- | --- | --- | --- | --- | --- | --- | --- |
| 0.0 | 2.68 | 2.75 | 2.72 | 0.04 | 0.01 | 0.00 | 0.00 | 0.00 | 0.00 | 0.00 | 0.00 | 0.00 | 1.649 | 0.000 | 0.00 | 6.0 |
| 0.5 | 2.69 | 2.75 | 2.73 | 0.04 | 0.01 | 0.00 | 0.00 | 0.00 | 0.00 | 0.00 | 0.00 | 0.00 | 1.650 | 0.000 | 0.00 | 6.0 |
| 1.0 | 2.70 | 2.77 | 2.74 | 0.04 | 0.01 | 0.00 | 0.00 | 0.00 | 0.00 | 0.00 | 0.00 | 0.00 | 1.654 | 0.000 | 0.00 | 6.1 |
| 1.5 | 2.72 | 2.80 | 2.76 | 0.05 | 0.01 | 0.00 | 0.00 | 0.00 | 0.00 | 0.00 | 0.00 | 0.00 | 1.662 | 0.000 | 0.00 | 6.2 |
| 2.0 | 2.76 | 2.83 | 2.80 | 0.05 | 0.01 | 0.00 | 0.00 | 0.00 | 0.00 | 0.00 | 0.00 | 0.00 | 1.672 | 0.000 | 0.00 | 6.3 |
| 2.5 | 2.80 | 2.89 | 2.85 | 0.06 | 0.02 | 0.00 | 0.00 | 0.00 | 0.00 | 0.00 | 0.00 | 0.00 | 1.687 | 0.000 | 0.00 | 6.5 |
| 3.0 | 2.86 | 2.96 | 2.92 | 0.07 | 0.02 | 0.00 | 0.00 | 0.00 | 0.00 | 0.00 | 0.00 | 0.00 | 1.707 | 0.000 | 0.00 | 6.8 |
| 3.5 | 2.94 | 3.07 | 3.02 | 0.08 | 0.03 | 0.00 | 0.00 | 0.00 | 0.00 | 0.00 | 0.00 | 0.00 | 1.735 | 0.000 | 0.00 | 7.2 |
| 3.6 | 2.96 | 3.10 | 3.04 | 0.09 | 0.03 | 0.00 | 0.00 | 0.00 | 0.00 | 0.00 | 0.00 | 0.00 | 1.742 | 0.000 | 0.00 | 7.3 |
| 3.7 | 2.99 | 3.13 | 3.07 | 0.09 | 0.03 | 0.00 | 0.00 | 0.00 | 0.00 | 0.00 | 0.00 | 0.00 | 1.749 | 0.000 | 0.00 | 7.4 |
| 3.8 | 3.01 | 3.16 | 3.10 | 0.10 | 0.03 | 0.00 | 0.00 | 0.00 | 0.00 | 0.00 | 0.00 | 0.00 | 1.757 | 0.000 | 0.00 | 7.5 |
| 3.9 | 3.03 | 3.19 | 3.13 | 0.11 | 0.04 | 0.01 | 0.00 | 0.00 | 0.00 | 0.00 | 0.00 | 0.00 | 1.766 | 0.000 | 0.00 | 7.7 |
| 4.0 | 3.06 | 3.23 | 3.16 | 0.11 | 0.04 | 0.01 | 0.00 | 0.00 | 0.00 | 0.00 | 0.00 | 0.00 | 1.775 | 0.000 | 0.00 | 7.8 |
| 4.1 | 3.09 | 3.27 | 3.19 | 0.12 | 0.04 | 0.01 | 0.00 | 0.00 | 0.00 | 0.00 | 0.00 | 0.00 | 1.785 | 0.000 | 0.00 | 7.9 |
| 4.2 | 3.13 | 3.32 | 3.23 | 0.13 | 0.05 | 0.01 | 0.00 | 0.00 | 0.00 | 0.00 | 0.00 | 0.00 | 1.797 | 0.000 | 0.00 | 8.1 |
| 4.3 | 3.17 | 3.38 | 3.28 | 0.15 | 0.05 | 0.01 | 0.00 | 0.00 | 0.00 | 0.00 | 0.00 | 0.00 | 1.809 | 0.000 | 0.00 | 8.3 |
| 4.4 | 3.21 | 3.44 | 3.33 | 0.16 | 0.06 | 0.02 | 0.00 | 0.00 | 0.00 | 0.00 | 0.00 | 0.00 | 1.824 | 0.000 | 0.00 | 8.5 |
| 4.5 | 3.26 | 3.52 | 3.38 | 0.19 | 0.07 | 0.02 | 0.00 | 0.00 | 0.00 | 0.00 | 0.00 | 0.00 | 1.840 | 0.001 | 0.03 | 8.7 |
| 4.6 | 3.32 | 3.60 | 3.45 | 0.21 | 0.08 | 0.03 | 0.00 | 0.01 | 0.00 | 0.01 | 0.00 | 0.00 | 1.860 | 0.001 | 0.05 | 9.0 |
| 4.7 | 3.40 | 3.73 | 3.53 | 0.26 | 0.10 | 0.05 | 0.01 | 0.01 | 0.01 | 0.01 | 0.00 | 0.00 | 1.885 | 0.003 | 0.14 | 9.4 |
| 4.8 | 3.51 | 3.90 | 3.62 | 0.33 | 0.13 | 0.08 | 0.03 | 0.06 | 0.04 | 0.03 | 0.01 | 0.03 | 1.918 | 0.012 | 0.58 | 9.9 |
| 4.9 | 3.64 | 4.05 | 3.69 | 0.41 | 0.16 | 0.07 | 0.18 | 0.23 | 0.07 | 0.15 | 0.05 | 0.09 | 1.949 | 0.040 | 2.00 | 10.3 |
| 5.0 | 3.56 | 4.07 | 3.78 | 0.33 | 0.14 | 0.03 | 0.33 | 0.40 | 0.07 | 0.27 | 0.09 | 0.12 | 1.951 | 0.068 | 3.45 | 10.5 |
| 5.1 | 3.51 | 4.09 | 3.89 | 0.27 | 0.11 | -0.03 | 0.25 | 0.36 | 0.06 | 0.24 | 0.09 | 0.11 | 1.958 | 0.057 | 2.93 | 10.5 |
| 5.2 | 3.69 | 4.47 | 4.10 | 0.39 | 0.14 | -0.02 | 0.14 | 0.35 | 0.03 | 0.19 | 0.03 | 0.03 | 2.022 | 0.043 | 2.25 | 11.4 |
| 5.3 | 3.97 | 4.83 | 4.46 | 0.55 | 0.29 | 0.09 | 0.31 | 0.92 | 0.05 | 0.46 | 0.02 | 0.01 | 2.105 | 0.100 | 5.40 | 12.8 |
| 5.4 | 4.13 | 4.73 | 5.07 | 0.39 | 0.54 | 0.26 | 0.54 | 1.30 | 0.36 | 0.69 | 0.23 | 0.13 | 2.162 | 0.170 | 9.32 | 13.8 |
| 5.5 | 4.24 | 4.90 | 5.28 | 0.23 | 0.40 | 0.23 | 1.13 | 2.05 | 1.41 | 0.97 | 0.82 | 0.54 | 2.219 | 0.345 | 19.23 | 15.6 |
| 5.6 | 3.60 | 3.99 | 4.52 | -0.32 | -0.31 | -0.29 | 1.62 | 2.77 | 2.11 | 1.02 | 0.95 | 0.82 | 2.075 | 0.522 | 29.61 | 15.7 |
| 5.7 | 2.99 | 3.23 | 4.03 | -0.62 | -0.70 | -0.84 | 1.27 | 2.63 | 1.71 | 0.55 | 0.35 | 0.40 | 1.912 | 0.489 | 28.27 | 13.6 |
| 5.8 | 3.02 | 2.64 | 4.43 | -0.38 | -0.37 | -0.74 | 0.78 | 2.43 | 2.05 | 0.29 | -0.02 | -0.13 | 1.892 | 0.463 | 27.23 | 12.3 |
| 5.9 | 3.29 | 2.11 | 3.75 | -0.37 | -0.16 | -0.46 | 0.76 | 1.80 | 2.67 | 0.35 | 0.09 | -0.21 | 1.811 | 0.480 | 28.71 | 11.6 |
| 6.0 | 3.25 | 2.39 | 3.00 | -0.36 | -0.25 | -0.49 | 0.78 | 0.98 | 2.39 | 0.28 | 0.20 | -0.15 | 1.743 | 0.397 | 24.16 | 9.7 |
| 6.1 | 3.35 | 2.93 | 2.89 | -0.42 | -0.35 | -0.58 | 0.70 | 0.87 | 1.73 | 0.25 | 0.04 | -0.29 | 1.775 | 0.310 | 19.15 | 9.2 |
| 6.2 | 3.45 | 3.20 | 3.42 | -0.42 | -0.15 | -0.55 | 0.76 | 1.07 | 1.50 | 0.10 | -0.05 | -0.50 | 1.856 | 0.299 | 18.77 | 10.0 |
| 6.3 | 3.48 | 3.31 | 3.97 | -0.29 | -0.07 | -0.56 | 0.78 | 1.22 | 2.12 | 0.01 | 0.17 | -0.74 | 1.927 | 0.356 | 22.73 | 11.4 |
| 6.4 | 3.64 | 3.31 | 3.27 | -0.08 | -0.36 | -0.20 | 0.85 | 1.57 | 3.34 | 0.09 | 0.27 | -1.33 | 1.913 | 0.502 | 32.59 | 13.2 |
| 6.5 | 3.61 | 2.90 | 1.77 | -0.20 | -0.48 | 0.75 | 1.09 | 1.61 | 2.90 | 0.43 | -0.02 | -1.16 | 1.745 | 0.535 | 35.22 | 13.4 |
| 6.6 | 3.55 | 2.88 | 1.64 | -0.65 | -0.38 | 1.00 | 1.11 | 1.35 | 1.88 | 0.34 | -0.11 | -0.47 | 1.694 | 0.426 | 28.49 | 11.2 |
| 6.7 | 3.49 | 2.99 | 1.81 | -0.60 | -0.34 | 0.79 | 1.32 | 1.36 | 1.57 | -0.20 | -0.23 | 0.05 | 1.712 | 0.414 | 28.08 | 9.6 |
| 6.8 | 3.30 | 2.99 | 1.86 | -0.24 | -0.21 | 0.51 | 1.18 | 1.35 | 1.18 | -0.11 | -0.29 | 0.06 | 1.688 | 0.367 | 25.26 | 8.4 |
| 6.9 | 3.38 | 3.03 | 2.11 | -0.31 | -0.07 | 0.49 | 1.30 | 1.39 | 0.98 | -0.07 | -0.30 | 0.15 | 1.723 | 0.355 | 24.82 | 8.6 |
| 7.0 | 3.03 | 3.02 | 2.31 | -0.19 | 0.04 | 0.34 | 1.16 | 1.41 | 0.86 | -0.06 | -0.17 | 0.19 | 1.703 | 0.336 | 23.87 | 8.1 |
| 7.1 | 3.31 | 3.18 | 2.55 | -0.30 | -0.04 | 0.39 | 0.78 | 1.45 | 0.80 | 0.01 | -0.06 | 0.17 | 1.759 | 0.287 | 20.66 | 8.5 |
| 7.2 | 3.62 | 3.11 | 2.78 | -0.28 | -0.10 | 0.35 | 0.97 | 1.84 | 0.97 | -0.17 | -0.14 | 0.44 | 1.815 | 0.348 | 25.38 | 9.8 |
| 7.3 | 3.63 | 2.65 | 2.64 | -0.05 | 0.03 | -0.03 | 1.10 | 1.84 | 1.13 | -0.11 | -0.17 | 0.50 | 1.766 | 0.384 | 28.42 | 9.8 |
| 7.4 | 3.75 | 2.54 | 2.64 | -0.12 | 0.07 | -0.20 | 1.14 | 1.49 | 0.93 | 0.14 | -0.04 | 0.22 | 1.757 | 0.338 | 25.36 | 9.1 |
| 7.5 | 3.89 | 2.70 | 2.85 | -0.29 | 0.00 | -0.13 | 1.36 | 1.31 | 0.92 | 0.09 | 0.06 | 0.04 | 1.805 | 0.332 | 25.21 | 9.5 |
| 7.6 | 3.81 | 2.90 | 2.94 | -0.33 | -0.13 | -0.02 | 1.60 | 1.32 | 1.02 | 0.10 | 0.04 | -0.01 | 1.829 | 0.358 | 27.60 | 10.0 |
| 7.7 | 3.75 | 2.99 | 3.01 | -0.50 | -0.16 | 0.05 | 1.62 | 1.51 | 1.10 | 0.02 | -0.04 | 0.04 | 1.843 | 0.382 | 29.85 | 10.4 |
| 7.8 | 3.91 | 2.90 | 3.03 | -0.56 | -0.16 | 0.02 | 1.74 | 1.57 | 1.20 | -0.19 | -0.07 | 0.09 | 1.856 | 0.404 | 31.93 | 10.7 |
| 7.9 | 3.91 | 2.92 | 3.04 | -0.45 | -0.17 | 0.01 | 2.16 | 1.60 | 1.28 | -0.40 | -0.15 | 0.12 | 1.869 | 0.449 | 35.96 | 11.2 |
| 8.0 | 3.62 | 2.95 | 3.04 | -0.27 | -0.07 | -0.11 | 2.36 | 1.62 | 1.33 | -0.43 | -0.21 | 0.12 | 1.852 | 0.477 | 38.69 | 11.3 |
| 8.1 | 3.44 | 3.05 | 3.07 | -0.17 | 0.02 | -0.13 | 2.53 | 1.87 | 1.39 | -0.43 | -0.17 | -0.01 | 1.859 | 0.519 | 42.60 | 11.9 |
| 8.2 | 3.09 | 2.73 | 3.07 | -0.09 | 0.03 | -0.06 | 2.54 | 2.08 | 1.52 | -0.39 | -0.08 | -0.05 | 1.812 | 0.565 | 46.93 | 12.0 |
| 8.3 | 2.98 | 2.51 | 3.02 | -0.04 | -0.03 | -0.04 | 2.47 | 1.95 | 1.60 | -0.40 | -0.03 | -0.08 | 1.777 | 0.566 | 47.58 | 11.6 |
| 8.4 | 2.85 | 2.44 | 2.97 | 0.05 | -0.11 | 0.05 | 2.46 | 1.81 | 1.68 | -0.35 | -0.06 | -0.13 | 1.753 | 0.566 | 48.15 | 11.3 |
| 8.5 | 2.73 | 2.51 | 2.94 | 0.06 | -0.11 | 0.14 | 2.51 | 1.78 | 1.74 | -0.28 | -0.15 | -0.07 | 1.748 | 0.574 | 49.48 | 11.4 |
| 8.6 | 2.49 | 2.46 | 2.83 | 0.08 | -0.05 | 0.18 | 2.46 | 1.84 | 1.89 | -0.28 | -0.19 | 0.04 | 1.719 | 0.602 | 52.44 | 11.4 |
| 8.7 | 2.33 | 2.39 | 2.64 | 0.13 | 0.01 | 0.12 | 2.28 | 1.79 | 1.83 | -0.23 | -0.20 | 0.13 | 1.673 | 0.588 | 51.82 | 10.7 |
| 8.8 | 2.39 | 2.39 | 2.63 | 0.11 | 0.07 | 0.04 | 2.14 | 1.84 | 1.84 | -0.18 | -0.15 | 0.17 | 1.675 | 0.579 | 51.67 | 10.6 |
| 8.9 | 2.36 | 2.22 | 2.45 | 0.10 | 0.05 | -0.05 | 2.13 | 1.82 | 1.83 | -0.17 | -0.09 | 0.16 | 1.639 | 0.588 | 53.05 | 10.4 |
| 9.0 | 2.36 | 2.21 | 2.40 | 0.10 | 0.02 | -0.11 | 2.08 | 1.70 | 1.70 | -0.15 | -0.10 | 0.11 | 1.625 | 0.561 | 51.22 | 9.8 |
| 9.1 | 2.33 | 2.19 | 2.41 | 0.11 | 0.05 | -0.15 | 2.12 | 1.72 | 1.61 | -0.16 | -0.11 | 0.03 | 1.620 | 0.561 | 51.70 | 9.8 |
| 9.2 | 2.21 | 2.08 | 2.46 | 0.15 | 0.07 | -0.12 | 2.11 | 1.66 | 1.58 | -0.12 | -0.07 | -0.09 | 1.600 | 0.557 | 51.90 | 9.5 |
| 9.3 | 2.14 | 2.03 | 2.47 | 0.11 | 0.04 | 0.01 | 2.02 | 1.52 | 1.59 | -0.06 | -0.04 | -0.12 | 1.583 | 0.540 | 50.85 | 9.1 |
| 9.4 | 2.07 | 2.08 | 2.42 | 0.08 | 0.01 | 0.07 | 1.97 | 1.36 | 1.57 | -0.09 | -0.04 | -0.07 | 1.569 | 0.521 | 49.64 | 8.7 |
| 9.5 | 2.00 | 2.20 | 2.43 | 0.10 | -0.02 | 0.10 | 1.80 | 1.32 | 1.47 | -0.11 | -0.03 | -0.03 | 1.565 | 0.489 | 47.07 | 8.3 |
| 9.6 | 2.06 | 2.23 | 2.51 | 0.15 | -0.07 | 0.12 | 1.67 | 1.31 | 1.43 | -0.10 | -0.08 | 0.04 | 1.575 | 0.467 | 45.42 | 8.1 |
| 9.7 | 2.11 | 2.28 | 2.59 | 0.18 | -0.04 | 0.07 | 1.55 | 1.25 | 1.41 | -0.04 | -0.15 | 0.08 | 1.588 | 0.442 | 43.44 | 7.9 |
| 9.8 | 2.29 | 2.37 | 2.69 | 0.14 | 0.03 | 0.07 | 1.47 | 1.22 | 1.42 | 0.01 | -0.15 | 0.07 | 1.621 | 0.422 | 41.90 | 8.0 |
| 9.9 | 2.43 | 2.46 | 2.80 | 0.12 | 0.02 | 0.08 | 1.55 | 1.23 | 1.52 | 0.01 | -0.12 | 0.12 | 1.659 | 0.432 | 43.33 | 8.6 |
| 10.0 | 2.46 | 2.53 | 2.82 | 0.13 | 0.01 | 0.03 | 1.66 | 1.23 | 1.64 | 0.04 | -0.14 | 0.17 | 1.675 | 0.451 | 45.73 | 9.0 |
| 10.1 | 2.40 | 2.63 | 2.82 | 0.09 | 0.03 | -0.03 | 1.67 | 1.28 | 1.73 | 0.08 | -0.17 | 0.19 | 1.683 | 0.464 | 47.47 | 9.2 |
| 10.2 | 2.51 | 2.68 | 2.77 | 0.05 | 0.05 | -0.10 | 1.59 | 1.34 | 1.89 | 0.10 | -0.20 | 0.19 | 1.696 | 0.474 | 49.00 | 9.5 |
| 10.3 | 2.61 | 2.73 | 2.60 | -0.01 | 0.12 | -0.15 | 1.77 | 1.39 | 1.88 | 0.08 | -0.24 | 0.16 | 1.701 | 0.494 | 51.59 | 9.9 |
| 10.4 | 2.51 | 2.78 | 2.64 | -0.03 | 0.23 | -0.20 | 1.83 | 1.47 | 1.77 | 0.03 | -0.20 | 0.13 | 1.700 | 0.498 | 52.47 | 10.0 |
| 10.5 | 2.54 | 2.81 | 2.73 | -0.01 | 0.29 | -0.26 | 1.85 | 1.55 | 1.83 | 0.01 | -0.11 | 0.05 | 1.718 | 0.508 | 54.04 | 10.3 |
| 10.6 | 2.47 | 2.81 | 2.72 | -0.01 | 0.27 | -0.24 | 1.91 | 1.64 | 1.92 | 0.02 | 0.01 | -0.05 | 1.717 | 0.531 | 57.05 | 10.5 |
| 10.7 | 2.50 | 2.79 | 2.74 | -0.03 | 0.21 | -0.20 | 1.84 | 1.68 | 1.95 | 0.00 | 0.06 | -0.08 | 1.720 | 0.530 | 57.50 | 10.4 |
| 10.8 | 2.59 | 2.83 | 2.78 | -0.02 | 0.18 | -0.20 | 1.93 | 1.70 | 2.09 | -0.03 | 0.08 | -0.12 | 1.742 | 0.547 | 59.93 | 10.9 |
| 10.9 | 2.58 | 2.88 | 2.67 | 0.01 | 0.13 | -0.15 | 2.02 | 1.78 | 2.21 | -0.04 | 0.10 | -0.20 | 1.744 | 0.574 | 63.38 | 11.2 |
| 11.0 | 2.60 | 2.95 | 2.64 | 0.03 | 0.11 | -0.08 | 2.12 | 1.91 | 2.22 | -0.02 | 0.10 | -0.21 | 1.756 | 0.594 | 66.24 | 11.7 |
| 11.1 | 2.52 | 2.90 | 2.58 | 0.04 | 0.07 | -0.02 | 2.25 | 2.08 | 2.34 | -0.01 | 0.12 | -0.18 | 1.752 | 0.635 | 71.40 | 12.2 |
| 11.2 | 2.43 | 2.85 | 2.46 | 0.06 | 0.03 | -0.03 | 2.31 | 2.18 | 2.38 | 0.03 | 0.11 | -0.16 | 1.737 | 0.660 | 74.88 | 12.4 |
| 11.3 | 2.31 | 2.75 | 2.39 | 0.01 | -0.02 | 0.01 | 2.34 | 2.33 | 2.38 | 0.08 | 0.08 | -0.21 | 1.718 | 0.683 | 78.26 | 12.5 |
| 11.4 | 2.28 | 2.60 | 2.37 | -0.05 | 0.00 | 0.07 | 2.30 | 2.33 | 2.39 | 0.07 | 0.04 | -0.17 | 1.700 | 0.688 | 79.55 | 12.4 |
| 11.5 | 2.22 | 2.58 | 2.31 | -0.10 | -0.01 | 0.07 | 2.34 | 2.31 | 2.46 | 0.03 | 0.06 | -0.15 | 1.691 | 0.702 | 81.79 | 12.6 |
| 11.6 | 2.17 | 2.60 | 2.21 | -0.09 | -0.07 | 0.11 | 2.29 | 2.33 | 2.46 | -0.04 | 0.04 | -0.16 | 1.679 | 0.703 | 82.70 | 12.5 |
| 11.7 | 2.24 | 2.62 | 2.19 | -0.04 | -0.07 | 0.16 | 2.30 | 2.47 | 2.44 | -0.05 | -0.05 | -0.11 | 1.690 | 0.711 | 84.30 | 12.7 |
| 11.8 | 2.22 | 2.50 | 2.19 | -0.04 | 0.01 | 0.17 | 2.45 | 2.62 | 2.53 | -0.02 | -0.09 | -0.07 | 1.692 | 0.748 | 89.49 | 13.3 |
| 11.9 | 2.07 | 2.37 | 2.05 | -0.08 | 0.07 | 0.17 | 2.49 | 2.65 | 2.61 | -0.04 | -0.04 | -0.02 | 1.664 | 0.777 | 93.68 | 13.6 |
| 12.0 | 2.01 | 2.27 | 1.92 | -0.05 | 0.05 | 0.16 | 2.45 | 2.70 | 2.56 | -0.07 | 0.01 | 0.02 | 1.638 | 0.785 | 95.50 | 13.5 |
| 12.1 | 2.01 | 2.15 | 1.89 | -0.05 | -0.02 | 0.14 | 2.46 | 2.70 | 2.51 | -0.07 | 0.03 | 0.08 | 1.623 | 0.788 | 96.66 | 13.5 |
| 12.2 | 1.95 | 2.06 | 1.89 | -0.03 | -0.06 | 0.06 | 2.54 | 2.69 | 2.51 | -0.07 | -0.07 | 0.10 | 1.614 | 0.799 | 98.82 | 13.6 |
| 12.3 | 1.84 | 2.00 | 1.85 | -0.06 | 0.01 | 0.03 | 2.52 | 2.66 | 2.59 | -0.08 | -0.14 | 0.08 | 1.597 | 0.811 | 101.07 | 13.7 |
| 12.4 | 1.82 | 2.00 | 1.74 | -0.03 | 0.09 | -0.01 | 2.50 | 2.65 | 2.59 | -0.12 | -0.13 | 0.09 | 1.586 | 0.813 | 102.19 | 13.7 |
| 12.5 | 1.80 | 1.98 | 1.69 | -0.01 | 0.13 | -0.05 | 2.54 | 2.76 | 2.61 | -0.10 | -0.07 | 0.03 | 1.586 | 0.832 | 105.35 | 14.1 |
| 12.6 | 1.74 | 1.84 | 1.56 | -0.02 | 0.12 | -0.04 | 2.61 | 2.83 | 2.62 | -0.12 | -0.03 | 0.02 | 1.565 | 0.858 | 109.53 | 14.4 |
| 12.7 | 1.59 | 1.74 | 1.47 | 0.00 | 0.10 | -0.06 | 2.66 | 2.84 | 2.56 | -0.13 | -0.02 | -0.02 | 1.538 | 0.873 | 112.41 | 14.6 |
| 12.8 | 1.47 | 1.59 | 1.42 | 0.02 | 0.12 | -0.02 | 2.58 | 2.88 | 2.51 | -0.12 | -0.02 | -0.03 | 1.507 | 0.882 | 114.38 | 14.6 |
| 12.9 | 1.43 | 1.44 | 1.40 | 0.01 | 0.12 | -0.03 | 2.54 | 2.82 | 2.48 | -0.12 | 0.01 | -0.04 | 1.483 | 0.881 | 115.18 | 14.5 |
| 13.0 | 1.37 | 1.36 | 1.34 | 0.03 | 0.12 | -0.03 | 2.52 | 2.75 | 2.51 | -0.17 | 0.02 | -0.07 | 1.463 | 0.885 | 116.62 | 14.6 |
| 13.1 | 1.28 | 1.30 | 1.22 | 0.10 | 0.09 | 0.01 | 2.50 | 2.71 | 2.47 | -0.17 | 0.04 | -0.08 | 1.436 | 0.892 | 118.38 | 14.6 |
| 13.2 | 1.23 | 1.21 | 1.18 | 0.12 | 0.08 | 0.01 | 2.39 | 2.67 | 2.37 | -0.12 | 0.02 | -0.06 | 1.408 | 0.880 | 117.70 | 14.3 |
| 13.3 | 1.25 | 1.13 | 1.16 | 0.10 | 0.10 | 0.00 | 2.38 | 2.64 | 2.37 | -0.09 | 0.03 | -0.08 | 1.398 | 0.880 | 118.63 | 14.3 |
| 13.4 | 1.18 | 1.05 | 1.07 | 0.10 | 0.10 | 0.01 | 2.39 | 2.52 | 2.31 | -0.12 | 0.05 | -0.11 | 1.368 | 0.879 | 119.40 | 14.3 |
| 13.5 | 1.11 | 1.04 | 1.04 | 0.15 | 0.07 | 0.06 | 2.32 | 2.49 | 2.24 | -0.12 | 0.07 | -0.14 | 1.350 | 0.871 | 119.15 | 14.1 |
| 13.6 | 1.08 | 0.93 | 0.99 | 0.17 | 0.04 | 0.11 | 2.24 | 2.42 | 2.17 | -0.09 | 0.05 | -0.11 | 1.321 | 0.862 | 118.87 | 13.9 |
| 13.7 | 1.09 | 0.92 | 0.97 | 0.18 | 0.05 | 0.11 | 2.20 | 2.28 | 2.09 | -0.06 | 0.02 | -0.09 | 1.303 | 0.841 | 116.76 | 13.4 |
| 13.8 | 1.06 | 0.95 | 0.93 | 0.18 | 0.08 | 0.13 | 2.16 | 2.21 | 1.98 | -0.03 | 0.03 | -0.07 | 1.287 | 0.822 | 114.99 | 12.9 |
| 13.9 | 1.06 | 0.99 | 1.01 | 0.20 | 0.08 | 0.14 | 2.10 | 2.17 | 1.85 | -0.02 | 0.05 | -0.05 | 1.284 | 0.793 | 111.77 | 12.2 |
| 14.0 | 1.07 | 1.02 | 1.11 | 0.20 | 0.08 | 0.13 | 2.05 | 2.17 | 1.84 | 0.05 | 0.05 | -0.05 | 1.293 | 0.779 | 110.58 | 11.9 |
| 14.1 | 1.11 | 0.99 | 1.16 | 0.14 | 0.08 | 0.17 | 1.99 | 2.19 | 1.83 | 0.08 | 0.07 | -0.06 | 1.297 | 0.772 | 110.38 | 11.7 |
| 14.2 | 1.19 | 0.94 | 1.21 | 0.11 | 0.06 | 0.20 | 2.00 | 2.15 | 1.85 | 0.06 | 0.09 | 0.00 | 1.304 | 0.767 | 110.36 | 11.7 |
| 14.3 | 1.20 | 0.93 | 1.22 | 0.10 | 0.04 | 0.18 | 2.07 | 2.11 | 1.86 | 0.06 | 0.10 | 0.04 | 1.308 | 0.770 | 111.65 | 11.7 |
| 14.4 | 1.16 | 0.92 | 1.25 | 0.11 | 0.00 | 0.16 | 2.12 | 2.10 | 1.87 | 0.05 | 0.09 | 0.05 | 1.308 | 0.775 | 113.10 | 11.8 |
| 14.5 | 1.10 | 0.87 | 1.27 | 0.10 | -0.01 | 0.16 | 2.12 | 2.05 | 1.89 | 0.08 | 0.05 | 0.07 | 1.299 | 0.778 | 114.36 | 11.9 |
| 15.0 | 1.15 | 0.97 | 1.26 | 0.07 | 0.03 | 0.14 | 2.00 | 1.99 | 2.13 | 0.02 | -0.04 | 0.14 | 1.316 | 0.776 | 117.95 | 11.8 |
| 15.5 | 1.03 | 0.95 | 0.99 | 0.13 | 0.18 | 0.06 | 2.11 | 1.93 | 2.20 | 0.06 | 0.05 | 0.17 | 1.283 | 0.809 | 127.16 | 12.6 |
| 16.0 | 0.75 | 0.82 | 0.70 | 0.01 | -0.01 | -0.04 | 2.15 | 1.97 | 2.07 | 0.15 | 0.16 | 0.17 | 1.215 | 0.850 | 137.77 | 13.6 |
| 16.5 | 0.45 | 0.67 | 0.60 | -0.07 | -0.06 | -0.06 | 2.15 | 1.97 | 1.97 | 0.05 | 0.13 | 0.10 | 1.157 | 0.876 | 146.47 | 14.6 |
| 17.0 | 0.32 | 0.55 | 0.67 | -0.02 | -0.09 | -0.08 | 1.71 | 1.81 | 1.89 | 0.07 | 0.12 | 0.06 | 1.093 | 0.827 | 142.41 | 13.7 |
| 17.5 | 0.38 | 0.60 | 0.54 | -0.03 | -0.16 | -0.06 | 1.62 | 1.82 | 1.83 | 0.03 | 0.07 | 0.08 | 1.081 | 0.812 | 144.08 | 13.4 |
| 18.0 | 0.43 | 0.49 | 0.41 | 0.01 | -0.14 | -0.15 | 1.52 | 1.75 | 1.73 | 0.04 | 0.02 | 0.07 | 1.041 | 0.802 | 146.27 | 13.5 |
| 18.5 | 0.48 | 0.41 | 0.40 | -0.01 | -0.16 | -0.15 | 1.47 | 1.72 | 1.66 | 0.03 | -0.07 | 0.02 | 1.025 | 0.788 | 147.85 | 13.3 |
| 19.0 | 0.39 | 0.22 | 0.29 | -0.05 | -0.05 | -0.12 | 1.57 | 1.63 | 1.71 | 0.04 | -0.07 | -0.04 | 0.991 | 0.825 | 158.92 | 14.8 |
| 19.5 | 0.31 | 0.16 | 0.06 | -0.06 | -0.01 | -0.07 | 1.52 | 1.58 | 1.58 | -0.03 | -0.06 | -0.09 | 0.935 | 0.835 | 165.00 | 15.9 |
| 20.0 | 0.16 | 0.02 | -0.02 | -0.03 | 0.01 | -0.03 | 1.44 | 1.42 | 1.34 | -0.03 | -0.08 | -0.08 | 0.854 | 0.822 | 166.54 | 17.0 |
| 20.5 | 0.04 | -0.04 | -0.06 | 0.00 | 0.02 | 0.00 | 1.35 | 1.28 | 1.18 | -0.01 | -0.04 | -0.06 | 0.790 | 0.803 | 166.82 | 18.0 |
| 21.0 | 0.00 | -0.03 | 0.01 | -0.03 | 0.05 | 0.04 | 1.16 | 1.11 | 1.10 | 0.01 | -0.01 | -0.06 | 0.747 | 0.751 | 159.92 | 17.4 |
| 21.5 | 0.01 | -0.03 | 0.05 | 0.00 | 0.02 | 0.03 | 1.08 | 1.04 | 0.93 | 0.00 | -0.01 | -0.03 | 0.715 | 0.709 | 154.57 | 17.0 |
| 22.0 | -0.01 | -0.04 | 0.07 | -0.02 | 0.01 | 0.03 | 0.91 | 0.88 | 0.88 | 0.01 | 0.01 | -0.01 | 0.670 | 0.665 | 148.24 | 17.1 |
| 22.5 | 0.03 | 0.02 | 0.09 | -0.02 | 0.01 | 0.00 | 0.76 | 0.78 | 0.81 | -0.02 | 0.01 | 0.01 | 0.646 | 0.609 | 138.99 | 16.2 |
| 23.0 | 0.11 | 0.09 | 0.08 | -0.01 | 0.00 | -0.01 | 0.72 | 0.73 | 0.74 | -0.01 | 0.00 | 0.00 | 0.643 | 0.567 | 132.21 | 14.9 |
| 23.5 | 0.14 | 0.09 | 0.11 | -0.01 | 0.01 | 0.00 | 0.68 | 0.66 | 0.67 | -0.03 | 0.00 | 0.00 | 0.631 | 0.531 | 126.59 | 14.3 |
| 24.0 | 0.17 | 0.12 | 0.16 | 0.01 | 0.00 | -0.02 | 0.65 | 0.61 | 0.60 | -0.02 | 0.00 | -0.02 | 0.628 | 0.493 | 119.94 | 13.2 |
| 24.5 | 0.19 | 0.17 | 0.19 | 0.00 | 0.00 | 0.01 | 0.62 | 0.55 | 0.60 | 0.00 | -0.01 | -0.02 | 0.632 | 0.468 | 116.24 | 12.3 |
| 25.0 | 0.20 | 0.18 | 0.21 | 0.00 | 0.01 | -0.01 | 0.58 | 0.52 | 0.53 | 0.00 | 0.00 | -0.03 | 0.623 | 0.436 | 110.50 | 11.8 |

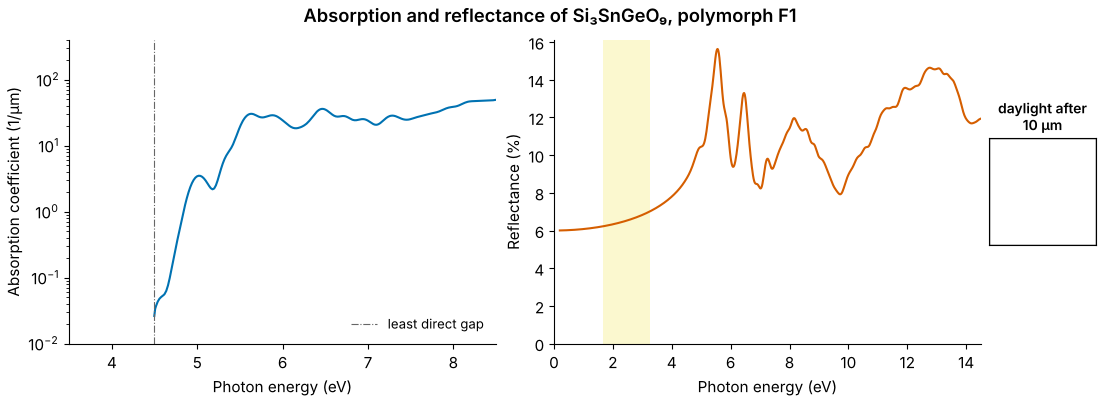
Ordering F1-127 (P1). The absorption coefficient of the mean permittivity (left), and the reflectance face on as a mean over polarisations, smoothed by 0.05 eV (middle), moved up by 0.80 eV to HSE06's gap. Yellow marks the visible range. The square is the colour of daylight after 10 µm of the crystal, with no loss to reflection.

Daylight that has passed 10 µm of the crystal has the CIELAB coordinates L* 100, a* 0, b* 0, which is colourless. With no shift it has L* 100, a* 0, b* 0, which is colourless. Daylight and the eye are the CIE's standards, D65 and the observer of 1931. Excitons, which are left out, absorb below the gap, and so could colour it.

These are the most prominent peaks of the mean ε₂ between bands below 14 eV, after smoothing by 0.1 eV. The shares are those of the transitions within 0.25 eV of each, by the shells on which they start and end.

| Energy (eV) | ε₂ | Largest shares |
| --- | --- | --- |
| 5.66 | 1.89 | O p → Sn p 21%, O p → O p 12% and Sn s → Sn p 11% |
| 6.46 | 1.75 | O p → Sn p 22%, O p → O p 16% and Sn s → Sn p 8% |
| 8.56 | 2.02 | O p → Sn p 29%, O p → O p 23% and O p → Ge s 11% |
| 12.66 | 2.67 | O p → O p 29%, O p → Si p 12% and O p → Ge p 9% |

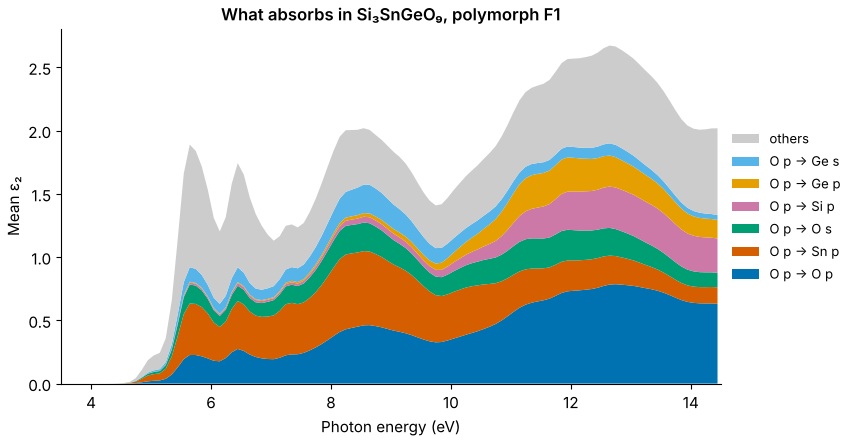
Ordering F1-127 (P1). The mean ε₂, moved up by 0.80 eV to HSE06's gap, smoothed by 0.1 eV and split by the shells on which its transitions start and end. The shares are those at the coarser mesh's points, by the states' weights in the atoms' spheres.

#### Energy loss and films

A fast electron loses energy in proportion to −Im(1/ε), which peaks at a plasmon, where ε₁ passes through zero. A peak at which ε₁ stays far from zero comes from transitions between bands, and the main plasmon can lie above the range shown. Local fields, which are left out, move such peaks, and transitions above 30 eV count here only by their static part. The curve is highest near the end of its range, and isn't reliable there, since local fields can damp such a rise strongly and the calculated bands are running out.

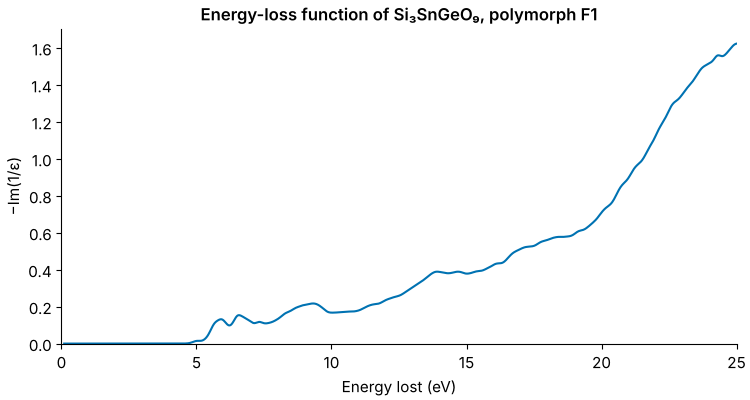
Ordering F1-127 (P1). The loss function of the mean permittivity, as fast electrons would see it at small angles, moved up by 0.80 eV to HSE06's gap, smoothed by 0.1 eV.

A free-standing film of thickness d passes the share |(1 − r²) e^(iδ) / (1 − r² e^(2iδ))|² of the light, with r = (√ε − 1)/(√ε + 1) and δ = 2π √ε d/λ. The table gives it in %, for the mean permittivity.

| Wavelength (nm) | 50 nm | 200 nm | 1000 nm |
| --- | --- | --- | --- |
| 193 | 15.3 | 0.1 | 0.0 |
| 248 | 71.1 | 42.6 | 2.6 |
| 355 | 74.9 | 99.3 | 87.4 |
| 405 | 77.0 | 82.1 | 76.5 |
| 486 | 80.8 | 79.0 | 99.3 |
| 589 | 85.0 | 95.1 | 83.3 |
| 656 | 87.2 | 99.9 | 97.8 |
| 1064 | 94.2 | 80.8 | 96.7 |
| 1550 | 97.1 | 79.4 | 95.7 |
| 2500 | 98.9 | 87.1 | 83.7 |

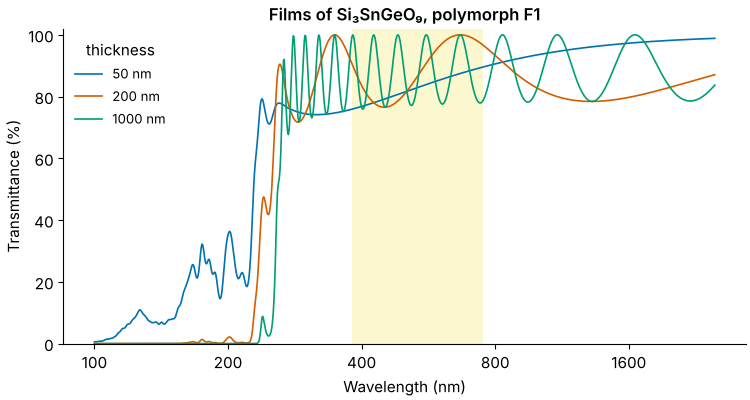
Ordering F1-127 (P1). The transmittance of free-standing films of fine grains, with their interference fringes, moved up by 0.80 eV to HSE06's gap. Yellow marks the visible range.

#### Refractive index

Under the gap the principal indices are the roots of the tensor's eigenvalues, and the birefringence is the greatest less the least. The lattice's part, which lowers the index in the infrared, is left out.

| Wavelength (nm) | Least | Middle | Greatest | Mean | Birefringence |
| --- | --- | --- | --- | --- | --- |
| 355 | 1.702 | 1.737 | 1.764 | 1.734 | 0.062 |
| 405 | 1.683 | 1.713 | 1.735 | 1.710 | 0.052 |
| 486 | 1.666 | 1.691 | 1.710 | 1.689 | 0.044 |
| 589 | 1.654 | 1.677 | 1.694 | 1.675 | 0.040 |
| 656 | 1.650 | 1.671 | 1.688 | 1.670 | 0.038 |
| 1064 | 1.638 | 1.658 | 1.673 | 1.656 | 0.035 |
| 1550 | 1.635 | 1.654 | 1.668 | 1.652 | 0.033 |
| 2500 | 1.633 | 1.651 | 1.666 | 1.650 | 0.033 |
| 5000 | 1.632 | 1.650 | 1.665 | 1.649 | 0.033 |

The Abbe number is (n₅₈₉ − 1)/(n₄₈₆ − n₆₅₆) = 0.6750/0.01930 = 35. Infrared phonons and excitons, which are missing, would both lower it.

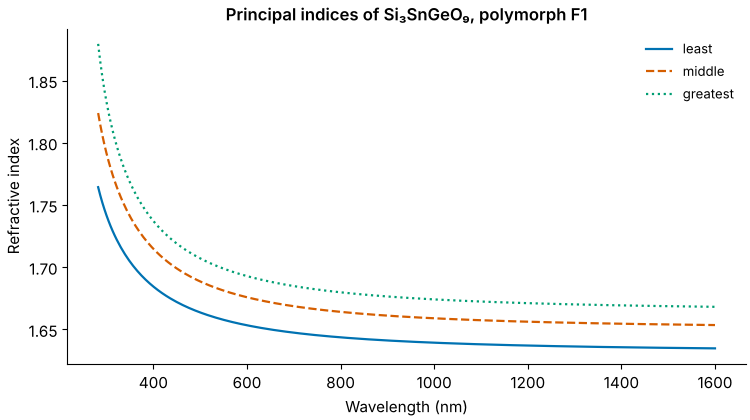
Ordering F1-127 (P1). The three principal refractive indices where the crystal doesn't absorb by direct transitions, moved up by 0.80 eV to HSE06's gap. The lattice's part is left out.

Up to 3.37 eV the mean permittivity fits Sellmeier's form n² = 1.8335 + 0.8854 λ²/(λ² − 0.03104), with λ in µm, and misses by 1.3e-04 as a root mean square. From it come the group index, n − λ dn/dλ, and the dispersion of the group velocity, λ³/(2πc²) d²n/dλ². The lattice's part, which turns the dispersion negative in the infrared, is left out.

| Wavelength (nm) | Index | Group index | Dispersion (fs²/mm) |
| --- | --- | --- | --- |
| 405 | 1.710 | 1.859 | 411 |
| 486 | 1.689 | 1.780 | 279 |
| 589 | 1.675 | 1.732 | 200 |
| 656 | 1.670 | 1.714 | 169 |
| 1064 | 1.656 | 1.672 | 91 |
| 1550 | 1.652 | 1.660 | 59 |
| 2500 | 1.650 | 1.653 | 36 |

#### Excitons

The gap is indirect, so this is the exciton between the two band edges, and not the one that light makes directly. The band structure's run gave the edges' curvatures along x, y and z, as inverse masses in units of the free electron's: 0.383, 0.115, 0.005 for holes and 1.564, 1.302, 1.071 for electrons. Their means are 0.168 and 1.312, so the reduced mass is μ = 1/(0.168 + 1.312) = 0.676. With the electronic permittivity ε = 2.72, the hydrogen model binds an exciton by 13.606 eV × μ/ε² = 1244 meV, at a radius of 0.529 Å × ε/μ = 2.1 Å. That radius is under 8 Å, the least at which the model is trusted here, so the number only says that the exciton is tightly bound.

#### Error bars

Each value was found again from the coarser mesh's spectrum, and with the gap raised by its own error bar. Its error bar is the root of the sum of the two changes' squares. That covers the sampling of the Brillouin zone alone. The last column has each value with r²SCAN+rVV10's own gap, and so shows how much it hangs on the functional. Neither covers excitons, local fields or the lattice's motion.

|  | Finer mesh | Coarser mesh | Gap raised by its error bar | ± | With no shift |
| --- | --- | --- | --- | --- | --- |
| Mean electronic permittivity after the shift | 2.719 | 2.719 | 2.718 | 0.001 | 2.860 |
| Least principal permittivity | 2.663 | 2.663 | 2.663 | 0.000 | 2.792 |
| Greatest principal permittivity | 2.770 | 2.771 | 2.770 | 0.001 | 2.922 |
| Mean index at 589 nm | 1.6750 | 1.6752 | 1.6748 | 0.0002 | 1.7279 |
| Birefringence at 589 nm without local fields | 0.0399 | 0.0402 | 0.0398 | 0.0004 | 0.0512 |
| Abbe number | 35.0 | 35.0 | 35.0 | 0.0 | 25.6 |
| Energy at which absorption first reaches 1 per µm (eV) | 4.839 | 4.899 | 4.842 | 0.060 | 4.058 |
| Absorption 0.5 eV above the least direct gap (1/µm) | 3.42 | 2.15 | 3.44 | 1.27 | 2.86 |
| Absorption 1 eV above the least direct gap (1/µm) | 18.82 | 23.32 | 18.83 | 4.50 | 16.00 |
| Reflectance at 589 nm (%) | 6.37 | 6.37 | 6.37 | 0.00 | 7.12 |

The error bar of HSE06's gaps is the 0.0031 eV between its two meshes, and covers the mesh alone.

### Means over the orderings

The weights are scaled to add to one: 0.689, 0.178 and 0.133. The spread is the weighted standard deviation, and the error bar is the weighted mean of the orderings' own.

|  | F1-28 (P1) | F1-1 (P-1) | F1-127 (P1) | Weighted mean | Spread |
| --- | --- | --- | --- | --- | --- |
| Gap in r²SCAN+rVV10 (eV) | 3.33 | 3.19 | 3.48 | 3.32 | 0.08 |
| Least direct gap in r²SCAN+rVV10 (eV) | 3.57 | 3.39 | 3.70 | 3.55 | 0.09 |
| Gap in HSE06 (eV) | 4.15 | 4.02 | 4.27 | 4.14 ± 0.01 | 0.07 |
| Least direct gap after the shift (eV) | 4.38 | 4.22 | 4.50 | 4.37 ± 0.01 | 0.08 |
| Change of the gap by spin–orbit coupling (eV) | 0.00 | 0.00 | 0.00 | 0.00 | 0.00 |
| Gap in HSE06 with r²SCAN's spin–orbit change (eV) | 4.14 | 4.02 | 4.27 | 4.14 ± 0.01 | 0.07 |
| Mean electronic permittivity after the shift | 2.71 | 2.71 | 2.72 | 2.71 ± 0.01 | 0.00 |
| Most that the missing bands could add to it, by the sum rule | 0.58 | 0.57 | 0.57 | 0.58 | 0.00 |
| Least principal permittivity | 2.66 | 2.67 | 2.66 | 2.66 ± 0.01 | 0.00 |
| Greatest principal permittivity | 2.76 | 2.76 | 2.77 | 2.76 ± 0.01 | 0.00 |
| Mean permittivity with no shift | 2.86 | 2.86 | 2.86 | 2.86 | 0.00 |
| Mean index at 589 nm | 1.673 | 1.674 | 1.675 | 1.673 ± 0.001 | 0.001 |
| Birefringence at 589 nm without local fields | 0.036 | 0.034 | 0.040 | 0.036 ± 0.001 | 0.002 |
| Abbe number | 35 | 35 | 35 | 35 ± 1 | 0 |
| Energy at which absorption first reaches 1 per µm (eV) | 4.71 | 4.65 | 4.84 | 4.71 ± 0.03 | 0.05 |
| Absorption 0.5 eV above the least direct gap (1/µm) | 1.3 | 1.3 | 3.4 | 1.6 ± 0.6 | 0.7 |
| Absorption 1 eV above the least direct gap (1/µm) | 7.9 | 1.5 | 18.8 | 8.2 ± 6.2 | 4.8 |
| Exciton's radius in the hydrogen model (Å) | 1.8 | 1.8 | 2.1 | 1.9 | 0.1 |
| Reflectance at 589 nm (%) | 6.3 | 6.4 | 6.4 | 6.3 ± 0.1 | 0.0 |

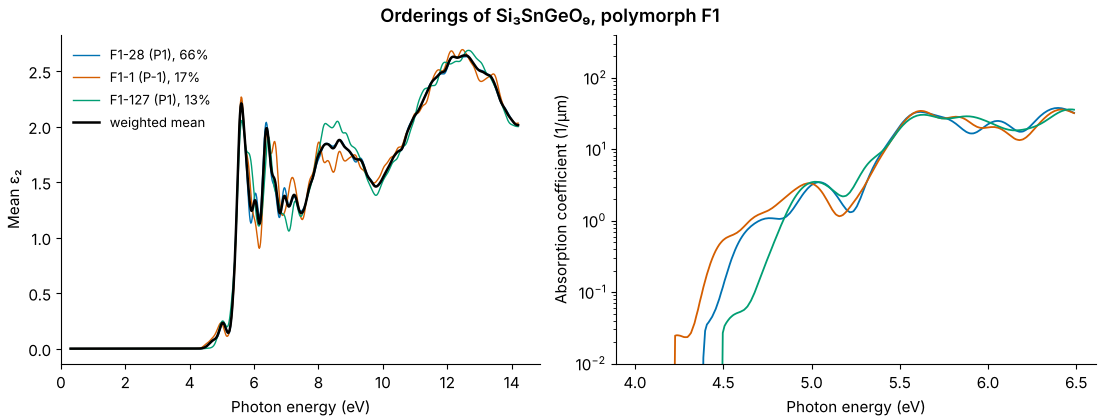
The mean ε₂ of each ordering, with the weight that it stands for at 300 K, and their weighted mean, smoothed by 0.05 eV (left), and each one's absorption near its edge (right). Any shift is each ordering's own.

### Limits

The least gap is 0.24 eV under the least direct one, and absorption between the two, which needs a phonon, is left out.

HSE06's own direct gap in ordering F1-28 (P1) is as low as 4.34 eV at its few points, so the single shift's 4.38 eV is too high.

HSE06's own direct gap in ordering F1-1 (P-1) is as low as 4.17 eV at its few points, so the single shift's 4.22 eV is too high.

HSE06's own direct gap in ordering F1-127 (P1) is as low as 4.45 eV at its few points, so the single shift's 4.50 eV is too high.

The shift rests on HSE06. Another hybrid can give another gap, which the error bars don't cover.

The exciton's radius is too small for the hydrogen model, so its binding is only a rough size.

Local fields differ between the axes, so they can change the birefringence by far more than its error bar here. A self-consistent response to a field includes them, and this spectrum doesn't.

Gaussians at a few k-points give the absorption just above the edge as separate bumps, and what they spill under the least direct gap is cut from ε₂ but kept in ε₁. So the onset and any thin film's efficiency are rough.



Further known sources of error: the limited number of empty bands.

## Carrier masses, polarons and mobility

The bands are VASP's, in r²SCAN, with a Hubbard U where the polymorph has one.

### Carrier masses, polarons and mobility of Si3SnGeO9 (F1)

The values are means over the orderings F1-1 (17%) and F1-28 (66%), by the shares that they stand for at 300 K. The other 17% of the polymorph is left out, and may differ. Each is treated as a perfect crystal, so the scattering by disorder among them is left out.

### Ordering F1-1

#### The bands

The cell, in Å, is the one relaxed in r²SCAN+rVV10, with 56 atoms. Tensors below are in its Cartesian frame, directions in square brackets are the nearest short multiples of its vectors, within 8°, and k-points are fractions of its reciprocal vectors.

```
    4.9860    -0.0161    -0.0205
   -0.3854     8.1966    -0.0221
   -0.9510    -1.8044    19.3589
```

The density was found in r²SCAN without spin–orbit coupling, in VASP, with plane waves to 500 eV on a 5×3×2 mesh. rVV10, which serves the forces, is left out.

VASP printed these iterations, with the energy, its change and the residuals:

```
       N       E                     dE             d eps       ncg     rms          rms(c)
DAV:   1    -0.615688643679E+03   -0.61569E+03   -0.10381E+01 13344   0.268E+01    0.575E+00
DAV:   2    -0.615811287003E+03   -0.12264E+00   -0.18262E+00 15168   0.924E+00    0.665E+00
DAV:   3    -0.615880721715E+03   -0.69435E-01   -0.19667E-01 15184   0.302E+00    0.930E+00
DAV:   4    -0.615789165205E+03    0.91557E-01   -0.48723E-01 14688   0.667E+00    0.120E+00
DAV:   5    -0.615796535519E+03   -0.73703E-02   -0.54882E-02 15072   0.110E+00    0.756E-01
DAV:   6    -0.615796848255E+03   -0.31274E-03   -0.49653E-03 15344   0.356E-01    0.494E-01
DAV:   7    -0.615796962428E+03   -0.11417E-03   -0.51977E-04  6936   0.333E-01    0.254E-01
DAV:   8    -0.615796967093E+03   -0.46645E-05   -0.18407E-03 12032   0.345E-01    0.827E-02
DAV:   9    -0.615796963605E+03    0.34876E-05   -0.38679E-04  7616   0.118E-01    0.794E-02
DAV:  10    -0.615796966710E+03   -0.31049E-05   -0.41319E-05  6216   0.108E-01
   1 F= -.61579697E+03 E0= -.61579697E+03  d E =-.334136E-12
```

Transport needs the bands' slopes within a few kT of each edge, which a uniform mesh smooths over where a valley is narrow. So the levels were found on an 8×6×2 mesh, and its spacing was then halved, up to three times, wherever a band bends sharply near an edge. That gave 87 distinct k-points, 52 of them on the uniform mesh. 4 valence and 3 conduction bands come within 1.2 eV of the edges, and BoltzTraP2 fitted each by a Fourier series that reaches 90 Å in real space. The density, the levels and the fit took 11406 s on 16 CPUs (AMD EPYC).

These are the levels in eV that VASP returned at those k-points, beginning with the nearest to either edge. V1 is the highest valence level and C1 the lowest conduction level.

| k | V3 | V2 | V1 | C1 | C2 | C3 |
| --- | --- | --- | --- | --- | --- | --- |
| (0, 0, 0) | 1.1180 | 2.1215 | 2.1341 | 5.5682 | 6.1146 | 6.7427 |
| (0.375, 0.333, 0) | 1.6920 | 2.3245 | 2.3276 | 6.4453 | 6.5154 | 7.0991 |
| (0.375, 0.333, 0.5) | 1.6883 | 2.3246 | 2.3274 | 6.4459 | 6.5146 | 7.1036 |
| (0.375, 0.5, 0) | 1.6895 | 2.3181 | 2.3253 | 6.4827 | 6.5405 | 7.0267 |
| (0.375, 0.5, 0.5) | 1.6871 | 2.3209 | 2.3225 | 6.4907 | 6.5315 | 7.0308 |
| (0.375, 0.167, 0.5) | 1.7061 | 2.3192 | 2.3215 | 6.4323 | 6.5333 | 7.0574 |
| (0.5, 0.5, 0.5) | 1.8333 | 2.3162 | 2.3213 | 6.5082 | 6.5361 | 7.2239 |
| (0.375, 0.167, 0) | 1.7071 | 2.3197 | 2.3210 | 6.4414 | 6.5210 | 7.0658 |
| (0, 0, 0.25) | 1.1068 | 2.1215 | 2.1343 | 5.5773 | 6.0823 | 6.8067 |
| (0.5, 0.5, 0) | 1.8283 | 2.3186 | 2.3188 | 6.5122 | 6.5317 | 7.2250 |
| (0.5, 0.333, 0) | 1.8384 | 2.3131 | 2.3171 | 6.5227 | 6.5489 | 7.2367 |
| (0.5, 0.333, 0.5) | 1.8417 | 2.3133 | 2.3169 | 6.5243 | 6.5473 | 7.2360 |
| (0.375, −0.333, 0) | 1.7011 | 2.3077 | 2.3158 | 6.5231 | 6.5745 | 6.9255 |
| (0.375, −0.333, 0.5) | 1.7022 | 2.3101 | 2.3133 | 6.5266 | 6.5707 | 6.9263 |
| (0.375, 0, 0) | 1.7184 | 2.3090 | 2.3124 | 6.4690 | 6.5567 | 6.9795 |
| (0.375, 0, 0.5) | 1.7201 | 2.3095 | 2.3118 | 6.4626 | 6.5658 | 6.9729 |
| (0.5, 0.167, 0) | 1.8576 | 2.3053 | 2.3106 | 6.5508 | 6.5789 | 7.2659 |
| (0, 0, 0.5) | 1.0894 | 2.1215 | 2.1345 | 5.5871 | 6.0519 | 6.8870 |
| (0.375, −0.167, 0) | 1.7141 | 2.3036 | 2.3093 | 6.5133 | 6.5845 | 6.9094 |
| (0.5, 0.167, 0.5) | 1.8578 | 2.3074 | 2.3085 | 6.5571 | 6.5723 | 7.2658 |
| (0.375, −0.167, 0.5) | 1.7178 | 2.3045 | 2.3083 | 6.5125 | 6.5856 | 6.9084 |
| (0, 0.083, 0) | 1.1162 | 2.1203 | 2.1318 | 5.5882 | 6.1192 | 6.7556 |
| (0.5, 0, 0) | 1.8669 | 2.3020 | 2.3069 | 6.5683 | 6.5919 | 7.2882 |
| (0.5, 0, 0.5) | 1.8642 | 2.3039 | 2.3049 | 6.5748 | 6.5851 | 7.2890 |
| (0, 0.083, −0.25) | 1.1097 | 2.1201 | 2.1320 | 5.5961 | 6.0917 | 6.8092 |
| (0, 0.083, 0.25) | 1.1019 | 2.1199 | 2.1324 | 5.5981 | 6.0858 | 6.8247 |
| (0.062, 0, 0) | 1.1374 | 2.1339 | 2.1457 | 5.6056 | 6.1375 | 6.7560 |
| (0, 0.083, 0.5) | 1.0907 | 2.1197 | 2.1326 | 5.6065 | 6.0600 | 6.8950 |
| (0.062, 0, −0.25) | 1.1285 | 2.1335 | 2.1461 | 5.6125 | 6.1139 | 6.7903 |
| (0.062, 0, 0.25) | 1.1261 | 2.1341 | 2.1456 | 5.6158 | 6.1012 | 6.8371 |
| (0.25, 0.333, 0) | 1.3976 | 2.2710 | 2.2779 | 6.2308 | 6.3729 | 7.0022 |
| (0.25, 0.333, 0.5) | 1.4018 | 2.2741 | 2.2747 | 6.2199 | 6.3896 | 6.9802 |
| (0.25, 0.167, 0.5) | 1.4175 | 2.2708 | 2.2742 | 6.1185 | 6.3788 | 6.9147 |
| (0.25, 0.167, 0) | 1.4098 | 2.2714 | 2.2738 | 6.1220 | 6.3706 | 6.9448 |
| (0.062, 0, 0.5) | 1.1118 | 2.1337 | 2.1461 | 5.6234 | 6.0791 | 6.8745 |
| (0.062, −0.083, 0) | 1.1387 | 2.1297 | 2.1414 | 5.6239 | 6.1477 | 6.7605 |
| (0.062, 0.083, 0) | 1.1324 | 2.1358 | 2.1456 | 5.6264 | 6.1361 | 6.7758 |
| (0.25, 0.5, 0) | 1.4047 | 2.2596 | 2.2697 | 6.3230 | 6.4124 | 6.9116 |
| (0.25, 0.5, 0.5) | 1.4001 | 2.2616 | 2.2676 | 6.3232 | 6.4103 | 6.9294 |
| (0.062, −0.083, −0.25) | 1.1264 | 2.1291 | 2.1422 | 5.6316 | 6.1217 | 6.8018 |
| (0.25, 0, 0.5) | 1.4286 | 2.2588 | 2.2646 | 6.0884 | 6.3943 | 6.8733 |
| (0.062, 0.083, −0.25) | 1.1283 | 2.1352 | 2.1462 | 5.6319 | 6.1184 | 6.7960 |
| (0.25, 0, 0) | 1.4301 | 2.2593 | 2.2642 | 6.0832 | 6.4083 | 6.8681 |
| (0.062, −0.083, 0.25) | 1.1311 | 2.1300 | 2.1412 | 5.6328 | 6.1154 | 6.8350 |
| (0.062, 0.083, 0.25) | 1.1186 | 2.1355 | 2.1462 | 5.6375 | 6.0997 | 6.8597 |
| (0.25, −0.333, 0) | 1.4225 | 2.2478 | 2.2577 | 6.2617 | 6.4751 | 6.8265 |
| (0.25, −0.333, 0.5) | 1.4128 | 2.2479 | 2.2576 | 6.2676 | 6.4612 | 6.8414 |
| (0.25, −0.167, 0.5) | 1.4267 | 2.2473 | 2.2561 | 6.1483 | 6.4414 | 6.8428 |
| (0.25, −0.167, 0) | 1.4344 | 2.2479 | 2.2556 | 6.1414 | 6.4622 | 6.8229 |
| (0.062, −0.083, 0.5) | 1.1138 | 2.1293 | 2.1420 | 5.6411 | 6.0909 | 6.8839 |
| (0.062, 0.083, 0.5) | 1.1113 | 2.1348 | 2.1467 | 5.6434 | 6.0830 | 6.8766 |
| (0, 0.167, 0) | 1.1107 | 2.1170 | 2.1259 | 5.6458 | 6.1304 | 6.7903 |
| (0, 0.167, −0.25) | 1.1093 | 2.1167 | 2.1260 | 5.6519 | 6.1102 | 6.8292 |
| (0, 0.167, 0.25) | 1.0952 | 2.1157 | 2.1274 | 5.6556 | 6.1003 | 6.8578 |
| (0, 0.167, 0.5) | 1.0928 | 2.1154 | 2.1275 | 5.6622 | 6.0811 | 6.9126 |
| (0.062, −0.167, 0) | 1.1359 | 2.1244 | 2.1346 | 5.6792 | 6.1634 | 6.7883 |
| (0.062, 0.167, 0) | 1.1240 | 2.1353 | 2.1421 | 5.6834 | 6.1420 | 6.8133 |
| (0.062, −0.167, 0.25) | 1.1325 | 2.1248 | 2.1341 | 5.6864 | 6.1378 | 6.8538 |
| (0.062, 0.167, −0.25) | 1.1249 | 2.1345 | 2.1426 | 5.6869 | 6.1318 | 6.8163 |
| (0.062, −0.167, −0.25) | 1.1223 | 2.1230 | 2.1361 | 5.6869 | 6.1392 | 6.8282 |
| (0.062, 0.167, 0.25) | 1.1095 | 2.1338 | 2.1437 | 5.6944 | 6.1098 | 6.8931 |
| (0.062, −0.167, 0.5) | 1.1163 | 2.1233 | 2.1357 | 5.6946 | 6.1147 | 6.9050 |
| (0.062, 0.167, 0.5) | 1.1110 | 2.1332 | 2.1440 | 5.6983 | 6.0999 | 6.8842 |
| (0.125, 0, 0) | 1.1978 | 2.1674 | 2.1772 | 5.7135 | 6.2029 | 6.7904 |
| (0.125, 0.167, 0.5) | 1.1742 | 2.1723 | 2.1807 | 5.7965 | 6.1664 | 6.8746 |
| (0.125, 0.167, 0) | 1.1795 | 2.1743 | 2.1788 | 5.7860 | 6.1939 | 6.8545 |
| (0.125, 0, 0.5) | 1.1795 | 2.1670 | 2.1776 | 5.7280 | 6.1560 | 6.8642 |
| (0.125, 0.333, 0) | 1.1562 | 2.1681 | 2.1747 | 5.9599 | 6.1958 | 6.9410 |
| (0.125, 0.333, 0.5) | 1.1646 | 2.1695 | 2.1730 | 5.9617 | 6.1921 | 6.9136 |
| (0.125, −0.167, 0.5) | 1.1829 | 2.1543 | 2.1662 | 5.7937 | 6.1968 | 6.8788 |
| (0.125, 0.5, 0) | 1.1579 | 2.1562 | 2.1654 | 6.1106 | 6.1673 | 6.9189 |
| (0.125, −0.167, 0) | 1.2005 | 2.1552 | 2.1654 | 5.7809 | 6.2388 | 6.8011 |
| (0, 0.25, 0) | 1.1010 | 2.1126 | 2.1195 | 5.7332 | 6.1405 | 6.8353 |
| (0.125, 0.5, 0.5) | 1.1635 | 2.1585 | 2.1629 | 6.1074 | 6.1696 | 6.9306 |
| (0.125, −0.333, 0.5) | 1.1762 | 2.1487 | 2.1591 | 5.9618 | 6.2306 | 6.9034 |
| (0, 0.25, −0.25) | 1.1043 | 2.1130 | 2.1187 | 5.7374 | 6.1280 | 6.8596 |
| (0.125, −0.333, 0) | 1.1844 | 2.1494 | 2.1586 | 5.9536 | 6.2508 | 6.8662 |
| (0, 0.25, 0.25) | 1.0866 | 2.1105 | 2.1216 | 5.7421 | 6.1172 | 6.8900 |
| (0, 0.25, 0.5) | 1.0927 | 2.1107 | 2.1211 | 5.7467 | 6.1050 | 6.9265 |
| (0.062, 0.25, 0.25) | 1.0999 | 2.1301 | 2.1394 | 5.7790 | 6.1244 | 6.9242 |
| (0.062, 0.25, −0.25) | 1.1179 | 2.1325 | 2.1367 | 5.7704 | 6.1453 | 6.8476 |
| (0.062, −0.25, 0) | 1.1283 | 2.1195 | 2.1280 | 5.7640 | 6.1761 | 6.8306 |
| (0.062, −0.25, 0.5) | 1.1163 | 2.1180 | 2.1293 | 5.7769 | 6.1400 | 6.9242 |
| (0, 0.333, 0.5) | 1.0892 | 2.1075 | 2.1151 | 5.8481 | 6.1165 | 6.9316 |
| (0, 0.333, 0) | 1.0881 | 2.1080 | 2.1150 | 5.8384 | 6.1371 | 6.8762 |
| (0, 0.5, 0) | 1.0661 | 2.1038 | 2.1121 | 6.0247 | 6.0570 | 6.9137 |
| (0, 0.5, 0.5) | 1.0822 | 2.1077 | 2.1077 | 6.0210 | 6.0604 | 6.9149 |

BoltzTraP2 returned 2.3283 eV for the valence band's top and 5.5682 eV for the conduction band's bottom. Their difference is a gap of 3.240 eV, against 3.191 eV in the run that relaxed the cell, which had rVV10 and other settings. A semilocal gap is too narrow, and a hybrid functional widens it by mixing in exact exchange. In separate runs in our DFT code, the dielectric-dependent hybrid of r²SCAN made this state's gap 2.483 eV wider than r²SCAN did, so for transport the two sides were moved that much further apart. That matters only for carriers that heat excites across it, and leaves the masses as they are.

A series can swing between its points, so 40 further k-points beside the edges were calculated and kept out of the fit:

| k | V1 calculated | V1 fitted | C1 calculated | C1 fitted |
| --- | --- | --- | --- | --- |
| (−0.009, −0.007, 0.014) | 2.1344 | 2.1344 | 5.5691 | 5.5691 |
| (−0.007, 0.019, −0.079) | 2.1341 | 2.1340 | 5.5706 | 5.5707 |
| (0.024, −0.047, −0.048) | 2.1347 | 2.1347 | 5.5802 | 5.5802 |
| (0.044, 0.038, −0.205) | 2.1405 | 2.1405 | 5.5961 | 5.5960 |
| (−0.009, −0.007, −0.485) | 2.1348 | 2.1348 | 5.5880 | 5.5880 |
| (−0.007, 0.019, 0.421) | 2.1345 | 2.1345 | 5.5873 | 5.5873 |
| (0.024, −0.047, 0.452) | 2.1350 | 2.1350 | 5.5980 | 5.5979 |
| (0.044, 0.038, 0.296) | 2.1405 | 2.1404 | 5.6045 | 5.6046 |
| (−0.009, 0.159, 0.014) | 2.1263 | 2.1263 | 5.6401 | 5.6400 |
| (−0.007, 0.185, −0.079) | 2.1237 | 2.1237 | 5.6635 | 5.6638 |
| (0.024, 0.12, −0.048) | 2.1324 | 2.1324 | 5.6148 | 5.6145 |
| (0.044, 0.205, −0.205) | 2.1322 | 2.1322 | 5.7032 | 5.7031 |
| (−0.009, 0.159, −0.485) | 2.1276 | 2.1276 | 5.6564 | 5.6563 |
| (−0.007, 0.185, 0.421) | 2.1260 | 2.1261 | 5.6792 | 5.6793 |
| (0.024, 0.12, 0.452) | 2.1338 | 2.1338 | 5.6327 | 5.6325 |
| (0.044, 0.205, 0.296) | 2.1345 | 2.1346 | 5.7139 | 5.7142 |
| (0.116, −0.007, 0.014) | 2.1714 | 2.1714 | 5.6945 | 5.6945 |
| (0.119, 0.019, −0.079) | 2.1741 | 2.1741 | 5.7000 | 5.7007 |
| (0.149, −0.047, −0.048) | 2.1902 | 2.1901 | 5.7752 | 5.7751 |
| (0.169, 0.038, −0.205) | 2.2096 | 2.2093 | 5.8290 | 5.8307 |
| (0.366, 0.159, −0.485) | 2.3204 | 2.3205 | 6.4162 | 6.4165 |
| (0.369, 0.185, 0.421) | 2.3220 | 2.3221 | 6.4195 | 6.4205 |
| (0.399, 0.12, 0.452) | 2.3184 | 2.3183 | 6.4770 | 6.4774 |
| (0.419, 0.205, 0.296) | 2.3209 | 2.3211 | 6.4885 | 6.4900 |
| (0.366, 0.326, 0.014) | 2.3269 | 2.3268 | 6.4341 | 6.4343 |
| (0.369, 0.352, −0.079) | 2.3271 | 2.3273 | 6.4441 | 6.4422 |
| (0.399, 0.286, −0.048) | 2.3258 | 2.3263 | 6.4675 | 6.4660 |
| (0.419, 0.371, −0.205) | 2.3259 | 2.3265 | 6.4869 | 6.4843 |
| (0.366, 0.326, −0.485) | 2.3264 | 2.3266 | 6.4337 | 6.4340 |
| (0.369, 0.352, 0.421) | 2.3271 | 2.3269 | 6.4401 | 6.4424 |
| (0.399, 0.286, 0.452) | 2.3271 | 2.3266 | 6.4658 | 6.4648 |
| (0.419, 0.371, 0.296) | 2.3274 | 2.3265 | 6.4857 | 6.4846 |
| (0.366, 0.493, 0.014) | 2.3244 | 2.3246 | 6.4748 | 6.4745 |
| (0.369, −0.481, −0.079) | 2.3235 | 2.3234 | 6.4849 | 6.4844 |
| (0.399, 0.453, −0.048) | 2.3275 | 2.3274 | 6.4838 | 6.4844 |
| (0.419, −0.462, −0.205) | 2.3233 | 2.3234 | 6.5087 | 6.5140 |
| (0.366, 0.493, −0.485) | 2.3216 | 2.3217 | 6.4830 | 6.4825 |
| (0.369, −0.481, 0.421) | 2.3209 | 2.3208 | 6.4912 | 6.4914 |
| (0.399, 0.453, 0.452) | 2.3269 | 2.3260 | 6.4909 | 6.4899 |
| (0.419, −0.462, 0.296) | 2.3244 | 2.3229 | 6.5142 | 6.5158 |

Over all the bands, weighted by how near each level is to its edge, the root mean square miss is 0.5 meV. The series overshoots the calculated edges by 1 meV at most.

#### Valleys and band edges

A valley is a minimum of a band's distance from the gap. Minima with a barrier of under 15 meV between them count as one valley, which is placed at a point of symmetry if it holds one, and its depth is that of its lowest point. These lie within 0.3 eV of their edge. Copies are those that symmetry makes, less any that are joined in that way, and more copies or bands hold more carriers at the same energy.

| Carriers | k | Depth (eV) | Copies | Bands |
| --- | --- | --- | --- | --- |
| holes | (0.5, 0.5, 0.5) | 0.000 | 1 | 1 |
| holes | (0.5, 0.5, 0) | 0.003 | 1 | 1 |
| electrons | (0, 0, 0) | 0.000 | 1 | 1 |

The highest valence band is 0.22 eV wide among the calculated points, and the lowest conduction band 1.01 eV.

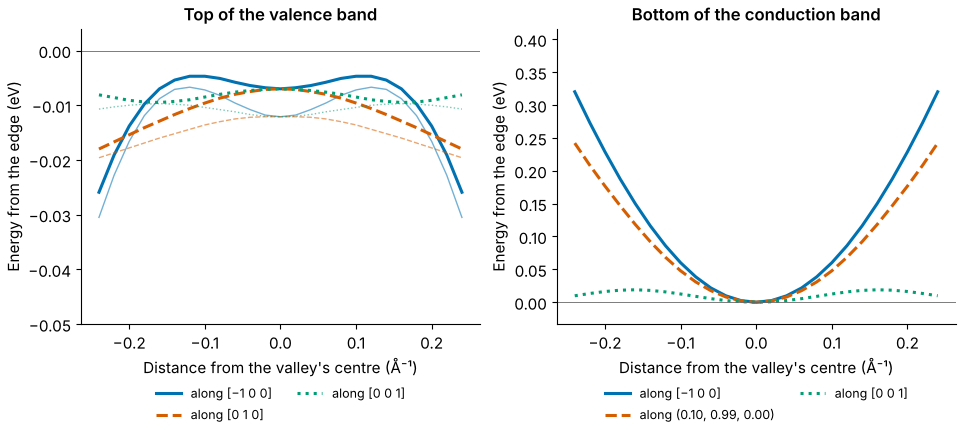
The interpolated bands of ordering F1-1 of Si3SnGeO9 (F1) near each edge, in r²SCAN, along the three principal axes of that side's conductivity. Thick lines are the band at the edge, and thin ones any of the next three that come into view. The two panels have their own scales.

The band at the holes' edge, in eV from that edge, through k = (0.5, 0.5, 0.5):

| Distance (Å⁻¹) | Along [−1 0 0] | Along [0 1 0] | Along [0 0 1] |
| --- | --- | --- | --- |
| −0.24 | −0.0259 | −0.0180 | −0.0081 |
| −0.22 | −0.0191 | −0.0167 | −0.0086 |
| −0.20 | −0.0138 | −0.0154 | −0.0091 |
| −0.18 | −0.0098 | −0.0141 | −0.0094 |
| −0.16 | −0.0070 | −0.0129 | −0.0095 |
| −0.14 | −0.0054 | −0.0117 | −0.0093 |
| −0.12 | −0.0047 | −0.0106 | −0.0090 |
| −0.10 | −0.0047 | −0.0096 | −0.0085 |
| −0.08 | −0.0051 | −0.0087 | −0.0080 |
| −0.06 | −0.0058 | −0.0080 | −0.0076 |
| −0.04 | −0.0064 | −0.0075 | −0.0073 |
| −0.02 | −0.0068 | −0.0071 | −0.0071 |
| 0.00 | −0.0070 | −0.0070 | −0.0070 |
| 0.02 | −0.0068 | −0.0071 | −0.0071 |
| 0.04 | −0.0064 | −0.0075 | −0.0073 |
| 0.06 | −0.0058 | −0.0080 | −0.0076 |
| 0.08 | −0.0051 | −0.0087 | −0.0080 |
| 0.10 | −0.0047 | −0.0096 | −0.0085 |
| 0.12 | −0.0047 | −0.0106 | −0.0090 |
| 0.14 | −0.0054 | −0.0117 | −0.0093 |
| 0.16 | −0.0070 | −0.0129 | −0.0095 |
| 0.18 | −0.0098 | −0.0141 | −0.0094 |
| 0.20 | −0.0138 | −0.0154 | −0.0091 |
| 0.22 | −0.0191 | −0.0167 | −0.0086 |
| 0.24 | −0.0259 | −0.0180 | −0.0081 |

Its rise is its mean move away from the gap at ±0.04 Å⁻¹, and a parabola has m/mₑ = 3.81 eV Å² × k² over that rise. These masses are the fitted series' at this one point, and the next section's average over all the warm carriers. A rise that is smaller than the fit's miss of 0.5 meV gives only a rough one.

| Along | Rise (meV) | Mass (mₑ) |
| --- | --- | --- |
| [−1 0 0] | −0.60 | bends towards the gap |
| [0 1 0] | 0.50 | 12 |
| [0 0 1] | 0.30 | 20 |

The band at the electrons' edge, in eV from that edge, through k = (0, 0, 0):

| Distance (Å⁻¹) | Along [−1 0 0] | Along (0.10, 0.99, 0.00) | Along [0 0 1] |
| --- | --- | --- | --- |
| −0.24 | 0.3202 | 0.2421 | 0.0098 |
| −0.22 | 0.2730 | 0.2082 | 0.0133 |
| −0.20 | 0.2288 | 0.1767 | 0.0163 |
| −0.18 | 0.1877 | 0.1469 | 0.0183 |
| −0.16 | 0.1501 | 0.1184 | 0.0189 |
| −0.14 | 0.1161 | 0.0920 | 0.0180 |
| −0.12 | 0.0860 | 0.0683 | 0.0157 |
| −0.10 | 0.0601 | 0.0478 | 0.0125 |
| −0.08 | 0.0386 | 0.0309 | 0.0089 |
| −0.06 | 0.0217 | 0.0176 | 0.0054 |
| −0.04 | 0.0097 | 0.0079 | 0.0025 |
| −0.02 | 0.0024 | 0.0020 | 0.0007 |
| 0.00 | 0.0000 | 0.0000 | 0.0000 |
| 0.02 | 0.0024 | 0.0020 | 0.0007 |
| 0.04 | 0.0097 | 0.0079 | 0.0025 |
| 0.06 | 0.0217 | 0.0176 | 0.0054 |
| 0.08 | 0.0386 | 0.0309 | 0.0089 |
| 0.10 | 0.0601 | 0.0478 | 0.0125 |
| 0.12 | 0.0860 | 0.0683 | 0.0157 |
| 0.14 | 0.1161 | 0.0920 | 0.0180 |
| 0.16 | 0.1501 | 0.1184 | 0.0189 |
| 0.18 | 0.1877 | 0.1469 | 0.0183 |
| 0.20 | 0.2288 | 0.1767 | 0.0163 |
| 0.22 | 0.2730 | 0.2082 | 0.0133 |
| 0.24 | 0.3202 | 0.2421 | 0.0098 |

Its rises and masses are found in the same way.

| Along | Rise (meV) | Mass (mₑ) |
| --- | --- | --- |
| [−1 0 0] | 9.70 | 0.63 |
| (0.10, 0.99, 0.00) | 7.90 | 0.77 |
| [0 0 1] | 2.50 | 2.4 |

#### Effective masses

The mass that counts for conduction averages over every valley and band that the carriers occupy. With one time τ between collisions, σ = ne²τ/m, so the calculated σ/τ and n give the tensor 1/m without any knowledge of τ.

For holes at 300 K, BoltzTraP2 returned these densities and conductivities, with σ/τ in 10¹⁶ S/(m s):

| Fermi level into the band (eV) | Holes per cm³ | xx | xy | xz | yy | yz | zz |
| --- | --- | --- | --- | --- | --- | --- | --- |
| −0.300 | 1.14×10¹⁶ | 0.0068 | −0.0003 | 0.0000 | 0.0005 | 0.0000 | 0.0000 |
| −0.280 | 2.48×10¹⁶ | 0.0148 | −0.0007 | −0.0001 | 0.0011 | 0.0000 | 0.0000 |
| −0.260 | 5.37×10¹⁶ | 0.0321 | −0.0014 | −0.0001 | 0.0023 | 0.0000 | 0.0001 |
| −0.240 | 1.16×10¹⁷ | 0.0695 | −0.0031 | −0.0003 | 0.0050 | 0.0000 | 0.0002 |
| −0.220 | 2.53×10¹⁷ | 0.1506 | −0.0067 | −0.0006 | 0.0108 | 0.0000 | 0.0003 |
| −0.200 | 5.47×10¹⁷ | 0.3264 | −0.0145 | −0.0013 | 0.0234 | 0.0000 | 0.0007 |
| −0.180 | 1.19×10¹⁸ | 0.7072 | −0.0314 | −0.0029 | 0.0506 | −0.0001 | 0.0016 |
| −0.160 | 2.57×10¹⁸ | 1.5320 | −0.0680 | −0.0062 | 0.1096 | −0.0002 | 0.0034 |
| −0.140 | 5.56×10¹⁸ | 3.3163 | −0.1470 | −0.0135 | 0.2370 | −0.0003 | 0.0073 |
| −0.120 | 1.20×10¹⁹ | 7.1674 | −0.3170 | −0.0291 | 0.5110 | −0.0007 | 0.0158 |
| −0.100 | 2.59×10¹⁹ | 15.4379 | −0.6791 | −0.0626 | 1.0949 | −0.0015 | 0.0338 |
| −0.080 | 5.53×10¹⁹ | 33.0122 | −1.4359 | −0.1340 | 2.3158 | −0.0033 | 0.0715 |

Between those rows, the 1.0×10¹⁷ holes per cm³ of a net doping of 10¹⁷ have this σ/τ, in the same unit:

```
    0.059633    -0.002649    -0.000242
   -0.002649     0.004270    -0.000006
   -0.000242    -0.000006     0.000132
```

Dividing by ne²/mₑ = 0.2818, also in that unit, gives 1/m in 1/mₑ:

```
    0.21162    -0.00940    -0.00086
   -0.00940     0.01515    -0.00002
   -0.00086    -0.00002     0.00047
```

Its principal masses are 4.7 along [1 0 0], over 30 along [0 1 0] and over 30 along [0 0 1]. The conductivity mass of grains side by side is their harmonic mean, 13.2 mₑ. The Fermi level lies 0.244 eV from the edge, inside the gap, where one parabolic band of free electrons would hold 2.00×10¹⁵ per cm³. The density-of-states mass is therefore (1.00×10¹⁷/2.00×10¹⁵)^(2/3) = 13.6 mₑ.

With four different tenths of the k-points left out of the fit, though never the two at the edges, the conductivity mass is 13.20, 13.28, 13.23 and 13.26. Its largest change, 0.078 mₑ, is taken as the error from the sampling.

For electrons at 300 K, BoltzTraP2 returned these densities and conductivities, with σ/τ in 10¹⁶ S/(m s):

| Fermi level into the band (eV) | Electrons per cm³ | xx | xy | xz | yy | yz | zz |
| --- | --- | --- | --- | --- | --- | --- | --- |
| −0.200 | 1.26×10¹⁶ | 0.0546 | −0.0012 | 0.0000 | 0.0433 | −0.0001 | 0.0027 |
| −0.180 | 2.74×10¹⁶ | 0.1183 | −0.0025 | −0.0001 | 0.0939 | −0.0003 | 0.0060 |
| −0.160 | 5.93×10¹⁶ | 0.2563 | −0.0055 | −0.0001 | 0.2034 | −0.0006 | 0.0129 |
| −0.140 | 1.28×10¹⁷ | 0.5550 | −0.0119 | −0.0002 | 0.4406 | −0.0012 | 0.0279 |
| −0.120 | 2.78×10¹⁷ | 1.2007 | −0.0258 | −0.0005 | 0.9531 | −0.0027 | 0.0603 |
| −0.100 | 5.99×10¹⁷ | 2.5915 | −0.0557 | −0.0012 | 2.0569 | −0.0057 | 0.1295 |
| −0.080 | 1.29×10¹⁸ | 5.5661 | −0.1197 | −0.0028 | 4.4173 | −0.0123 | 0.2759 |
| −0.060 | 2.74×10¹⁸ | 11.8333 | −0.2549 | −0.0069 | 9.3883 | −0.0261 | 0.5761 |
| −0.040 | 5.71×10¹⁸ | 24.6461 | −0.5321 | −0.0180 | 19.5426 | −0.0543 | 1.1569 |
| −0.020 | 1.15×10¹⁹ | 49.4096 | −1.0722 | −0.0496 | 39.1354 | −0.1081 | 2.1633 |
| 0.000 | 2.16×10¹⁹ | 93.0381 | −2.0378 | −0.1327 | 73.5487 | −0.2015 | 3.6122 |
| +0.020 | 3.75×10¹⁹ | 160.7190 | −3.5753 | −0.3155 | 126.6630 | −0.3438 | 5.2137 |
| +0.040 | 5.90×10¹⁹ | 251.9950 | −5.7386 | −0.6317 | 197.7430 | −0.5325 | 6.5032 |
| +0.060 | 8.52×10¹⁹ | 360.9510 | −8.4808 | −1.0692 | 281.6680 | −0.7538 | 7.2343 |

Between those rows, the 1.0×10¹⁷ electrons per cm³ of a net doping of 10¹⁷ have this σ/τ, in the same unit:

```
    0.4324    -0.0093    -0.0002
   -0.0093     0.3433    -0.0010
   -0.0002    -0.0010     0.0218
```

Dividing by ne²/mₑ = 0.2818, also in that unit, gives 1/m in 1/mₑ:

```
    1.535    -0.033    -0.001
   -0.033     1.218    -0.003
   -0.001    -0.003     0.077
```

Its principal masses are 0.65 along [1 0 0], 0.82 along (0.10, 0.99, 0.00) and 13 along [0 0 1]. The conductivity mass of grains side by side is their harmonic mean, 1.06 mₑ. The Fermi level lies 0.146 eV from the edge, inside the gap, where one parabolic band of free electrons would hold 8.68×10¹⁶ per cm³. The density-of-states mass is therefore (1.00×10¹⁷/8.68×10¹⁶)^(2/3) = 1.10 mₑ.

With four different tenths of the k-points left out of the fit, though never the two at the edges, the conductivity mass is 1.060, 1.062, 1.061 and 1.061. Its largest change, 0.0018 mₑ, is taken as the error from the sampling. BoltzTraP2's four fits and sums, for both carriers, took 11 s on 4 CPUs (AMD EPYC).

Hotter carriers reach further from the edge, where a band is no longer a parabola and other valleys begin:

| Carriers | T (K) | Lightest | Middle | Heaviest | Conductivity mass | Density-of-states mass |
| --- | --- | --- | --- | --- | --- | --- |
| holes | 300 | 4.72 | over 30 | over 30 | 13.2 | 13.6 |
| holes | 600 | 5.02 | over 30 | over 30 | 14.4 | 8.94 |
| holes | 900 | 5.76 | over 30 | over 30 | 16.7 | 6.86 |
| electrons | 300 | 0.650 | 0.823 | 13.0 | 1.06 | 1.10 |
| electrons | 600 | 0.673 | 0.877 | 27.6 | 1.13 | 0.982 |
| electrons | 900 | 0.701 | 0.948 | over 30 | 1.20 | 0.909 |

#### Polarons

A carrier in a polar crystal polarises the ions round it, and drags that cloud along. The coupling comes from the gap between the electronic permittivity ε∞ and the static one ε₀, which were calculated with the infrared response:

```
    2.813     0.034    -0.015
    0.034     2.844    -0.009
   -0.015    -0.009     2.781
```

```
    5.380    -0.203     0.005
   -0.203     6.181    -0.023
    0.005    -0.023     5.521
```

For long waves along x, y and z the longitudinal modes are the zeros of ε(ω), and each contributes a part of 1/ε∞ − 1/ε₀, here divided by three for the mean over the directions. The strongest are:

| Wave along | Energy (meV) | Frequency (THz) | Part of 1/ε∞ − 1/ε₀ |
| --- | --- | --- | --- |
| x | 141.8 | 34.28 | 0.0146 |
| x | 63.1 | 15.25 | 0.0102 |
| z | 151.7 | 36.69 | 0.0096 |
| y | 64.1 | 15.50 | 0.0094 |
| y | 145.7 | 35.24 | 0.0090 |
| y | 141.1 | 34.11 | 0.0087 |
| y | 9.7 | 2.35 | 0.0051 |
| x | 69.1 | 16.71 | 0.0051 |
| z | 18.9 | 4.57 | 0.0047 |
| x | 139.5 | 33.74 | 0.0036 |
| z | 138.8 | 33.57 | 0.0034 |
| z | 132.2 | 31.97 | 0.0031 |
| z | 99.9 | 24.16 | 0.0026 |
| z | 137.4 | 33.23 | 0.0025 |
| x | 33.2 | 8.03 | 0.0023 |
| x | 105.6 | 25.53 | 0.0023 |
| z | 71.8 | 17.35 | 0.0022 |
| z | 39.7 | 9.61 | 0.0020 |
| z | 140.5 | 33.97 | 0.0019 |
| y | 111.5 | 26.96 | 0.0019 |
| x | 134.3 | 32.48 | 0.0018 |
| z | 14.8 | 3.57 | 0.0018 |
| z | 116.8 | 28.23 | 0.0017 |
| z | 74.2 | 17.94 | 0.0016 |
| z | 58.4 | 14.11 | 0.0016 |
| z | 32.9 | 7.95 | 0.0016 |
| x | 137.7 | 33.30 | 0.0015 |
| y | 148.5 | 35.91 | 0.0015 |
| x | 13.1 | 3.16 | 0.0015 |
| y | 61.6 | 14.90 | 0.0015 |

All of them add up to 0.1793. They are replaced by the one phonon that a slow carrier would absorb as often, which is 49.4 meV at 300 K.

For holes, with their conductivity mass at 300 K, Fröhlich's coupling is α = (1/ε∞ − 1/ε₀) √(m Ry/ħω) = 0.1793 × √(13.2 × 13.606/0.0494) = 10.81. Feynman's model ties the carrier by a spring to a second particle that stands for the cloud, and chooses its two frequencies v and w, in units of ω, to make the energy least. At 0 K they are 14.83 and 1.17, which binds the polaron by 755 meV. At 300 K the free energy is least for 17.86 and 1.52. The length √(ħ/mω) is 3.4 Å, so the radius is 3.4 × √(3v/(2(v² − w²))) = 0.99 Å. That is under 5 Å, no more than a few bonds, so the continuum fails: its binding isn't to be believed, and its mass and mobility aren't given. Such a carrier is likely to trap itself on one site and move by hopping.

For electrons, with their conductivity mass at 300 K, Fröhlich's coupling is α = (1/ε∞ − 1/ε₀) √(m Ry/ħω) = 0.1793 × √(1.06 × 13.606/0.0494) = 3.06. Feynman's model ties the carrier by a spring to a second particle that stands for the cloud, and chooses its two frequencies v and w, in units of ω, to make the energy least. At 0 K they are 3.43 and 2.55, which binds the polaron by 158 meV. At 300 K the free energy is least for 5.12 and 3.25. The length √(ħ/mω) is 12.1 Å, so the radius is 12.1 × √(3v/(2(v² − w²))) = 8.5 Å. That is only a few atoms, so the continuum is marginal. The mass rises by a factor of about (v/w)² = 2.48, and Hellwarth and Biaggio's formula gives a mobility of 6.1 cm²/(V s).

| Carriers | T (K) | Phonon (meV) | α | v | w | Radius (Å) | Mobility (cm²/(V s)) |
| --- | --- | --- | --- | --- | --- | --- | --- |
| holes | 300 | 49.4 | 10.81 | 17.86 | 1.52 | 0.99 | none |
| holes | 600 | 56.8 | 10.08 | 17.74 | 2.78 | 0.94 | none |
| holes | 900 | 58.5 | 9.94 | 19.73 | 4.64 | 0.89 | none |
| electrons | 300 | 49.4 | 3.06 | 5.12 | 3.25 | 8.5 | 6.1 |
| electrons | 600 | 56.8 | 2.86 | 7.57 | 5.40 | 7.2 | 3.5 |
| electrons | 900 | 58.5 | 2.82 | 10.36 | 7.86 | 6.5 | 2.8 |

The model takes one round, parabolic band, with its mass at 300 K in every row, and one phonon, and leaves out the short-range pull of the lattice, which can trap a carrier even where the radius is large.

#### Deformation potentials

A sound wave scatters a carrier by moving its level. So the cell was stretched and sheared by 1% in each of the six ways, which takes 6 distinct runs, and every level was followed on a 5×3×3 mesh, without spin–orbit coupling. The atoms shift with each strain, as they would in a sound wave, by the linear response of the potential PET-MAD, at most 0.082 Å here. Without rVV10 the cell isn't quite at rest, so a strain can lower the energy. A periodic cell has no vacuum to measure from, so levels are measured from the mean electrostatic potential at the atoms' cores. The table has the highest valence and lowest conduction levels on that mesh. The first strained cell took 1063 s on 16 CPUs (AMD EPYC).

For the unstrained cell VASP printed:

```
       N       E                     dE             d eps       ncg     rms          rms(c)
DAV:   1    -0.615691125252E+03   -0.61569E+03   -0.10413E+01 19136   0.269E+01    0.575E+00
DAV:   2    -0.615811746359E+03   -0.12062E+00   -0.18211E+00 21888   0.931E+00    0.666E+00
DAV:   3    -0.615881603834E+03   -0.69857E-01   -0.19927E-01 21752   0.300E+00    0.933E+00
DAV:   4    -0.615790238849E+03    0.91365E-01   -0.48577E-01 21072   0.661E+00    0.122E+00
DAV:   5    -0.615797514192E+03   -0.72753E-02   -0.55394E-02 21552   0.114E+00    0.761E-01
DAV:   6    -0.615797851886E+03   -0.33769E-03   -0.52553E-03 22064   0.370E-01    0.521E-01
DAV:   7    -0.615797952569E+03   -0.10068E-03   -0.63269E-04 10592   0.355E-01    0.254E-01
DAV:   8    -0.615797957884E+03   -0.53142E-05   -0.17941E-03 17256   0.335E-01    0.864E-02
DAV:   9    -0.615797953725E+03    0.41589E-05   -0.39169E-04 10848   0.121E-01    0.823E-02
DAV:  10    -0.615797953742E+03   -0.17164E-07   -0.44431E-05  8880   0.109E-01
   1 F= -.61579795E+03 E0= -.61579795E+03  d E =-.291627E-23
```

Its potentials at the cores, in eV, are O −121.5290, O −121.3616, O −121.1881, O −121.3639, O −121.3617, O −121.3615, O −121.5294, O −121.3611, O −121.1886, O −121.3638, O −121.3173, O −121.3172, O −121.4701, O −121.4700, O −120.9987, O −120.9987, O −120.2145, O −120.2142, O −121.6442, O −121.5708, O −121.4061, O −121.4963, O −121.5335, O −121.5332, O −121.6443, O −121.5706, O −121.4063, O −121.4970, O −121.3751, O −121.3760, O −121.6017, O −121.6020, O −121.2341, O −121.2339, O −120.2877, O −120.2876, Si −89.0381, Si −89.0381, Si −89.4194, Si −89.4193, Si −89.4349, Si −89.4349, Si −89.4704, Si −89.4704, Si −89.1159, Si −89.1157, Si −89.4856, Si −89.4856, Ge −37.2176, Ge −37.2179, Ge −37.2809, Ge −37.2811, Sn −82.2695, Sn −82.2695, Sn −82.2321 and Sn −82.2321. A shift in the table is the change in a level less the change in their mean.

| Strain | Energy change (meV) | Core potential (eV) | Valence top (eV) | Conduction bottom (eV) | Top's shift (meV) | Bottom's shift (meV) |
| --- | --- | --- | --- | --- | --- | --- |
| none | 0.0 | −105.6400 | 2.3281 | 5.5682 | 0.0 | 0.0 |
| +xx | −34.5 | −105.7242 | 2.2446 | 5.4619 | +0.7 | −22.1 |
| +yy | −38.9 | −105.7247 | 2.2451 | 5.4615 | +1.7 | −22.0 |
| +zz | −42.9 | −105.7270 | 2.2303 | 5.4724 | −10.8 | −8.8 |
| +yz | 9.3 | −105.6394 | 2.3209 | 5.5715 | −7.8 | +2.7 |
| +xz | 6.2 | −105.6397 | 2.3137 | 5.5701 | −14.7 | +1.6 |
| +xy | 9.6 | −105.6398 | 2.3526 | 5.5752 | +24.3 | +6.9 |

A deformation potential is the size of a level's shift over the strain. AMSET takes each level's own. To sum them up, each level counts by exp(−ΔE/30 meV), where ΔE is its distance from the edge. These levels have 52% of the weight at the holes' edge, with their potentials in eV:

| Level | k | ΔE (meV) | Weight | xx | yy | zz | yz | xz | xy |
| --- | --- | --- | --- | --- | --- | --- | --- | --- | --- |
| V1 | (0.4, 0.333, 0.333) | 0 | 0.037 | 0.07 | 0.17 | 1.08 | 0.78 | 1.47 | 2.43 |
| V1 | (−0.4, −0.333, −0.333) | 0 | 0.037 | 0.07 | 0.17 | 1.08 | 0.78 | 1.47 | 2.43 |
| V1 | (0.4, 0.333, −0.333) | 1 | 0.036 | 0.07 | 0.20 | 1.10 | 0.76 | 1.49 | 2.46 |
| V1 | (−0.4, −0.333, 0.333) | 1 | 0.036 | 0.07 | 0.20 | 1.10 | 0.76 | 1.49 | 2.46 |
| V1 | (0.4, 0.333, 0) | 1 | 0.036 | 0.06 | 0.16 | 1.07 | 0.78 | 1.48 | 2.45 |
| V1 | (−0.4, −0.333, 0) | 1 | 0.036 | 0.06 | 0.16 | 1.07 | 0.78 | 1.48 | 2.45 |
| V2 | (0.4, 0.333, 0) | 3 | 0.034 | 0.05 | 0.22 | 1.11 | 0.75 | 1.52 | 2.48 |
| V2 | (−0.4, −0.333, 0) | 3 | 0.034 | 0.05 | 0.22 | 1.11 | 0.75 | 1.52 | 2.48 |
| V2 | (0.4, 0.333, −0.333) | 3 | 0.033 | 0.06 | 0.19 | 1.06 | 0.75 | 1.51 | 2.48 |
| V2 | (−0.4, −0.333, 0.333) | 3 | 0.033 | 0.06 | 0.19 | 1.06 | 0.75 | 1.51 | 2.48 |
| V2 | (0.4, 0.333, 0.333) | 4 | 0.033 | 0.05 | 0.22 | 1.09 | 0.73 | 1.54 | 2.49 |
| V2 | (−0.4, −0.333, −0.333) | 4 | 0.033 | 0.05 | 0.22 | 1.09 | 0.73 | 1.54 | 2.49 |
| V1 | (0.4, −0.333, 0) | 10 | 0.027 | 0.04 | 0.24 | 0.91 | 0.74 | 1.39 | 2.48 |
| V1 | (−0.4, 0.333, 0) | 10 | 0.027 | 0.04 | 0.24 | 0.91 | 0.74 | 1.39 | 2.48 |
| V1 | (0.4, −0.333, −0.333) | 11 | 0.025 | 0.06 | 0.23 | 0.93 | 0.73 | 1.42 | 2.50 |
| V1 | (−0.4, 0.333, 0.333) | 11 | 0.025 | 0.06 | 0.23 | 0.93 | 0.73 | 1.42 | 2.50 |

The mean over all the levels is:

```
    0.10     2.36     1.41
    2.36     0.22     0.75
    1.41     0.75     1.01
```

These levels have 100% of the weight at the electrons' edge, with their potentials in eV:

| Level | k | ΔE (meV) | Weight | xx | yy | zz | yz | xz | xy |
| --- | --- | --- | --- | --- | --- | --- | --- | --- | --- |
| C1 | (0, 0, 0) | 0 | 0.443 | 2.21 | 2.20 | 0.88 | 0.27 | 0.16 | 0.69 |
| C1 | (0, 0, 0.333) | 14 | 0.279 | 2.24 | 2.24 | 0.92 | 0.27 | 0.17 | 0.71 |
| C1 | (0, 0, −0.333) | 14 | 0.279 | 2.24 | 2.24 | 0.92 | 0.27 | 0.17 | 0.71 |

The mean over all the levels is:

```
    2.23     0.70     0.17
    0.70     2.22     0.27
    0.17     0.27     0.90
```

#### The undoped crystal, and its dopants

A band holds carriers as N = 2(m kT/2πħ²)^(3/2) levels at its edge would, with m the density-of-states mass above. Heat then excites nᵢ = √(N_c N_v) exp(−E_g/2kT) of each kind. The gap is 3.240 + 2.483 = 5.723 eV, with the correction from the dielectric-dependent hybrid of r²SCAN, and is kept at its value for atoms at rest. Hybrids differ in how much exact exchange they mix in, and so in the gap. In the calculation of this polymorph's optics, HSE06 widens it by 4.140 − 3.323 = 0.817 eV. That would multiply nᵢ at 300 K by exp((2.483 − 0.817) eV/2kT), which is about 9.9×10¹³, and shows how uncertain nᵢ is.

| T (K) | N_c (per cm³) | N_v (per cm³) | E_g/2kT | nᵢ (per cm³) | Fermi level above the valence top (eV) |
| --- | --- | --- | --- | --- | --- |
| 300 | 2.89×10¹⁹ | 1.25×10²¹ | 110.69 | 1.62×10⁻²⁸ | 2.910 |
| 600 | 6.91×10¹⁹ | 1.90×10²¹ | 55.34 | 3.34×10⁻⁴ | 2.947 |
| 900 | 1.13×10²⁰ | 2.34×10²¹ | 36.90 | 48800 | 2.979 |

A singly charged acceptor that kept the band's shape would hold one of its holes as a hydrogen atom does. With the mean static permittivity of 5.694, it is bound by 13.606 eV × 13.2/5.694² = 5540 meV, at a radius of 0.529 Å × 5.694/13.2 = 0.23 Å. That is under 5 Å, too small for this picture, so the real level depends on the dopant and is likely to be deep.

A singly charged donor that kept the band's shape would hold one of its electrons as a hydrogen atom does. With the mean static permittivity of 5.694, it is bound by 13.606 eV × 1.06/5.694² = 445 meV, at a radius of 0.529 Å × 5.694/1.06 = 2.8 Å. That is under 5 Å, too small for this picture, so the real level depends on the dopant and is likely to be deep.

Doping fills the band, which moves the absorption edge up once the Fermi level is inside it, and the free carriers reflect light below their plasma energy ħ√((σ/τ)/(ε_vac ε∞)), where ε_vac is the vacuum's permittivity. Carriers with a mass over 3 are left out. With a mean ε∞ of 2.81, at 300 K:

| Carriers | Per cm³ | Fermi level into the band (eV) | Mean σ/τ (10¹⁶ S/(m s)) | Plasma energy (eV) |
| --- | --- | --- | --- | --- |
| electrons | 10¹⁸ | −0.087 | 2.66 | 0.0215 |
| electrons | 10¹⁹ | −0.024 | 26.4 | 0.0678 |
| electrons | 10²⁰ | +0.070 | 252 | 0.210 |
| electrons | 10²¹ | +0.488 | 1400 | 0.494 |

#### The Hall effect

With one kind of carrier alone, a Hall measurement gives n/r in place of the carriers' density n. With one time between collisions, the factor r is 1 for a single parabolic band, and departs from it where bands are warped or where light and heavy carriers conduct together. The sums were taken on a mesh of 99×63×25. For each carrier, S is the sum of v²(−∂f/∂E) along an axis, in 1/mₑ, and A is that of the slopes times the band's curvature in the plane of two axes, in 1/mₑ². For a field along axis 3, r₃ = A₁₂/(S₁S₂), and likewise for the others. None is given where the carriers would have to move along an axis with a mass over 3, since they would hop. A time that changes with energy would raise r. The fit and these sums took 2 s on 16 CPUs (AMD EPYC).

For electrons, axes 1, 2 and 3 lie along [−1 0 0], (0.10, 0.99, 0.00) and [0 0 1].

| T (K) | Per cm³ | S₁ | S₂ | S₃ | A₂₃ | A₁₃ | A₁₂ | r₃ |
| --- | --- | --- | --- | --- | --- | --- | --- | --- |
| 300 | 10¹⁷ | 1.538 | 1.215 | 0.07719 | 0.09725 | 0.1231 | 1.870 | 1.00 |
| 300 | 10¹⁹ | 1.535 | 1.210 | 0.06824 | 0.08581 | 0.1091 | 1.859 | 1.00 |
| 300 | 10²⁰ | 1.501 | 1.161 | 0.02628 | 0.03238 | 0.04304 | 1.744 | 1.00 |
| 600 | 10¹⁷ | 1.485 | 1.141 | 0.03627 | 0.04518 | 0.05865 | 1.702 | 1.01 |
| 600 | 10¹⁹ | 1.482 | 1.136 | 0.03392 | 0.04218 | 0.05494 | 1.692 | 1.01 |
| 600 | 10²⁰ | 1.449 | 1.091 | 0.01920 | 0.02349 | 0.03168 | 1.591 | 1.01 |
| 900 | 10¹⁷ | 1.427 | 1.055 | 0.02267 | 0.02755 | 0.03686 | 1.530 | 1.02 |
| 900 | 10¹⁹ | 1.423 | 1.050 | 0.02167 | 0.02626 | 0.03526 | 1.520 | 1.02 |
| 900 | 10²⁰ | 1.392 | 1.005 | 0.01473 | 0.01730 | 0.02414 | 1.427 | 1.02 |

### Ordering F1-28

#### The bands

The cell, in Å, is the one relaxed in r²SCAN+rVV10, with 56 atoms. Tensors below are in its Cartesian frame, directions in square brackets are the nearest short multiples of its vectors, within 8°, and k-points are fractions of its reciprocal vectors.

```
    4.9751    -0.0128    -0.0237
   -0.3901     8.2200    -0.0142
   -1.0105    -1.7981    19.3652
```

The density was found in r²SCAN without spin–orbit coupling, in VASP, with plane waves to 500 eV on a 5×3×2 mesh. rVV10, which serves the forces, is left out. The last run stopped on the change in energy, with the density's residual still at 0.023.

VASP printed these iterations, with the energy, its change and the residuals:

```
       N       E                     dE             d eps       ncg     rms          rms(c)
DAV:   1    -0.615596356800E+03   -0.61560E+03   -0.10318E+01 13248   0.268E+01    0.567E+00
DAV:   2    -0.615728294200E+03   -0.13194E+00   -0.18815E+00 15344   0.924E+00    0.671E+00
DAV:   3    -0.615804567971E+03   -0.76274E-01   -0.21959E-01 15040   0.321E+00    0.957E+00
DAV:   4    -0.615706415797E+03    0.98152E-01   -0.51478E-01 14648   0.678E+00    0.113E+00
DAV:   5    -0.615714050410E+03   -0.76346E-02   -0.59680E-02 14968   0.107E+00    0.701E-01
DAV:   6    -0.615714504091E+03   -0.45368E-03   -0.42785E-03 15296   0.365E-01    0.572E-01
DAV:   7    -0.615714635376E+03   -0.13129E-03   -0.41118E-04  6864   0.289E-01    0.454E-01
DAV:   8    -0.615714645850E+03   -0.10474E-04   -0.32377E-03 12224   0.524E-01    0.246E-01
DAV:   9    -0.615714536242E+03    0.10961E-03   -0.41865E-04  7776   0.134E-01    0.228E-01
DAV:  10    -0.615714538066E+03   -0.18234E-05   -0.60842E-05  6192   0.130E-01
   1 F= -.61571454E+03 E0= -.61571454E+03  d E =-.462336E-21
```

Transport needs the bands' slopes within a few kT of each edge, which a uniform mesh smooths over where a valley is narrow. So the levels were found on an 8×6×2 mesh, and its spacing was then halved, up to three times, wherever a band bends sharply near an edge. That gave 87 distinct k-points, 52 of them on the uniform mesh. 4 valence and 4 conduction bands come within 1.2 eV of the edges, and BoltzTraP2 fitted each by a Fourier series that reaches 91 Å in real space. The density, the levels and the fit took 5201 s on 16 CPUs (AMD EPYC).

These are the levels in eV that VASP returned at those k-points, beginning with the nearest to either edge. V1 is the highest valence level and C1 the lowest conduction level.

| k | V3 | V2 | V1 | C1 | C2 | C3 |
| --- | --- | --- | --- | --- | --- | --- |
| (0, 0, 0) | 1.1007 | 2.0644 | 2.1051 | 5.7182 | 6.2329 | 6.6354 |
| (0.375, 0.333, 0) | 1.7425 | 2.3191 | 2.3389 | 6.4502 | 6.5953 | 7.1875 |
| (0.375, 0.333, 0.5) | 1.7420 | 2.3192 | 2.3389 | 6.4513 | 6.5940 | 7.1878 |
| (0.375, 0.5, 0) | 1.7388 | 2.3160 | 2.3355 | 6.4792 | 6.5911 | 7.1237 |
| (0.375, 0.5, 0.5) | 1.7385 | 2.3165 | 2.3349 | 6.4830 | 6.5868 | 7.1237 |
| (0.5, 0.5, 0.5) | 1.9043 | 2.3192 | 2.3309 | 6.4873 | 6.5523 | 7.3126 |
| (0.5, 0.5, 0) | 1.9039 | 2.3195 | 2.3306 | 6.4889 | 6.5502 | 7.3143 |
| (0, 0, 0.25) | 1.0887 | 2.0649 | 2.1047 | 5.7295 | 6.1889 | 6.6815 |
| (0.375, 0.167, 0) | 1.7661 | 2.3118 | 2.3285 | 6.4564 | 6.6366 | 7.1579 |
| (0.375, 0.167, 0.5) | 1.7660 | 2.3117 | 2.3285 | 6.4530 | 6.6426 | 7.1519 |
| (0.5, 0.333, 0) | 1.9168 | 2.3151 | 2.3249 | 6.5019 | 6.5822 | 7.3275 |
| (0.5, 0.333, 0.5) | 1.9171 | 2.3153 | 2.3247 | 6.5022 | 6.5819 | 7.3279 |
| (0, 0.083, 0) | 1.0997 | 2.0617 | 2.1036 | 5.7360 | 6.2422 | 6.6535 |
| (0.375, −0.333, 0) | 1.7585 | 2.3055 | 2.3215 | 6.5201 | 6.6291 | 7.0320 |
| (0.375, −0.333, 0.5) | 1.7587 | 2.3063 | 2.3207 | 6.5214 | 6.6276 | 7.0330 |
| (0, 0, 0.5) | 1.0681 | 2.0655 | 2.1044 | 5.7419 | 6.1495 | 6.7204 |
| (0.375, 0, 0) | 1.7859 | 2.3017 | 2.3141 | 6.4907 | 6.6866 | 7.0732 |
| (0.375, 0, 0.5) | 1.7861 | 2.3017 | 2.3139 | 6.4882 | 6.6906 | 7.0725 |
| (0, 0.083, −0.25) | 1.0928 | 2.0620 | 2.1033 | 5.7457 | 6.2035 | 6.6985 |
| (0.5, 0.167, 0) | 1.9430 | 2.3063 | 2.3129 | 6.5309 | 6.6517 | 7.3570 |
| (0.5, 0.167, 0.5) | 1.9430 | 2.3075 | 2.3117 | 6.5320 | 6.6503 | 7.3595 |
| (0, 0.083, 0.25) | 1.0841 | 2.0622 | 2.1033 | 5.7478 | 6.1976 | 6.6990 |
| (0.375, −0.167, 0) | 1.7819 | 2.2986 | 2.3106 | 6.5257 | 6.6847 | 7.0071 |
| (0.375, −0.167, 0.5) | 1.7823 | 2.2989 | 2.3103 | 6.5254 | 6.6846 | 7.0094 |
| (0.5, 0, 0) | 1.9563 | 2.3017 | 2.3068 | 6.5466 | 6.6906 | 7.3742 |
| (0.5, 0, 0.5) | 1.9563 | 2.3034 | 2.3052 | 6.5473 | 6.6896 | 7.3798 |
| (0.062, 0, 0) | 1.1228 | 2.0805 | 2.1173 | 5.7542 | 6.2585 | 6.6574 |
| (0, 0.083, 0.5) | 1.0706 | 2.0625 | 2.1030 | 5.7587 | 6.1631 | 6.7380 |
| (0.062, 0, −0.25) | 1.1136 | 2.0807 | 2.1172 | 5.7625 | 6.2256 | 6.6940 |
| (0.062, 0, 0.25) | 1.1100 | 2.0812 | 2.1168 | 5.7669 | 6.2095 | 6.7087 |
| (0.062, 0.083, 0) | 1.1178 | 2.0810 | 2.1182 | 5.7710 | 6.2624 | 6.6947 |
| (0.062, −0.083, 0) | 1.1255 | 2.0753 | 2.1138 | 5.7720 | 6.2727 | 6.6549 |
| (0.062, 0, 0.5) | 1.0929 | 2.0814 | 2.1167 | 5.7762 | 6.1806 | 6.7398 |
| (0.062, 0.083, −0.25) | 1.1136 | 2.0808 | 2.1182 | 5.7776 | 6.2363 | 6.7287 |
| (0.062, −0.083, −0.25) | 1.1126 | 2.0756 | 2.1137 | 5.7810 | 6.2375 | 6.6909 |
| (0.062, −0.083, 0.25) | 1.1168 | 2.0759 | 2.1133 | 5.7830 | 6.2278 | 6.7040 |
| (0.062, 0.083, 0.25) | 1.1020 | 2.0815 | 2.1179 | 5.7843 | 6.2139 | 6.7479 |
| (0, 0.167, 0) | 1.0964 | 2.0546 | 2.1001 | 5.7865 | 6.2678 | 6.7052 |
| (0.062, 0.083, 0.5) | 1.0934 | 2.0814 | 2.1179 | 5.7918 | 6.1908 | 6.7793 |
| (0.062, −0.083, 0.5) | 1.0963 | 2.0762 | 2.1132 | 5.7929 | 6.1968 | 6.7342 |
| (0, 0.167, −0.25) | 1.0947 | 2.0545 | 2.0999 | 5.7940 | 6.2377 | 6.7481 |
| (0.25, 0.333, 0) | 1.4186 | 2.2580 | 2.2648 | 6.2837 | 6.5543 | 7.0383 |
| (0.25, 0.333, 0.5) | 1.4196 | 2.2600 | 2.2628 | 6.2776 | 6.5676 | 7.0231 |
| (0, 0.167, 0.25) | 1.0789 | 2.0548 | 2.1000 | 5.7976 | 6.2281 | 6.7486 |
| (0.25, 0.167, 0.5) | 1.4386 | 2.2540 | 2.2598 | 6.2103 | 6.5326 | 6.9810 |
| (0.25, 0.167, 0) | 1.4364 | 2.2553 | 2.2587 | 6.2134 | 6.5257 | 6.9955 |
| (0.25, 0.5, 0) | 1.4242 | 2.2479 | 2.2579 | 6.3546 | 6.6234 | 6.9407 |
| (0.25, 0.5, 0.5) | 1.4221 | 2.2508 | 2.2550 | 6.3538 | 6.6240 | 6.9494 |
| (0, 0.167, 0.5) | 1.0757 | 2.0548 | 2.0999 | 5.8059 | 6.2008 | 6.7893 |
| (0.25, 0, 0.5) | 1.4572 | 2.2415 | 2.2479 | 6.2022 | 6.5384 | 6.9200 |
| (0.25, 0, 0) | 1.4581 | 2.2420 | 2.2475 | 6.1974 | 6.5582 | 6.8885 |
| (0.25, −0.333, 0) | 1.4461 | 2.2346 | 2.2449 | 6.3471 | 6.6631 | 6.8190 |
| (0.25, −0.333, 0.5) | 1.4432 | 2.2354 | 2.2441 | 6.3496 | 6.6511 | 6.8321 |
| (0.25, −0.167, 0) | 1.4620 | 2.2319 | 2.2401 | 6.2579 | 6.6244 | 6.8057 |
| (0.25, −0.167, 0.5) | 1.4596 | 2.2318 | 2.2401 | 6.2633 | 6.5972 | 6.8357 |
| (0.062, 0.167, 0) | 1.1105 | 2.0769 | 2.1171 | 5.8192 | 6.2826 | 6.7604 |
| (0.062, −0.167, 0) | 1.1253 | 2.0669 | 2.1090 | 5.8218 | 6.3023 | 6.6874 |
| (0.062, 0.167, −0.25) | 1.1115 | 2.0765 | 2.1171 | 5.8235 | 6.2656 | 6.7891 |
| (0.062, −0.167, −0.25) | 1.1105 | 2.0670 | 2.1090 | 5.8302 | 6.2704 | 6.7199 |
| (0.062, −0.167, 0.25) | 1.1212 | 2.0672 | 2.1086 | 5.8305 | 6.2652 | 6.7339 |
| (0.062, 0.167, 0.25) | 1.0938 | 2.0770 | 2.1170 | 5.8318 | 6.2400 | 6.8154 |
| (0.062, 0.167, 0.5) | 1.0954 | 2.0767 | 2.1171 | 5.8367 | 6.2246 | 6.8482 |
| (0.062, −0.167, 0.5) | 1.1021 | 2.0673 | 2.1086 | 5.8397 | 6.2366 | 6.7625 |
| (0.125, 0, 0) | 1.1910 | 2.1242 | 2.1509 | 5.8573 | 6.3318 | 6.7183 |
| (0, 0.25, 0) | 1.0898 | 2.0453 | 2.0965 | 5.8606 | 6.3030 | 6.7807 |
| (0, 0.25, −0.25) | 1.0929 | 2.0451 | 2.0963 | 5.8656 | 6.2826 | 6.8221 |
| (0, 0.25, 0.25) | 1.0730 | 2.0453 | 2.0966 | 5.8696 | 6.2732 | 6.8198 |
| (0.125, 0, 0.5) | 1.1691 | 2.1248 | 2.1504 | 5.8745 | 6.2687 | 6.7929 |
| (0, 0.25, 0.5) | 1.0794 | 2.0451 | 2.0964 | 5.8750 | 6.2543 | 6.8682 |
| (0.062, 0.25, −0.25) | 1.1064 | 2.0694 | 2.1148 | 5.8921 | 6.3055 | 6.8585 |
| (0.062, −0.25, 0) | 1.1211 | 2.0578 | 2.1051 | 5.8946 | 6.3400 | 6.7500 |
| (0.062, 0.25, 0.25) | 1.0865 | 2.0696 | 2.1150 | 5.9001 | 6.2824 | 6.8886 |
| (0.125, 0.167, 0.5) | 1.1648 | 2.1271 | 2.1558 | 5.9254 | 6.3018 | 6.9099 |
| (0.125, 0.167, 0) | 1.1716 | 2.1277 | 2.1555 | 5.9135 | 6.3409 | 6.8423 |
| (0.125, 0.333, 0) | 1.1507 | 2.1184 | 2.1541 | 6.0467 | 6.4027 | 6.9365 |
| (0.125, 0.333, 0.5) | 1.1590 | 2.1181 | 2.1540 | 6.0487 | 6.3938 | 6.9568 |
| (0.062, −0.25, 0.5) | 1.1065 | 2.0579 | 2.1049 | 5.9079 | 6.2910 | 6.8210 |
| (0.125, 0.5, 0) | 1.1607 | 2.1051 | 2.1466 | 6.1357 | 6.4655 | 6.9187 |
| (0.125, 0.5, 0.5) | 1.1634 | 2.1053 | 2.1460 | 6.1343 | 6.4645 | 6.9491 |
| (0.125, −0.167, 0) | 1.1977 | 2.1098 | 2.1413 | 5.9219 | 6.3845 | 6.7056 |
| (0.125, −0.167, 0.5) | 1.1778 | 2.1103 | 2.1409 | 5.9358 | 6.3279 | 6.7681 |
| (0.125, −0.333, 0) | 1.1863 | 2.0996 | 2.1387 | 6.0627 | 6.4573 | 6.8110 |
| (0.125, −0.333, 0.5) | 1.1774 | 2.0998 | 2.1384 | 6.0683 | 6.4324 | 6.8591 |
| (0, 0.333, 0) | 1.0801 | 2.0368 | 2.0940 | 5.9430 | 6.3375 | 6.8566 |
| (0, 0.333, 0.5) | 1.0800 | 2.0365 | 2.0939 | 5.9512 | 6.3100 | 6.9343 |
| (0, 0.5, 0) | 1.0646 | 2.0293 | 2.0927 | 6.0388 | 6.3683 | 6.9106 |
| (0, 0.5, 0.5) | 1.0773 | 2.0291 | 2.0924 | 6.0379 | 6.3677 | 6.9181 |

BoltzTraP2 returned 2.3410 eV for the valence band's top and 5.7182 eV for the conduction band's bottom. Their difference is a gap of 3.377 eV, against 3.328 eV in the run that relaxed the cell, which had rVV10 and other settings. A semilocal gap is too narrow, and a hybrid functional widens it by mixing in exact exchange. In separate runs in our DFT code, the dielectric-dependent hybrid of r²SCAN made this state's gap 2.475 eV wider than r²SCAN did, so for transport the two sides were moved that much further apart. That matters only for carriers that heat excites across it, and leaves the masses as they are.

A series can swing between its points, so 40 further k-points beside the edges were calculated and kept out of the fit:

| k | V1 calculated | V1 fitted | C1 calculated | C1 fitted |
| --- | --- | --- | --- | --- |
| (−0.009, −0.007, 0.014) | 2.1054 | 2.1054 | 5.7191 | 5.7191 |
| (−0.007, 0.019, −0.079) | 2.1050 | 2.1050 | 5.7208 | 5.7208 |
| (0.024, −0.047, −0.048) | 2.1059 | 2.1059 | 5.7298 | 5.7297 |
| (0.044, 0.038, −0.205) | 2.1116 | 2.1116 | 5.7454 | 5.7452 |
| (−0.009, −0.007, −0.485) | 2.1046 | 2.1047 | 5.7428 | 5.7427 |
| (−0.007, 0.019, 0.421) | 2.1044 | 2.1044 | 5.7416 | 5.7416 |
| (0.024, −0.047, 0.452) | 2.1052 | 2.1052 | 5.7519 | 5.7520 |
| (0.044, 0.038, 0.296) | 2.1112 | 2.1111 | 5.7559 | 5.7559 |
| (−0.009, 0.159, 0.014) | 2.1001 | 2.1001 | 5.7820 | 5.7821 |
| (−0.007, 0.185, −0.079) | 2.0989 | 2.0988 | 5.8024 | 5.8024 |
| (0.024, 0.12, −0.048) | 2.1053 | 2.1053 | 5.7590 | 5.7589 |
| (0.044, 0.205, −0.205) | 2.1083 | 2.1082 | 5.8357 | 5.8355 |
| (−0.009, 0.159, −0.485) | 2.0998 | 2.0999 | 5.8015 | 5.8015 |
| (−0.007, 0.185, 0.421) | 2.0988 | 2.0988 | 5.8202 | 5.8201 |
| (0.024, 0.12, 0.452) | 2.1050 | 2.1049 | 5.7807 | 5.7806 |
| (0.044, 0.205, 0.296) | 2.1084 | 2.1083 | 5.8471 | 5.8472 |
| (0.116, −0.007, 0.014) | 2.1447 | 2.1448 | 5.8396 | 5.8394 |
| (0.119, 0.019, −0.079) | 2.1476 | 2.1475 | 5.8435 | 5.8441 |
| (0.149, −0.047, −0.048) | 2.1651 | 2.1648 | 5.9175 | 5.9182 |
| (0.169, 0.038, −0.205) | 2.1855 | 2.1849 | 5.9637 | 5.9668 |
| (0.366, 0.326, 0.014) | 2.3373 | 2.3371 | 6.4427 | 6.4428 |
| (0.369, 0.352, −0.079) | 2.3382 | 2.3381 | 6.4486 | 6.4477 |
| (0.399, 0.286, −0.048) | 2.3382 | 2.3380 | 6.4663 | 6.4657 |
| (0.419, 0.371, −0.205) | 2.3396 | 2.3394 | 6.4759 | 6.4749 |
| (0.366, 0.326, −0.485) | 2.3372 | 2.3371 | 6.4434 | 6.4434 |
| (0.369, 0.352, 0.421) | 2.3382 | 2.3380 | 6.4475 | 6.4484 |
| (0.399, 0.286, 0.452) | 2.3383 | 2.3381 | 6.4664 | 6.4659 |
| (0.419, 0.371, 0.296) | 2.3398 | 2.3394 | 6.4759 | 6.4752 |
| (0.366, 0.493, 0.014) | 2.3340 | 2.3339 | 6.4743 | 6.4739 |
| (0.369, −0.481, −0.079) | 2.3328 | 2.3327 | 6.4825 | 6.4821 |
| (0.399, 0.453, −0.048) | 2.3401 | 2.3400 | 6.4758 | 6.4763 |
| (0.419, −0.462, −0.205) | 2.3353 | 2.3353 | 6.4933 | 6.4967 |
| (0.366, 0.493, −0.485) | 2.3334 | 2.3332 | 6.4782 | 6.4776 |
| (0.369, −0.481, 0.421) | 2.3321 | 2.3320 | 6.4855 | 6.4853 |
| (0.399, 0.453, 0.452) | 2.3399 | 2.3398 | 6.4793 | 6.4792 |
| (0.419, −0.462, 0.296) | 2.3355 | 2.3352 | 6.4957 | 6.4976 |
| (0.491, 0.493, 0.014) | 2.3308 | 2.3308 | 6.4888 | 6.4888 |
| (0.494, −0.481, −0.079) | 2.3305 | 2.3306 | 6.4892 | 6.4893 |
| (−0.476, 0.453, −0.048) | 2.3305 | 2.3305 | 6.4923 | 6.4930 |
| (−0.456, −0.462, −0.205) | 2.3347 | 2.3345 | 6.4870 | 6.4862 |

Over all the bands, weighted by how near each level is to its edge, the root mean square miss is 0.4 meV. The series overshoots the calculated edges by 2 meV at most.

#### Valleys and band edges

A valley is a minimum of a band's distance from the gap. Minima with a barrier of under 15 meV between them count as one valley, which is placed at a point of symmetry if it holds one, and its depth is that of its lowest point. These lie within 0.3 eV of their edge. Copies are those that symmetry makes, less any that are joined in that way, and more copies or bands hold more carriers at the same energy.

| Carriers | k | Depth (eV) | Copies | Bands |
| --- | --- | --- | --- | --- |
| holes | (0.5, 0.5, 0.5) | 0.000 | 1 | 1 |
| holes | (0.5, 0.5, 0) | 0.020 | 1 | 1 |
| electrons | (0, 0, 0) | 0.000 | 1 | 1 |

The highest valence band is 0.25 eV wide among the calculated points, and the lowest conduction band 0.83 eV.

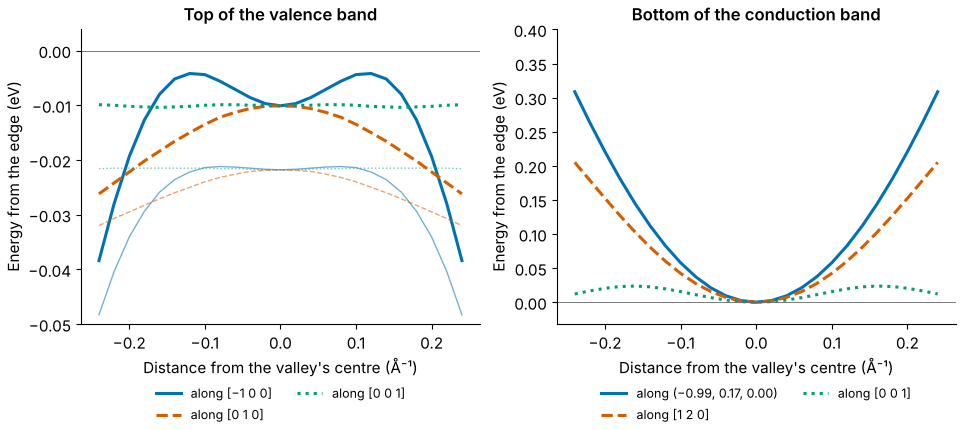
The interpolated bands of ordering F1-28 of Si3SnGeO9 (F1) near each edge, in r²SCAN, along the three principal axes of that side's conductivity. Thick lines are the band at the edge, and thin ones any of the next three that come into view. The two panels have their own scales.

The band at the holes' edge, in eV from that edge, through k = (0.5, 0.5, 0.5):

| Distance (Å⁻¹) | Along [−1 0 0] | Along [0 1 0] | Along [0 0 1] |
| --- | --- | --- | --- |
| −0.24 | −0.0384 | −0.0262 | −0.0099 |
| −0.22 | −0.0280 | −0.0242 | −0.0100 |
| −0.20 | −0.0194 | −0.0222 | −0.0102 |
| −0.18 | −0.0127 | −0.0202 | −0.0103 |
| −0.16 | −0.0080 | −0.0184 | −0.0104 |
| −0.14 | −0.0052 | −0.0166 | −0.0103 |
| −0.12 | −0.0042 | −0.0150 | −0.0102 |
| −0.10 | −0.0044 | −0.0135 | −0.0100 |
| −0.08 | −0.0056 | −0.0122 | −0.0099 |
| −0.06 | −0.0071 | −0.0113 | −0.0099 |
| −0.04 | −0.0086 | −0.0106 | −0.0100 |
| −0.02 | −0.0097 | −0.0102 | −0.0100 |
| 0.00 | −0.0101 | −0.0101 | −0.0101 |
| 0.02 | −0.0097 | −0.0102 | −0.0100 |
| 0.04 | −0.0086 | −0.0106 | −0.0100 |
| 0.06 | −0.0071 | −0.0113 | −0.0099 |
| 0.08 | −0.0056 | −0.0122 | −0.0099 |
| 0.10 | −0.0044 | −0.0135 | −0.0100 |
| 0.12 | −0.0042 | −0.0150 | −0.0102 |
| 0.14 | −0.0052 | −0.0166 | −0.0103 |
| 0.16 | −0.0080 | −0.0184 | −0.0104 |
| 0.18 | −0.0127 | −0.0202 | −0.0103 |
| 0.20 | −0.0194 | −0.0222 | −0.0102 |
| 0.22 | −0.0280 | −0.0242 | −0.0100 |
| 0.24 | −0.0384 | −0.0262 | −0.0099 |

Its rise is its mean move away from the gap at ±0.04 Å⁻¹, and a parabola has m/mₑ = 3.81 eV Å² × k² over that rise. These masses are the fitted series' at this one point, and the next section's average over all the warm carriers.

| Along | Rise (meV) | Mass (mₑ) |
| --- | --- | --- |
| [−1 0 0] | −1.50 | bends towards the gap |
| [0 1 0] | 0.50 | 12 |
| [0 0 1] | −0.10 | flat |

The band at the electrons' edge, in eV from that edge, through k = (0, 0, 0):

| Distance (Å⁻¹) | Along (−0.99, 0.17, 0.00) | Along [1 2 0] | Along [0 0 1] |
| --- | --- | --- | --- |
| −0.24 | 0.3086 | 0.2051 | 0.0121 |
| −0.22 | 0.2634 | 0.1787 | 0.0166 |
| −0.20 | 0.2207 | 0.1524 | 0.0204 |
| −0.18 | 0.1808 | 0.1269 | 0.0230 |
| −0.16 | 0.1444 | 0.1027 | 0.0237 |
| −0.14 | 0.1116 | 0.0803 | 0.0225 |
| −0.12 | 0.0827 | 0.0601 | 0.0196 |
| −0.10 | 0.0579 | 0.0423 | 0.0156 |
| −0.08 | 0.0373 | 0.0274 | 0.0110 |
| −0.06 | 0.0211 | 0.0156 | 0.0067 |
| −0.04 | 0.0094 | 0.0070 | 0.0031 |
| −0.02 | 0.0024 | 0.0017 | 0.0008 |
| 0.00 | 0.0000 | 0.0000 | 0.0000 |
| 0.02 | 0.0024 | 0.0017 | 0.0008 |
| 0.04 | 0.0094 | 0.0070 | 0.0031 |
| 0.06 | 0.0211 | 0.0156 | 0.0067 |
| 0.08 | 0.0373 | 0.0274 | 0.0110 |
| 0.10 | 0.0579 | 0.0423 | 0.0156 |
| 0.12 | 0.0827 | 0.0601 | 0.0196 |
| 0.14 | 0.1116 | 0.0803 | 0.0225 |
| 0.16 | 0.1444 | 0.1027 | 0.0237 |
| 0.18 | 0.1808 | 0.1269 | 0.0230 |
| 0.20 | 0.2207 | 0.1524 | 0.0204 |
| 0.22 | 0.2634 | 0.1787 | 0.0166 |
| 0.24 | 0.3086 | 0.2051 | 0.0121 |

Its rises and masses are found in the same way.

| Along | Rise (meV) | Mass (mₑ) |
| --- | --- | --- |
| (−0.99, 0.17, 0.00) | 9.40 | 0.65 |
| [1 2 0] | 7.00 | 0.87 |
| [0 0 1] | 3.10 | 2.0 |

#### Effective masses

The mass that counts for conduction averages over every valley and band that the carriers occupy. With one time τ between collisions, σ = ne²τ/m, so the calculated σ/τ and n give the tensor 1/m without any knowledge of τ.

For holes at 300 K, BoltzTraP2 returned these densities and conductivities, with σ/τ in 10¹⁶ S/(m s):

| Fermi level into the band (eV) | Holes per cm³ | xx | xy | xz | yy | yz | zz |
| --- | --- | --- | --- | --- | --- | --- | --- |
| −0.290 | 1.09×10¹⁶ | 0.0080 | −0.0005 | 0.0000 | 0.0008 | 0.0000 | 0.0000 |
| −0.270 | 2.37×10¹⁶ | 0.0174 | −0.0010 | −0.0001 | 0.0018 | 0.0000 | 0.0000 |
| −0.250 | 5.14×10¹⁶ | 0.0377 | −0.0021 | −0.0002 | 0.0038 | 0.0000 | 0.0000 |
| −0.230 | 1.11×10¹⁷ | 0.0817 | −0.0046 | −0.0004 | 0.0083 | 0.0000 | 0.0000 |
| −0.210 | 2.41×10¹⁷ | 0.1771 | −0.0099 | −0.0008 | 0.0179 | 0.0000 | 0.0001 |
| −0.190 | 5.23×10¹⁷ | 0.3838 | −0.0215 | −0.0018 | 0.0388 | 0.0000 | 0.0002 |
| −0.170 | 1.13×10¹⁸ | 0.8316 | −0.0467 | −0.0039 | 0.0840 | 0.0000 | 0.0004 |
| −0.150 | 2.46×10¹⁸ | 1.8013 | −0.1010 | −0.0084 | 0.1819 | 0.0001 | 0.0009 |
| −0.130 | 5.32×10¹⁸ | 3.8979 | −0.2183 | −0.0181 | 0.3931 | 0.0002 | 0.0020 |
| −0.110 | 1.15×10¹⁹ | 8.4183 | −0.4700 | −0.0392 | 0.8463 | 0.0005 | 0.0043 |
| −0.090 | 2.47×10¹⁹ | 18.1046 | −1.0041 | −0.0843 | 1.8079 | 0.0010 | 0.0092 |
| −0.070 | 5.27×10¹⁹ | 38.5934 | −2.1102 | −0.1798 | 3.7990 | 0.0021 | 0.0196 |

Between those rows, the 1.0×10¹⁷ holes per cm³ of a net doping of 10¹⁷ have this σ/τ, in the same unit:

```
    0.073344    -0.004118    -0.000341
   -0.004118     0.007416     0.000004
   -0.000341     0.000004     0.000038
```

Dividing by ne²/mₑ = 0.2818, also in that unit, gives 1/m in 1/mₑ:

```
    0.26027    -0.01461    -0.00121
   -0.01461     0.02632     0.00001
   -0.00121     0.00001     0.00013
```

Its principal masses are 3.8 along [1 0 0], over 30 along [0 1 0] and over 30 along [0 0 1]. The conductivity mass of grains side by side is their harmonic mean, 10.5 mₑ. The Fermi level lies 0.233 eV from the edge, inside the gap, where one parabolic band of free electrons would hold 3.08×10¹⁵ per cm³. The density-of-states mass is therefore (1.00×10¹⁷/3.08×10¹⁵)^(2/3) = 10.2 mₑ.

With four different tenths of the k-points left out of the fit, though never the two at the edges, the conductivity mass is 10.47, 10.55, 10.50 and 10.49. Its largest change, 0.084 mₑ, is taken as the error from the sampling.

For electrons at 300 K, BoltzTraP2 returned these densities and conductivities, with σ/τ in 10¹⁶ S/(m s):

| Fermi level into the band (eV) | Electrons per cm³ | xx | xy | xz | yy | yz | zz |
| --- | --- | --- | --- | --- | --- | --- | --- |
| −0.200 | 1.29×10¹⁶ | 0.0528 | −0.0026 | 0.0001 | 0.0382 | −0.0001 | 0.0042 |
| −0.180 | 2.79×10¹⁶ | 0.1145 | −0.0056 | 0.0002 | 0.0829 | −0.0003 | 0.0091 |
| −0.160 | 6.05×10¹⁶ | 0.2480 | −0.0122 | 0.0004 | 0.1795 | −0.0006 | 0.0197 |
| −0.140 | 1.31×10¹⁷ | 0.5371 | −0.0265 | 0.0008 | 0.3888 | −0.0012 | 0.0426 |
| −0.120 | 2.83×10¹⁷ | 1.1620 | −0.0572 | 0.0017 | 0.8411 | −0.0026 | 0.0921 |
| −0.100 | 6.12×10¹⁷ | 2.5084 | −0.1236 | 0.0037 | 1.8155 | −0.0056 | 0.1980 |
| −0.080 | 1.32×10¹⁸ | 5.3894 | −0.2655 | 0.0075 | 3.8997 | −0.0119 | 0.4221 |
| −0.060 | 2.80×10¹⁸ | 11.4655 | −0.5648 | 0.0146 | 8.2925 | −0.0251 | 0.8830 |
| −0.040 | 5.84×10¹⁸ | 23.9143 | −1.1784 | 0.0245 | 17.2796 | −0.0513 | 1.7799 |
| −0.020 | 1.18×10¹⁹ | 48.0751 | −2.3707 | 0.0276 | 34.6718 | −0.0993 | 3.3500 |
| 0.000 | 2.23×10¹⁹ | 90.9600 | −4.4947 | −0.0130 | 65.3736 | −0.1765 | 5.6471 |
| +0.020 | 3.90×10¹⁹ | 158.2510 | −7.8566 | −0.1698 | 113.0800 | −0.2809 | 8.2329 |
| +0.040 | 6.22×10¹⁹ | 250.3140 | −12.5392 | −0.5102 | 177.3090 | −0.3994 | 10.3234 |
| +0.060 | 9.07×10¹⁹ | 361.8500 | −18.3861 | −1.0326 | 253.2460 | −0.5179 | 11.4387 |

Between those rows, the 1.0×10¹⁷ electrons per cm³ of a net doping of 10¹⁷ have this σ/τ, in the same unit:

```
    0.4099    -0.0202     0.0006
   -0.0202     0.2967    -0.0009
    0.0006    -0.0009     0.0325
```

Dividing by ne²/mₑ = 0.2818, also in that unit, gives 1/m in 1/mₑ:

```
    1.455    -0.072     0.002
   -0.072     1.053    -0.003
    0.002    -0.003     0.116
```

Its principal masses are 0.68 along (0.99, −0.17, 0.00), 0.96 along [1 2 0] and 8.7 along [0 0 1]. The conductivity mass of grains side by side is their harmonic mean, 1.14 mₑ. The Fermi level lies 0.147 eV from the edge, inside the gap, where one parabolic band of free electrons would hold 8.50×10¹⁶ per cm³. The density-of-states mass is therefore (1.00×10¹⁷/8.50×10¹⁶)^(2/3) = 1.11 mₑ.

With four different tenths of the k-points left out of the fit, though never the two at the edges, the conductivity mass is 1.144, 1.144, 1.144 and 1.144. Its largest change, 8.8×10⁻⁴ mₑ, is taken as the error from the sampling. BoltzTraP2's four fits and sums, for both carriers, took 7 s on 4 CPUs (Intel Xeon @ 2.80GHz).

Hotter carriers reach further from the edge, where a band is no longer a parabola and other valleys begin:

| Carriers | T (K) | Lightest | Middle | Heaviest | Conductivity mass | Density-of-states mass |
| --- | --- | --- | --- | --- | --- | --- |
| holes | 300 | 3.83 | over 30 | over 30 | 10.5 | 10.2 |
| holes | 600 | 3.97 | over 30 | over 30 | 11.3 | 7.43 |
| holes | 900 | 4.35 | over 30 | over 30 | 12.6 | 5.93 |
| electrons | 300 | 0.682 | 0.961 | 8.66 | 1.14 | 1.11 |
| electrons | 600 | 0.713 | 1.08 | 19.1 | 1.26 | 1.03 |
| electrons | 900 | 0.751 | 1.26 | over 30 | 1.39 | 0.969 |

#### Polarons

A carrier in a polar crystal polarises the ions round it, and drags that cloud along. The coupling comes from the gap between the electronic permittivity ε∞ and the static one ε₀, which were calculated with the infrared response:

```
    2.813     0.038    -0.017
    0.038     2.846    -0.014
   -0.017    -0.014     2.772
```

```
    5.380    -0.228    -0.053
   -0.228     6.328     0.023
   -0.053     0.023     5.494
```

For long waves along x, y and z the longitudinal modes are the zeros of ε(ω), and each contributes a part of 1/ε∞ − 1/ε₀, here divided by three for the mean over the directions. The strongest are:

| Wave along | Energy (meV) | Frequency (THz) | Part of 1/ε∞ − 1/ε₀ |
| --- | --- | --- | --- |
| x | 141.3 | 34.16 | 0.0136 |
| z | 151.6 | 36.66 | 0.0087 |
| y | 146.1 | 35.32 | 0.0084 |
| z | 138.4 | 33.46 | 0.0053 |
| y | 9.5 | 2.31 | 0.0051 |
| y | 63.2 | 15.29 | 0.0049 |
| x | 61.7 | 14.92 | 0.0041 |
| x | 62.7 | 15.17 | 0.0040 |
| y | 144.6 | 34.97 | 0.0037 |
| y | 138.4 | 33.47 | 0.0033 |
| x | 138.0 | 33.38 | 0.0031 |
| x | 69.4 | 16.77 | 0.0029 |
| y | 61.5 | 14.88 | 0.0029 |
| y | 65.4 | 15.81 | 0.0026 |
| z | 69.7 | 16.86 | 0.0025 |
| z | 17.8 | 4.31 | 0.0022 |
| z | 139.5 | 33.73 | 0.0017 |
| z | 131.9 | 31.89 | 0.0017 |
| x | 68.8 | 16.63 | 0.0017 |
| z | 33.9 | 8.19 | 0.0016 |
| z | 116.0 | 28.05 | 0.0015 |
| z | 140.3 | 33.93 | 0.0015 |
| y | 140.9 | 34.06 | 0.0014 |
| x | 61.2 | 14.80 | 0.0014 |
| z | 15.4 | 3.71 | 0.0014 |
| x | 137.3 | 33.20 | 0.0013 |
| x | 13.0 | 3.13 | 0.0013 |
| z | 100.1 | 24.22 | 0.0013 |
| y | 67.9 | 16.41 | 0.0013 |
| z | 132.9 | 32.15 | 0.0013 |

All of them add up to 0.1805. They are replaced by the one phonon that a slow carrier would absorb as often, which is 48.8 meV at 300 K.

For holes, with their conductivity mass at 300 K, Fröhlich's coupling is α = (1/ε∞ − 1/ε₀) √(m Ry/ħω) = 0.1805 × √(10.5 × 13.606/0.0488) = 9.75. Feynman's model ties the carrier by a spring to a second particle that stands for the cloud, and chooses its two frequencies v and w, in units of ω, to make the energy least. At 0 K they are 11.78 and 1.22, which binds the polaron by 633 meV. At 300 K the free energy is least for 14.95 and 1.65. The length √(ħ/mω) is 3.9 Å, so the radius is 3.9 × √(3v/(2(v² − w²))) = 1.2 Å. That is under 5 Å, no more than a few bonds, so the continuum fails: its binding isn't to be believed, and its mass and mobility aren't given. Such a carrier is likely to trap itself on one site and move by hopping.

For electrons, with their conductivity mass at 300 K, Fröhlich's coupling is α = (1/ε∞ − 1/ε₀) √(m Ry/ħω) = 0.1805 × √(1.14 × 13.606/0.0488) = 3.22. Feynman's model ties the carrier by a spring to a second particle that stands for the cloud, and chooses its two frequencies v and w, in units of ω, to make the energy least. At 0 K they are 3.47 and 2.52, which binds the polaron by 165 meV. At 300 K the free energy is least for 5.25 and 3.24. The length √(ħ/mω) is 11.7 Å, so the radius is 11.7 × √(3v/(2(v² − w²))) = 7.9 Å. That is only a few atoms, so the continuum is marginal. The mass rises by a factor of about (v/w)² = 2.62, and Hellwarth and Biaggio's formula gives a mobility of 5.1 cm²/(V s).

| Carriers | T (K) | Phonon (meV) | α | v | w | Radius (Å) | Mobility (cm²/(V s)) |
| --- | --- | --- | --- | --- | --- | --- | --- |
| holes | 300 | 48.8 | 9.75 | 14.95 | 1.65 | 1.2 | none |
| holes | 600 | 56.1 | 9.10 | 15.44 | 3.13 | 1.1 | none |
| holes | 900 | 57.7 | 8.96 | 17.74 | 5.17 | 1.1 | none |
| electrons | 300 | 48.8 | 3.22 | 5.25 | 3.24 | 7.9 | 5.1 |
| electrons | 600 | 56.1 | 3.01 | 7.74 | 5.42 | 6.7 | 3.0 |
| electrons | 900 | 57.7 | 2.96 | 10.57 | 7.90 | 6.1 | 2.4 |

The model takes one round, parabolic band, with its mass at 300 K in every row, and one phonon, and leaves out the short-range pull of the lattice, which can trap a carrier even where the radius is large. Unlike the Boltzmann solver below, it allows for a collision that only deflects a carrier slightly, and doesn't follow hot carriers into other parts of the bands.

#### Deformation potentials

A sound wave scatters a carrier by moving its level. So the cell was stretched and sheared by 1% in each of the six ways, which takes 6 distinct runs, and every level was followed on a 5×3×3 mesh, without spin–orbit coupling. The atoms shift with each strain, as they would in a sound wave, by the linear response of the potential PET-MAD, at most 0.072 Å here. Without rVV10 the cell isn't quite at rest, so a strain can lower the energy. A periodic cell has no vacuum to measure from, so levels are measured from the mean electrostatic potential at the atoms' cores. The table has the highest valence and lowest conduction levels on that mesh. The first strained cell took 1278 s on 16 CPUs (AMD EPYC).

For the unstrained cell VASP printed:

```
       N       E                     dE             d eps       ncg     rms          rms(c)
DAV:   1    -0.615598627203E+03   -0.61560E+03   -0.10323E+01 19096   0.269E+01    0.569E+00
DAV:   2    -0.615728131070E+03   -0.12950E+00   -0.18805E+00 22024   0.930E+00    0.671E+00
DAV:   3    -0.615802205387E+03   -0.74074E-01   -0.21129E-01 21712   0.312E+00    0.946E+00
DAV:   4    -0.615705803336E+03    0.96402E-01   -0.50011E-01 21008   0.676E+00    0.118E+00
DAV:   5    -0.615713235606E+03   -0.74323E-02   -0.58504E-02 21400   0.108E+00    0.717E-01
DAV:   6    -0.615713689417E+03   -0.45381E-03   -0.46942E-03 22040   0.373E-01    0.568E-01
DAV:   7    -0.615713852167E+03   -0.16275E-03   -0.45457E-04 10072   0.282E-01    0.427E-01
DAV:   8    -0.615713813702E+03    0.38465E-04   -0.26642E-03 17200   0.493E-01    0.211E-01
DAV:   9    -0.615713731156E+03    0.82546E-04   -0.39048E-04 11200   0.133E-01    0.191E-01
DAV:  10    -0.615713732184E+03   -0.10276E-05   -0.58942E-05  8880   0.127E-01
   1 F= -.61571373E+03 E0= -.61571373E+03  d E =-.108823E-28
```

Its potentials at the cores, in eV, are O −121.5694, O −121.3734, O −121.2160, O −121.4409, O −121.4033, O −121.3839, O −121.5413, O −121.3849, O −121.2169, O −121.3878, O −121.3380, O −121.3925, O −121.4875, O −121.4856, O −121.0011, O −121.0463, O −120.4399, O −120.2312, Si −89.0587, Ge −36.8718, Si −89.4451, Si −89.4131, Si −89.4183, Si −89.4419, Si −89.4940, Si −89.4557, Sn −82.2773, Sn −82.2780, O −121.6606, O −121.4791, O −121.3574, O −121.4998, O −121.5033, O −121.5318, O −121.6148, O −121.5842, O −121.3988, O −121.4591, O −121.3786, O −121.3730, O −121.6072, O −121.5800, O −121.0753, O −121.2528, O −120.2976, O −120.2772, Si −89.0843, Si −89.1188, Ge −37.2122, Si −89.4508, Si −89.4665, Si −89.5129, Ge −37.3232, Ge −37.2761, Sn −82.2463 and Sn −82.2691. A shift in the table is the change in a level less the change in their mean.

| Strain | Energy change (meV) | Core potential (eV) | Valence top (eV) | Conduction bottom (eV) | Top's shift (meV) | Bottom's shift (meV) |
| --- | --- | --- | --- | --- | --- | --- |
| none | 0.0 | −105.6497 | 2.3401 | 5.7184 | 0.0 | 0.0 |
| +xx | −32.7 | −105.7346 | 2.2557 | 5.6126 | +0.4 | −21.0 |
| +yy | −41.4 | −105.7347 | 2.2539 | 5.6127 | −1.2 | −20.7 |
| +zz | −46.1 | −105.7365 | 2.2449 | 5.6200 | −8.4 | −11.6 |
| +yz | 9.3 | −105.6497 | 2.3360 | 5.7215 | −4.1 | +3.1 |
| +xz | 5.4 | −105.6493 | 2.3267 | 5.7168 | −13.8 | −2.0 |
| +xy | 7.4 | −105.6495 | 2.3693 | 5.7257 | +28.9 | +7.0 |

A deformation potential is the size of a level's shift over the strain. AMSET takes each level's own. To sum them up, each level counts by exp(−ΔE/30 meV), where ΔE is its distance from the edge. These levels have 59% of the weight at the holes' edge, with their potentials in eV:

| Level | k | ΔE (meV) | Weight | xx | yy | zz | yz | xz | xy |
| --- | --- | --- | --- | --- | --- | --- | --- | --- | --- |
| V1 | (0.4, 0.333, 0.333) | 0 | 0.050 | 0.04 | 0.12 | 0.84 | 0.41 | 1.38 | 2.89 |
| V1 | (−0.4, −0.333, −0.333) | 0 | 0.050 | 0.04 | 0.12 | 0.84 | 0.41 | 1.38 | 2.89 |
| V1 | (0.4, 0.333, 0) | 0 | 0.050 | 0.03 | 0.12 | 0.84 | 0.41 | 1.38 | 2.90 |
| V1 | (0.4, 0.333, −0.333) | 0 | 0.050 | 0.03 | 0.12 | 0.83 | 0.41 | 1.38 | 2.90 |
| V1 | (−0.4, −0.333, 0) | 0 | 0.050 | 0.03 | 0.12 | 0.84 | 0.41 | 1.38 | 2.90 |
| V1 | (−0.4, −0.333, 0.333) | 0 | 0.050 | 0.03 | 0.12 | 0.83 | 0.41 | 1.38 | 2.90 |
| V1 | (0.4, −0.333, 0) | 15 | 0.030 | 0.06 | 0.03 | 0.63 | 0.40 | 1.30 | 2.97 |
| V1 | (−0.4, 0.333, 0) | 15 | 0.030 | 0.06 | 0.03 | 0.63 | 0.40 | 1.30 | 2.97 |
| V1 | (0.4, −0.333, −0.333) | 16 | 0.030 | 0.07 | 0.01 | 0.62 | 0.40 | 1.30 | 2.98 |
| V1 | (−0.4, 0.333, 0.333) | 16 | 0.030 | 0.07 | 0.01 | 0.62 | 0.40 | 1.30 | 2.98 |
| V1 | (0.4, −0.333, 0.333) | 16 | 0.030 | 0.07 | 0.01 | 0.60 | 0.39 | 1.29 | 2.99 |
| V1 | (−0.4, 0.333, −0.333) | 16 | 0.030 | 0.07 | 0.01 | 0.60 | 0.39 | 1.29 | 2.99 |
| V2 | (0.4, 0.333, 0) | 19 | 0.027 | 0.08 | 0.60 | 1.53 | 0.53 | 1.77 | 2.30 |
| V2 | (0.4, 0.333, −0.333) | 19 | 0.027 | 0.08 | 0.60 | 1.52 | 0.53 | 1.77 | 2.30 |
| V2 | (−0.4, −0.333, 0) | 19 | 0.027 | 0.08 | 0.60 | 1.53 | 0.53 | 1.77 | 2.30 |
| V2 | (−0.4, −0.333, 0.333) | 19 | 0.027 | 0.08 | 0.60 | 1.52 | 0.53 | 1.77 | 2.30 |

The mean over all the levels is:

```
    0.12     2.64     1.46
    2.64     0.29     0.45
    1.46     0.45     1.01
```

These levels have 100% of the weight at the electrons' edge, with their potentials in eV:

| Level | k | ΔE (meV) | Weight | xx | yy | zz | yz | xz | xy |
| --- | --- | --- | --- | --- | --- | --- | --- | --- | --- |
| C1 | (0, 0, 0) | 0 | 0.470 | 2.10 | 2.07 | 1.16 | 0.31 | 0.20 | 0.70 |
| C1 | (0, 0, 0.333) | 17 | 0.264 | 2.12 | 2.10 | 1.22 | 0.33 | 0.21 | 0.72 |
| C1 | (0, 0, −0.333) | 17 | 0.264 | 2.12 | 2.10 | 1.22 | 0.33 | 0.21 | 0.72 |

The mean over all the levels is:

```
    2.11     0.72     0.20
    0.72     2.09     0.32
    0.20     0.32     1.19
```

#### Mobility from the Boltzmann equation

AMSET 0.6.0 sums each state's rate of scattering into all the others, weighted by the overlaps of their orbitals (from the strained runs' mesh, without spin–orbit coupling), and then solves the Boltzmann equation with each state's own time. It counts polar optical phonons, from the permittivities and the one effective phonon above; sound waves, from the deformation potentials and the elastic constants; their piezoelectric fields; and ionised dopants, screened by the carriers. The carriers aren't allowed to screen the phonons' fields. To shorten its table of energies, AMSET is given a gap of 25 kT at most, which shows in the Fermi levels that it prints and lets heat excite too many carriers. That can spoil the conductivity and the Seebeck coefficient of the lightest doping, of which only the mobility is used. The elastic constants from the calculation of the elasticity, in GPa, were:

```
   84.4    19.0    12.6   -10.9    -2.2    -2.8
   19.0    61.1     8.8    -3.2    -5.7    -0.1
   12.6     8.8    43.6     0.6    -3.6    -8.5
  -10.9    -3.2     0.6    28.9     3.8    -4.1
   -2.2    -5.7    -3.6     3.8    24.2    -7.9
   -2.8    -0.1    -8.5    -4.1    -7.9    31.8
```

The piezoelectric constants from the calculation of the infrared response, in C/m², with rows for x, y and z and columns for the strains xx, yy, zz, yz, xz and xy, were:

```
    0.007    -0.009     0.007     0.000    -0.003     0.008
   -0.006    -0.005     0.015     0.006     0.014    -0.017
   -0.014    -0.005     0.019     0.004     0.006     0.004
```

For electrons at 300 K the rates were summed on a 41×25×11 mesh. Its first doping is so light that it stands for the pure crystal, and a negative one means electrons. AMSET printed:

```
DOS parameters:
  ├── emin: -0.25 eV
  ├── emax: 1.33 eV
  ├── dos weight: 2
  └── n points: 366
Generating tetrahedral DOS:
  └── time: 0.7242 s
Intrinsic DOS Fermi level: 0.3231 eV
Calculated Fermi levels:
  conc [cm⁻³]    temp [K]    E_fermi [eV]
-------------  ----------  --------------
    -1.00e+15         300          0.3858
    -3.00e+17         300          0.5293
    -1.00e+18         300          0.5607
    -3.00e+18         300          0.5897
    -1.00e+19         300          0.6230
    -3.00e+19         300          0.6579
    -1.00e+20         300          0.7136
    -3.00e+20         300          0.8206
Calculated Fermi–Dirac cut-offs:
  ├── min: -0.103 eV
  └── max: 1.092 eV
Scattering mechanisms to be calculated: ADP, IMP, PIE, POP
Initializing deformation potential interpolator
Inverse screening length (β) and impurity concentration (Nᵢᵢ):
  conc [cm⁻³]    temp [K]    β² [a₀⁻²]    Nᵢᵢ [cm⁻³]
-------------  ----------  -----------  ------------
    -1.00e+15         300     4.57e-07      1.00e+15
    -3.00e+17         300     1.02e-04      3.00e+17
    -1.00e+18         300     3.38e-04      1.00e+18
    -3.00e+18         300     9.89e-04      3.00e+18
    -1.00e+19         300     3.04e-03      1.00e+19
    -3.00e+19         300     7.41e-03      3.00e+19
    -1.00e+20         300     1.41e-02      1.00e+20
    -3.00e+20         300     1.84e-02      3.00e+20
Initializing POP scattering
  ├── average N_po: 0.1784
  ├── ω_po: 74.14 2π THz
  └── ħω: 0.0488 eV
Forking 16 processes to calculate scattering
  └── time: 0.9961 s
Scattering information:
  └── # ir k-points: 5638
Calculating rates for spin-up band 1
  ├── # k-points within Fermi–Dirac cut-offs: 0
  └── time: 0.0083 s
Calculating rates for spin-up band 2
  ├── # k-points within Fermi–Dirac cut-offs: 4995
  └── time: 938.9738 s
Calculating rates for spin-up band 3
  ├── # k-points within Fermi–Dirac cut-offs: 274
  └── time: 69.8306 s
Interpolating missing scattering rates
  └── time: 0.0640 s
Filling scattering rates [s⁻¹] outside FD cutoffs with:
  conc [cm⁻³]    temp [K]       ADP       IMP       PIE       POP
-------------  ----------  --------  --------  --------  --------
    -1.00e+15         300  1.50e+13  6.37e+10  2.46e+10  4.14e+14
    -3.00e+17         300  1.50e+13  1.88e+12  2.46e+10  4.14e+14
    -1.00e+18         300  1.50e+13  4.19e+12  2.46e+10  4.14e+14
    -3.00e+18         300  1.50e+13  8.61e+12  2.46e+10  4.14e+14
    -1.00e+19         300  1.50e+13  1.78e+13  2.46e+10  4.13e+14
    -3.00e+19         300  1.50e+13  3.25e+13  2.46e+10  4.11e+14
    -1.00e+20         300  1.50e+13  6.88e+13  2.46e+10  4.06e+14
    -3.00e+20         300  1.50e+13  1.65e+14  2.46e+10  3.96e+14
Calculating conductivity, Seebeck, and electronic thermal conductivity
  └── time: 0.4778 s
Calculating overall mobility
  └── time: 0.4958 s
Average conductivity (σ), Seebeck (S) and mobility (μ) results:
  conc [cm⁻³]    temp [K]    σ [S/m]    S [µV/K]    μ [cm²/Vs]
-------------  ----------  ---------  ----------  ------------
    -1.00e+15         300   2.08e-01   -9.85e+02          11.0
    -3.00e+17         300   4.37e+01   -5.24e+02           9.1
    -1.00e+18         300   1.27e+02   -4.24e+02           7.9
    -3.00e+18         300   3.27e+02   -3.33e+02           6.8
    -1.00e+19         300   9.22e+02   -2.33e+02           5.8
    -3.00e+19         300   2.33e+03   -1.43e+02           4.8
    -1.00e+20         300   5.87e+03   -6.58e+01           3.7
    -3.00e+20         300   1.40e+04   -1.58e+01           2.9
```

Without the dopants' scattering, the mobility that it returned for the pure crystal is, in cm²/(V s):

```
   18.05    -1.25     0.03
   -1.25    13.43     0.00
    0.03     0.00     2.02
```

Its mean is 11.2, and a coarser mesh of 33×21×9 gives 11.4. Single entries are less sure, and any that symmetry forbids come from the mesh. By how much the mobility falls as each cause's rates rise, the scattering is 94% by polar optical phonons, 5% by sound waves' deformation of the bands and under 1% by sound waves' piezoelectric fields. With a mass of 1.14 mₑ the time between collisions is τ = μm/e = 7.3 fs. The thermal speed √(3kT/m) is 1.1 Å/fs, so the free path is 7.9 Å. That is only a few atomic spacings, so band transport is doubtful here. AMSET's two meshes together took 1463 s on 16 CPUs (AMD EPYC).

| Electrons per cm³ | Fermi level into the band (eV) | μ xx | μ yy | μ zz | Mean μ | Mean without the dopants' scattering |
| --- | --- | --- | --- | --- | --- | --- |
| 3×10¹⁷ | −0.117 | 14.8 | 11.0 | 1.44 | 9.10 | 11.1 |
| 10¹⁸ | −0.086 | 12.9 | 9.71 | 1.20 | 7.94 | 11.0 |
| 3×10¹⁸ | −0.057 | 11.0 | 8.37 | 0.999 | 6.80 | 10.7 |
| 10¹⁹ | −0.023 | 9.36 | 7.12 | 0.797 | 5.76 | 9.80 |
| 3×10¹⁹ | +0.012 | 8.01 | 5.98 | 0.538 | 4.84 | 7.85 |
| 10²⁰ | +0.067 | 6.31 | 4.49 | 0.185 | 3.66 | 5.21 |
| 3×10²⁰ | +0.174 | 5.42 | 3.25 | 0.0373 | 2.90 | 4.50 |

For electrons at 600 K the rates were summed on a 29×19×9 mesh. Its first doping is so light that it stands for the pure crystal, and a negative one means electrons. AMSET printed:

```
Average conductivity (σ), Seebeck (S) and mobility (μ) results:
  conc [cm⁻³]    temp [K]    σ [S/m]    S [µV/K]    μ [cm²/Vs]
-------------  ----------  ---------  ----------  ------------
    -1.00e+15         600   7.44e-02   -9.95e+02           3.0
    -3.00e+17         600   1.36e+01   -5.94e+02           2.8
    -1.00e+18         600   4.34e+01   -4.93e+02           2.7
    -3.00e+18         600   1.23e+02   -4.02e+02           2.5
    -1.00e+19         600   3.73e+02   -3.02e+02           2.3
    -3.00e+19         600   1.01e+03   -2.11e+02           2.1
    -1.00e+20         600   2.90e+03   -1.16e+02           1.8
    -3.00e+20         600   6.93e+03   -4.71e+01           1.4
```

Without the dopants' scattering, the mobility that it returned for the pure crystal is, in cm²/(V s):

```
    5.30    -0.33    -0.01
   -0.33     3.42     0.00
   -0.01     0.00     0.29
```

Its mean is 3.00, and a coarser mesh of 23×15×7 gives 2.93. By how much the mobility falls as each cause's rates rise, the scattering is 96% by polar optical phonons, 4% by sound waves' deformation of the bands and under 1% by sound waves' piezoelectric fields. With a mass of 1.26 mₑ the time between collisions is τ = μm/e = 2.2 fs. The thermal speed √(3kT/m) is 1.5 Å/fs, so the free path is 3.2 Å. That is only a few atomic spacings, so band transport is doubtful here. AMSET's two meshes together took 1144 s on 16 CPUs (AMD EPYC).

| Electrons per cm³ | Fermi level into the band (eV) | μ xx | μ yy | μ zz | Mean μ | Mean without the dopants' scattering |
| --- | --- | --- | --- | --- | --- | --- |
| 3×10¹⁷ | −0.282 | 5.02 | 3.23 | 0.249 | 2.83 | 3.00 |
| 10¹⁸ | −0.220 | 4.81 | 3.09 | 0.227 | 2.71 | 2.99 |
| 3×10¹⁸ | −0.162 | 4.53 | 2.92 | 0.201 | 2.55 | 2.96 |
| 10¹⁹ | −0.098 | 4.14 | 2.67 | 0.169 | 2.33 | 2.87 |
| 3×10¹⁹ | −0.035 | 3.76 | 2.42 | 0.133 | 2.11 | 2.65 |
| 10²⁰ | +0.047 | 3.29 | 2.06 | 0.0713 | 1.81 | 2.21 |
| 3×10²⁰ | +0.167 | 2.84 | 1.46 | 0.0208 | 1.44 | 1.79 |

For electrons at 900 K the rates were summed on a 23×15×7 mesh. Its first doping is so light that it stands for the pure crystal, and a negative one means electrons. AMSET printed:

```
Average conductivity (σ), Seebeck (S) and mobility (μ) results:
  conc [cm⁻³]    temp [K]    σ [S/m]    S [µV/K]    μ [cm²/Vs]
-------------  ----------  ---------  ----------  ------------
    -1.00e+15         900   4.74e-02   -1.01e+03           1.5
    -3.00e+17         900   6.89e+00   -6.43e+02           1.4
    -1.00e+18         900   2.25e+01   -5.41e+02           1.4
    -3.00e+18         900   6.55e+01   -4.48e+02           1.4
    -1.00e+19         900   2.08e+02   -3.48e+02           1.3
    -3.00e+19         900   5.88e+02   -2.56e+02           1.2
    -1.00e+20         900   1.77e+03   -1.60e+02           1.1
    -3.00e+20         900   4.39e+03   -9.61e+01           0.9
    -1.00e+21         900   9.00e+03   -4.73e+01           0.6
```

Without the dopants' scattering, the mobility that it returned for the pure crystal is, in cm²/(V s):

```
    2.64    -0.18    -0.01
   -0.18     1.69     0.00
   -0.01     0.00     0.09
```

Its mean is 1.47, and a coarser mesh of 19×11×5 gives 1.56. By how much the mobility falls as each cause's rates rise, the scattering is 96% by polar optical phonons, 4% by sound waves' deformation of the bands and under 1% by sound waves' piezoelectric fields. With a mass of 1.39 mₑ the time between collisions is τ = μm/e = 1.2 fs. The thermal speed √(3kT/m) is 1.7 Å/fs, so the free path is 2.0 Å. That is no more than an atomic spacing, so the Boltzmann equation has failed here, and the value shows only that the mobility is low. AMSET's two meshes together took 769 s on 16 CPUs (AMD EPYC).

| Electrons per cm³ | Fermi level into the band (eV) | μ xx | μ yy | μ zz | Mean μ | Mean without the dopants' scattering |
| --- | --- | --- | --- | --- | --- | --- |
| 3×10¹⁷ | −0.464 | 2.58 | 1.64 | 0.0820 | 1.43 | 1.47 |
| 10¹⁸ | −0.370 | 2.53 | 1.60 | 0.0775 | 1.40 | 1.47 |
| 3×10¹⁸ | −0.284 | 2.47 | 1.55 | 0.0714 | 1.36 | 1.46 |
| 10¹⁹ | −0.189 | 2.37 | 1.47 | 0.0628 | 1.30 | 1.44 |
| 3×10¹⁹ | −0.099 | 2.26 | 1.36 | 0.0527 | 1.22 | 1.40 |
| 10²⁰ | +0.013 | 2.11 | 1.18 | 0.0354 | 1.11 | 1.27 |
| 3×10²⁰ | +0.151 | 1.88 | 0.839 | 0.0169 | 0.913 | 1.06 |
| 10²¹ | +0.413 | 1.42 | 0.245 | 0.0233 | 0.562 | 0.681 |

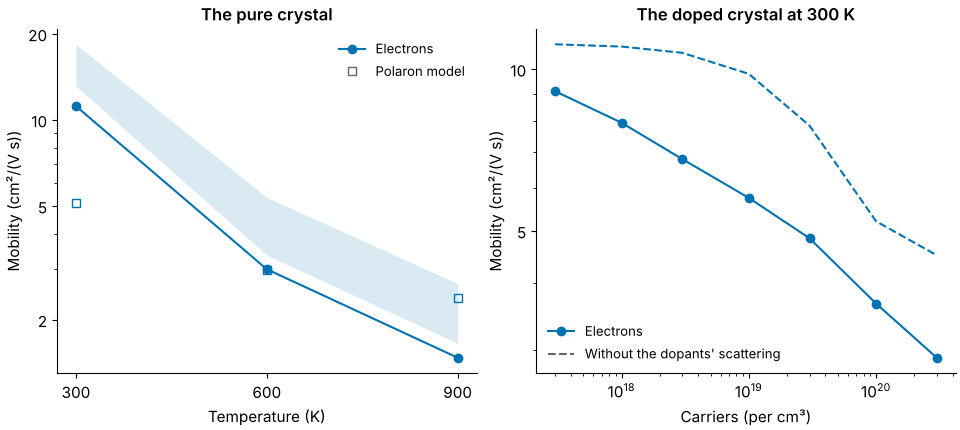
The mobility of electrons in ordering F1-28 of Si3SnGeO9 (F1), from the Boltzmann equation with calculated scattering rates. Lines are means over the three directions, and the shading on the left runs from the worst direction to the best, leaving out any along which the mass is over 3 at 300 K. Open squares are the polaron model's values, which count polar phonons alone and keep the mass at 300 K. On the right each carrier comes from one singly charged dopant. The free path is too short for the Boltzmann equation for electrons at 900 K.

#### Rates of scattering

A carrier can emit a polar phonon only once it has that much energy, so that rate steps up there. Dopants scatter slow carriers most.

At 300 K AMSET returned these rates for electrons, per ps, averaged over the states in each range of energy. The dopants' are for 10¹⁹ per cm³.

| Energy from the edge (eV) | States | Deformation | Dopants | Piezoelectric | Polar phonons |
| --- | --- | --- | --- | --- | --- |
| 0.006 | 19 | 1.24 | 108 | 0.148 | 88.3 |
| 0.014 | 42 | 2.41 | 112 | 0.0994 | 84.4 |
| 0.025 | 78 | 4.62 | 135 | 0.123 | 79.3 |
| 0.034 | 60 | 6.00 | 107 | 0.0905 | 77.0 |
| 0.043 | 80 | 6.55 | 80.4 | 0.0688 | 75.1 |
| 0.054 | 72 | 7.15 | 60.5 | 0.0542 | 195 |
| 0.063 | 80 | 7.63 | 49.5 | 0.0467 | 346 |
| 0.072 | 74 | 8.29 | 41.5 | 0.0410 | 490 |
| 0.083 | 82 | 9.10 | 34.5 | 0.0362 | 534 |
| 0.092 | 62 | 8.83 | 31.0 | 0.0335 | 520 |
| 0.102 | 98 | 9.63 | 27.0 | 0.0305 | 511 |
| 0.111 | 78 | 10.7 | 23.7 | 0.0284 | 495 |
| 0.120 | 80 | 10.9 | 22.1 | 0.0266 | 490 |
| 0.132 | 64 | 11.2 | 19.6 | 0.0249 | 482 |
| 0.141 | 90 | 11.8 | 18.1 | 0.0241 | 469 |
| 0.150 | 126 | 12.2 | 16.4 | 0.0224 | 469 |
| 0.160 | 74 | 12.2 | 15.7 | 0.0213 | 465 |
| 0.170 | 52 | 13.2 | 14.7 | 0.0209 | 451 |
| 0.180 | 98 | 14.2 | 13.7 | 0.0208 | 452 |
| 0.189 | 110 | 14.1 | 13.0 | 0.0197 | 449 |
| 0.199 | 88 | 13.4 | 12.0 | 0.0185 | 442 |
| 0.208 | 78 | 14.6 | 12.0 | 0.0187 | 440 |
| 0.218 | 128 | 16.6 | 11.8 | 0.0196 | 445 |
| 0.226 | 90 | 16.4 | 11.7 | 0.0195 | 448 |

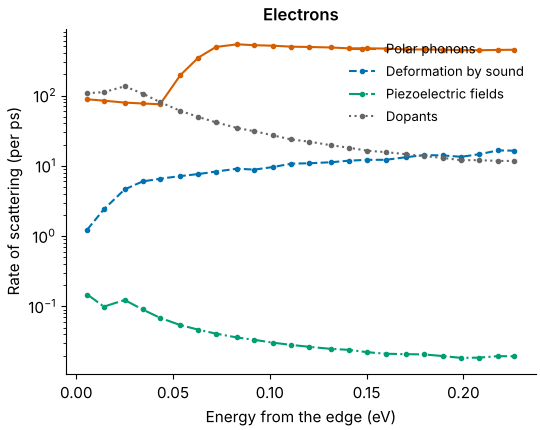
The rates at which electrons in ordering F1-28 of Si3SnGeO9 (F1) are scattered at 300 K, by cause, averaged over the states at each energy. The dopants' rate is for the doping that the table gives.

#### The undoped crystal, and its dopants

A band holds carriers as N = 2(m kT/2πħ²)^(3/2) levels at its edge would, with m the density-of-states mass above. Heat then excites nᵢ = √(N_c N_v) exp(−E_g/2kT) of each kind. The gap is 3.377 + 2.475 = 5.852 eV, with the correction from the dielectric-dependent hybrid of r²SCAN, and is kept at its value for atoms at rest. Hybrids differ in how much exact exchange they mix in, and so in the gap. In the calculation of this polymorph's optics, HSE06 widens it by 4.140 − 3.323 = 0.817 eV. That would multiply nᵢ at 300 K by exp((2.475 − 0.817) eV/2kT), which is about 8.4×10¹³, and shows how uncertain nᵢ is.

| T (K) | N_c (per cm³) | N_v (per cm³) | E_g/2kT | nᵢ (per cm³) | Fermi level above the valence top (eV) |
| --- | --- | --- | --- | --- | --- |
| 300 | 2.95×10¹⁹ | 8.14×10²⁰ | 113.19 | 1.08×10⁻²⁹ | 2.969 |
| 600 | 7.39×10¹⁹ | 1.44×10²¹ | 56.59 | 8.60×10⁻⁵ | 3.003 |
| 900 | 1.24×10²⁰ | 1.88×10²¹ | 37.73 | 19900 | 3.031 |

A singly charged acceptor that kept the band's shape would hold one of its holes as a hydrogen atom does. With the mean static permittivity of 5.734, it is bound by 13.606 eV × 10.5/5.734² = 4330 meV, at a radius of 0.529 Å × 5.734/10.5 = 0.29 Å. That is under 5 Å, too small for this picture, so the real level depends on the dopant and is likely to be deep.

A singly charged donor that kept the band's shape would hold one of its electrons as a hydrogen atom does. With the mean static permittivity of 5.734, it is bound by 13.606 eV × 1.14/5.734² = 473 meV, at a radius of 0.529 Å × 5.734/1.14 = 2.7 Å. That is under 5 Å, too small for this picture, so the real level depends on the dopant and is likely to be deep.

Doping fills the band, which moves the absorption edge up once the Fermi level is inside it, and the free carriers reflect light below their plasma energy ħ√((σ/τ)/(ε_vac ε∞)), where ε_vac is the vacuum's permittivity. Carriers with a mass over 3 are left out. With a mean ε∞ of 2.81, at 300 K:

| Carriers | Per cm³ | Fermi level into the band (eV) | Mean σ/τ (10¹⁶ S/(m s)) | Plasma energy (eV) |
| --- | --- | --- | --- | --- |
| electrons | 10¹⁸ | −0.087 | 2.46 | 0.0207 |
| electrons | 10¹⁹ | −0.025 | 24.4 | 0.0652 |
| electrons | 10²⁰ | +0.066 | 229 | 0.200 |
| electrons | 10²¹ | +0.437 | 1080 | 0.435 |

#### The Hall effect

With one kind of carrier alone, a Hall measurement gives n/r in place of the carriers' density n. With one time between collisions, the factor r is 1 for a single parabolic band, and departs from it where bands are warped or where light and heavy carriers conduct together. The sums were taken on a mesh of 99×63×25. For each carrier, S is the sum of v²(−∂f/∂E) along an axis, in 1/mₑ, and A is that of the slopes times the band's curvature in the plane of two axes, in 1/mₑ². For a field along axis 3, r₃ = A₁₂/(S₁S₂), and likewise for the others. None is given where the carriers would have to move along an axis with a mass over 3, since they would hop. A time that changes with energy would raise r. The fit and these sums took 3 s on 16 CPUs (AMD EPYC).

For electrons, axes 1, 2 and 3 lie along (−0.99, 0.17, 0.00), [1 2 0] and [0 0 1].

| T (K) | Per cm³ | S₁ | S₂ | S₃ | A₂₃ | A₁₃ | A₁₂ | r₃ |
| --- | --- | --- | --- | --- | --- | --- | --- | --- |
| 300 | 10¹⁷ | 1.467 | 1.040 | 0.1155 | 0.1282 | 0.1777 | 1.530 | 1.00 |
| 300 | 10¹⁹ | 1.462 | 1.034 | 0.1031 | 0.1142 | 0.1588 | 1.516 | 1.00 |
| 300 | 10²⁰ | 1.423 | 0.9717 | 0.04112 | 0.04505 | 0.06519 | 1.388 | 1.00 |
| 600 | 10¹⁷ | 1.403 | 0.9266 | 0.05237 | 0.05778 | 0.08207 | 1.316 | 1.01 |
| 600 | 10¹⁹ | 1.399 | 0.9205 | 0.04912 | 0.05415 | 0.07713 | 1.305 | 1.01 |
| 600 | 10²⁰ | 1.366 | 0.8588 | 0.02816 | 0.03090 | 0.04540 | 1.194 | 1.02 |
| 900 | 10¹⁷ | 1.331 | 0.7935 | 0.03170 | 0.03445 | 0.05025 | 1.098 | 1.04 |
| 900 | 10¹⁹ | 1.328 | 0.7872 | 0.03036 | 0.03295 | 0.04821 | 1.087 | 1.04 |
| 900 | 10²⁰ | 1.295 | 0.7263 | 0.02099 | 0.02241 | 0.03381 | 0.9863 | 1.05 |

### The polymorph's means

Each ordering counts by the share that it stands for at 300 K, among those that have the value.

| Ordering | Share | Holes' mass | Electrons' mass | Electrons' mobility |
| --- | --- | --- | --- | --- |
| F1-1 | 0.170 | 13.2 | 1.06 | none |
| F1-28 | 0.656 | 10.5 | 1.14 | 11.2 |
| Mean | 0.826 | 11.0 | 1.13 | 11.2 |

#### Limits

A mass's error bar is its largest change when a tenth of the k-points is left out of the fit. An error bar on a value with calculated scattering is its change on a coarser mesh. That covers the sampling alone, and not the functional or the model. Along [0 0 1] the electrons' mass is over 3, so their motion that way would be by hopping, and band transport's values along it aren't to be believed. Two of the holes' bands meet within 0.1 eV of the edge. The series rounds such a crossing, which can move the mass by more than its error bar. Spin–orbit coupling is left out of F1-1 and F1-28, though heavy elements make up much of a band edge in the run that relaxed the cell, so that side's mass is uncertain. No Boltzmann mobility of F1-1 is given for holes. The holes' conductivity mass is over 3 electron masses, so they would go only about an atomic spacing between collisions, and band transport doesn't describe them. No Boltzmann mobility of F1-1 is given for electrons. It would need the elastic constants of this cell from DFT. Scattering by optical phonons' short-range forces, by other defects and by grain boundaries is left out, which makes a mobility too high. AMSET counts each collision with a polar phonon in full, though most only deflect a carrier slightly, which makes it too low. These mobilities are of carriers that stay in their bands. One that traps itself on a site hops in every direction, and its band's mobility then doesn't apply. AMSET can't tell whether that happens. Whether the crystal can be doped is a question for its defects.

Further known sources of error: the electrons' incomplete convergence; a numerical error that none of the above covers.

## The gap against temperature of Si3SnGeO9 in polymorph F1

Structure: F1-28 (P1), 56 atoms, which stands for 66% of the polymorph's weight at 300 K; these results are for that ordering alone

Atoms move even at 0 K, and that moves the band edges. The shift is found here by freezing the motion. In a supercell every phonon is given its root mean square amplitude at a temperature, with a random sign, and DFT gives the levels of that one arrangement. Each pattern of signs is calculated forward and reversed, which cancels every term that is odd in the displacements, and several patterns show how much is left of the cross terms between modes. The same signs serve at every temperature. Freezing the atoms is sound between levels that lie far more than a phonon's energy apart, and is rough for closer ones.

The levels are from VASP with r²SCAN+rVV10 at a cutoff of 500 eV. The density is summed at the one wave vector (¼, ¼, ¼) of the supercell, which can split degenerate levels a little, and the wave vectors of the band edges are added with no weight. The weighted point alone sets the Fermi level, so the occupations that VASP prints at the others mean nothing, and the edges are found by counting bands. Only differences from the same supercell at rest are used. A single edge's shift is measured from the cell's mean electrostatic potential, and only the gap's is free of that reference.

### The supercells and their phonons

A displaced supercell samples only the phonons whose waves fit it, so it should be wide in every direction. Among the multiples of the cell of its size, the roundest was taken, and a smaller one to show how much the size matters.

| Supercell | Atoms | Rows, in the cell's vectors | Lengths (Å) | Volume (Å³) |
| --- | --- | --- | --- | --- |
| Main | 168 | 1 −1 0; 2 1 0; 0 0 1 | 9.83, 12.59, 19.47 | 2375 |
| Small | 56 | 1 0 0; 0 1 0; 0 0 1 | 4.98, 8.23, 19.47 | 792 |

The phonons come from PET-MAD, a potential learned from r²SCAN, which is the one meant here unless another is named, by displacements of 0.02 Å at DFT's lattice. Its atoms were first relaxed, and moved by at most 0.039 Å. The modes are then laid on DFT's own positions. All of that took 194 s of wall time on 16 virtual x86-64 CPUs (Intel(R) Xeon(R) Processor @ 2.80GHz), loading included. The main supercell has 501 modes besides the translations, all real. Their frequencies in THz are:

```
0.94 1.10 1.10 1.11 1.23 1.23 1.25 1.27 1.45 1.52 1.52 1.52 1.65 1.70 1.70 1.83
1.84 1.84 1.87 1.87 1.90 2.00 2.11 2.11 2.11 2.16 2.16 2.21 2.26 2.27 2.27 2.35
2.35 2.46 2.46 2.46 2.48 2.48 2.51 2.51 2.63 2.66 2.71 2.71 2.75 2.75 2.79 2.86
2.86 3.06 3.06 3.07 3.11 3.11 3.16 3.16 3.19 3.28 3.28 3.28 3.40 3.45 3.45 3.51
3.51 3.58 3.60 3.60 3.63 3.73 3.73 3.74 3.86 3.86 3.92 3.92 3.98 4.04 4.04 4.11
4.11 4.11 4.17 4.27 4.27 4.27 4.41 4.46 4.46 4.47 4.52 4.55 4.55 4.61 4.61 4.81
4.81 4.85 4.85 4.85 4.88 4.89 5.01 5.01 5.01 5.09 5.12 5.18 5.18 5.34 5.35 5.35
5.49 5.49 5.59 5.62 5.62 5.70 5.70 5.80 5.81 5.81 6.08 6.08 6.16 6.16 6.27 6.27
6.35 6.37 6.41 6.41 6.45 6.56 6.56 6.72 6.72 6.78 6.81 6.81 6.89 6.98 7.02 7.02
7.07 7.10 7.10 7.20 7.37 7.37 7.40 7.44 7.44 7.54 7.54 7.54 7.64 7.64 7.65 7.78
7.93 7.93 7.95 7.96 7.96 8.02 8.16 8.16 8.18 8.29 8.29 8.35 8.45 8.45 8.56 8.59
8.60 8.60 8.68 8.70 8.70 8.84 8.84 8.93 8.94 8.94 9.01 9.09 9.12 9.12 9.26 9.26
9.32 9.37 9.37 9.39 9.39 9.40 9.60 9.60 9.65 9.66 9.66 9.81 9.85 9.85 9.90 9.94
9.94 10.00 10.10 10.10 10.11 10.16 10.16 10.25 10.25 10.28 10.32 10.32 10.39 10.45 10.45 10.56
10.56 10.66 10.70 10.70 10.79 10.84 10.92 10.92 11.00 11.10 11.10 11.24 11.27 11.27 11.44 11.47
11.47 11.47 11.52 11.52 11.60 11.64 11.64 11.65 11.80 11.87 11.87 11.88 11.91 11.91 12.05 12.07
12.07 12.09 12.12 12.12 12.27 12.27 12.34 12.38 12.39 12.44 12.44 12.58 12.60 12.60 12.63 12.71
12.71 12.75 12.85 12.85 12.89 12.91 12.91 13.07 13.16 13.17 13.17 13.21 13.24 13.24 13.34 13.45
13.45 13.51 13.51 13.59 13.64 13.64 13.73 13.73 13.75 13.80 13.88 13.88 13.89 14.05 14.05 14.18
14.18 14.29 14.46 14.57 14.57 14.89 15.08 15.08 15.38 15.91 15.91 15.93 15.99 16.10 16.10 16.27
16.27 16.27 16.36 16.40 16.40 16.82 17.01 17.01 17.22 17.22 17.45 17.45 17.79 17.87 18.01 18.07
18.07 18.23 18.23 18.75 18.75 18.75 19.03 19.29 19.29 19.46 19.46 19.66 19.71 19.80 19.80 19.91
19.91 20.15 20.15 20.16 20.39 20.89 20.89 21.20 21.20 21.41 21.41 21.57 21.80 21.98 22.10 22.10
22.12 22.15 22.36 22.36 22.50 22.50 22.66 22.80 22.80 22.96 23.00 23.00 23.14 23.24 23.24 23.43
23.44 23.44 23.51 23.51 23.57 23.61 23.61 23.64 23.73 23.80 23.82 23.82 25.14 25.51 25.51 25.60
25.60 25.72 26.47 26.50 26.50 26.58 26.58 26.89 27.16 27.16 27.53 27.71 27.71 27.77 27.98 28.16
28.33 28.33 28.52 28.52 28.83 28.84 28.84 29.00 29.00 29.15 29.32 29.32 29.32 29.52 29.61 29.61
29.83 29.89 29.93 30.15 30.15 30.40 30.40 30.44 30.45 30.45 30.53 30.58 30.72 30.72 30.74 30.74
30.82 30.90 30.90 30.90 30.98 30.99 30.99 31.11 31.11 31.21 31.28 31.28 31.47 31.47 31.47 31.61
31.62 31.62 31.82 31.82 31.95 32.16 32.16 32.19 32.26 32.37 32.37 32.59 32.59 32.66 32.70 32.70
32.80 32.85 32.85 33.12 33.12 33.16 33.36 33.52 33.52 33.57 33.57 33.63 33.85 33.88 33.88 34.24
34.24 34.28 34.47 34.47 34.84
```

A mode of angular frequency ω has the mean square amplitude σ² = (ħ/2ω) coth(ħω/2kT), in coordinates weighted by the square root of the mass. Summed over the modes, that gives each element's root mean square displacement along one axis, in pm:

| T (K) | O | Si | Ge | Sn |
| --- | --- | --- | --- | --- |
| 0 | 6.2 | 4.3 | 3.8 | 4.0 |
| 75 | 7.0 | 5.0 | 4.7 | 5.4 |
| 150 | 8.6 | 6.2 | 6.0 | 7.2 |
| 300 | 11.3 | 8.1 | 8.3 | 10.0 |
| 600 | 15.7 | 11.2 | 11.6 | 14.1 |

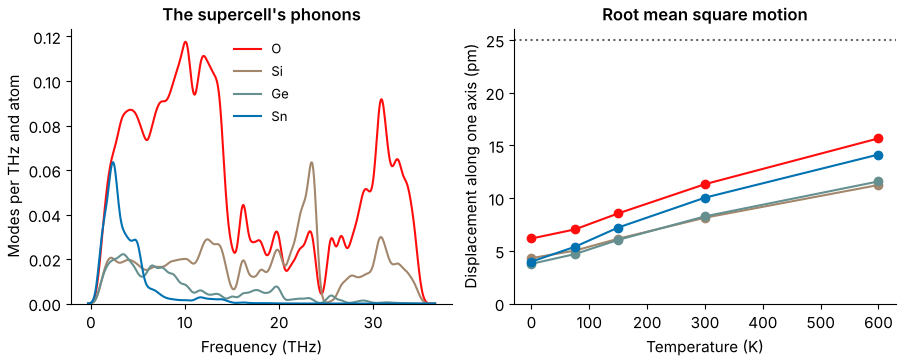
The phonons from which the supercell of 168 atoms is displaced, divided among the elements by their shares of each mode's kinetic energy (left), and each element's harmonic motion (right). Temperatures at which any element passes the dotted line aren't used.

Harmonic motion is taken as a guide only up to 25 pm, and the supercells are displaced as at 0, 300 and 600 K.

### The main supercell, of 168 atoms

At rest its 1128 electrons fill 564 bands. VASP's settings, its cycles and its levels round the gap were:

```
ENCUT = 500
EDIFF = 5.04e-05
NBANDS = 716
ISMEAR = 0
SIGMA = 0.02
METAGGA = R2SCAN
LUSE_VDW = True
BPARAM = 11.95
CPARAM = 0.0093
ISYM = -1
```

```
       N       E                     dE             d eps       ncg     rms          rms(c)
DAV:   1    -0.181160864079E+04   -0.18116E+04   -0.34043E+01  7830   0.279E+01    0.115E+01
DAV:   2    -0.181161946834E+04   -0.10828E-01   -0.49109E+00  8610   0.101E+01    0.110E+01
DAV:   3    -0.181154957646E+04    0.69892E-01   -0.63958E-01  8640   0.319E+00    0.760E+00
DAV:   4    -0.181156075263E+04   -0.11176E-01   -0.20195E-01  8640   0.134E+00    0.109E+00
DAV:   5    -0.181156169890E+04   -0.94627E-03   -0.34835E-02  8595   0.101E+00    0.574E-01
DAV:   6    -0.181156256590E+04   -0.86700E-03   -0.96646E-03  8610   0.359E-01    0.234E-01
DAV:   7    -0.181156230228E+04    0.26362E-03   -0.12525E-03  8325   0.133E-01    0.173E-01
DAV:   8    -0.181156200974E+04    0.29254E-03   -0.52180E-04  5520   0.807E-02    0.623E-02
DAV:   9    -0.181156177659E+04    0.23315E-03   -0.15479E-04  3885   0.672E-02    0.195E-02
DAV:  10    -0.181156171836E+04    0.58227E-04   -0.81929E-05  3705   0.668E-02    0.843E-03
DAV:  11    -0.181156170267E+04    0.15691E-04   -0.40189E-05  3510   0.577E-02    0.547E-03
DAV:  12    -0.181156170000E+04    0.26721E-05   -0.32906E-05  3375   0.513E-02
   1 F= -.18115617E+04 E0= -.18115617E+04  d E =-.388275E-28
```

```
 k-point     2 :       0.0667    0.1333   -0.5000
  band No.  band energies     occupation
    559       2.0676      2.00000
    560       2.1034      2.00000
    561       2.2596      2.00000
    562       2.2649      2.00000
    563       2.3087      2.00000
    564       2.3262      2.00000
    565       5.7190      0.00000
    566       6.1172      0.00000
    567       6.2551      0.00000
    568       6.4152      0.00000
    569       6.5251      0.00000
    570       6.5344      0.00000
 k-point     3 :       0.0000    0.0000    0.0000
  band No.  band energies     occupation
    559       2.0483      2.00000
    560       2.0900      2.00000
    561       2.2959      2.00000
    562       2.2959      2.00000
    563       2.3129      2.00000
    564       2.3130      2.00000
    565       5.6537      0.00000
    566       6.1713      0.00000
    567       6.3603      0.00000
    568       6.3605      0.00000
    569       6.5417      0.00000
    570       6.5418      0.00000
```

In the supercell's zone the valence edge lies at (0.067, 0.133, −0.5), and the conduction edge at Γ. The gap at rest is 5.6537 − 2.3262 = 3.3275 eV, the energy is −1811.5617 eV, and the root mean square force 0.011 eV/Å.

Vibrations mix levels that are closer than a phonon's energy, which here reaches 144 meV. So each edge is followed as the mean of a group of levels, cut off at the widest spacing that starts within 100 meV of the edge and ends beyond 35 meV. That is the mean of 4 levels within 0.067 eV for the valence edge, at 2.2898 eV, and one level for the conduction edge, at 5.6537 eV. Their separation at rest is 3.3638 eV, and its change is taken as the gap's shift.

#### Main supercell at 0 K

Pattern 1, forward: 12 cycles, energy −1803.7083 eV, root mean square force 1.250 eV/Å.

```
 k-point     2 :       0.0667    0.1333   -0.5000
  band No.  band energies     occupation
    559       2.1024      2.00000
    560       2.2578      2.00000
    561       2.2592      2.00000
    562       2.4756      2.00000
    563       2.5025      2.00000
    564       2.5567      1.99588
    565       5.5392      0.00000
    566       6.0563      0.00000
    567       6.1181      0.00000
    568       6.3197      0.00000
    569       6.3934      0.00000
    570       6.6042      0.00000
 k-point     3 :       0.0000    0.0000    0.0000
  band No.  band energies     occupation
    559       2.0900      2.00000
    560       2.2287      2.00000
    561       2.2754      2.00000
    562       2.4752      2.00000
    563       2.5172      2.00000
    564       2.5730      1.91380
    565       5.4862      0.00000
    566       6.1013      0.00000
    567       6.1958      0.00000
    568       6.2897      0.00000
    569       6.3909      0.00000
    570       6.5052      0.00000
```

Pattern 1, reversed: 12 cycles, energy −1803.8354 eV, root mean square force 1.231 eV/Å.

```
 k-point     2 :       0.0667    0.1333   -0.5000
  band No.  band energies     occupation
    559       1.8581      2.00000
    560       2.0964      2.00000
    561       2.1775      2.00000
    562       2.3367      2.00000
    563       2.3854      2.00000
    564       2.4114      2.00000
    565       5.6910      0.00000
    566       5.9054      0.00000
    567       6.2131      0.00000
    568       6.2450      0.00000
    569       6.3335      0.00000
    570       6.4188      0.00000
 k-point     3 :       0.0000    0.0000    0.0000
  band No.  band energies     occupation
    559       1.8473      2.00000
    560       2.1077      2.00000
    561       2.1607      2.00000
    562       2.3594      2.00000
    563       2.3907      2.00000
    564       2.4133      2.00000
    565       5.6142      0.00000
    566       5.9599      0.00000
    567       6.2111      0.00000
    568       6.2930      0.00000
    569       6.3389      0.00000
    570       6.4161      0.00000
```

Pattern 2, forward: 12 cycles, energy −1803.6725 eV, root mean square force 1.307 eV/Å.

```
 k-point     2 :       0.0667    0.1333   -0.5000
  band No.  band energies     occupation
    559       2.0371      2.00000
    560       2.1208      2.00000
    561       2.1806      2.00000
    562       2.2943      2.00000
    563       2.4426      2.00000
    564       2.4582      2.00000
    565       5.6364      0.00000
    566       6.0372      0.00000
    567       6.1168      0.00000
    568       6.3694      0.00000
    569       6.4175      0.00000
    570       6.5893      0.00000
 k-point     3 :       0.0000    0.0000    0.0000
  band No.  band energies     occupation
    559       2.0419      2.00000
    560       2.1014      2.00000
    561       2.1766      2.00000
    562       2.3040      2.00000
    563       2.4591      2.00000
    564       2.4640      2.00000
    565       5.5806      0.00000
    566       6.0767      0.00000
    567       6.1615      0.00000
    568       6.3830      0.00000
    569       6.4297      0.00000
    570       6.4557      0.00000
```

Pattern 2, reversed: 12 cycles, energy −1803.8220 eV, root mean square force 1.238 eV/Å.

```
 k-point     2 :       0.0667    0.1333   -0.5000
  band No.  band energies     occupation
    559       2.0498      2.00000
    560       2.2201      2.00000
    561       2.2504      2.00000
    562       2.3400      2.00000
    563       2.4565      2.00000
    564       2.5890      2.00000
    565       5.5232      0.00000
    566       5.9832      0.00000
    567       6.1820      0.00000
    568       6.3653      0.00000
    569       6.4536      0.00000
    570       6.5138      0.00000
 k-point     3 :       0.0000    0.0000    0.0000
  band No.  band energies     occupation
    559       2.0328      2.00000
    560       2.2310      2.00000
    561       2.2598      2.00000
    562       2.3285      2.00000
    563       2.4685      2.00000
    564       2.6006      2.00000
    565       5.4724      0.00000
    566       6.0098      0.00000
    567       6.2736      0.00000
    568       6.3633      0.00000
    569       6.4407      0.00000
    570       6.4752      0.00000
```

Pattern 3, forward: 13 cycles, energy −1803.5959 eV, root mean square force 1.285 eV/Å.

```
 k-point     2 :       0.0667    0.1333   -0.5000
  band No.  band energies     occupation
    559       1.8153      2.00000
    560       2.0351      2.00000
    561       2.1683      2.00000
    562       2.1733      2.00000
    563       2.4034      2.00000
    564       2.5473      2.00000
    565       5.6344      0.00000
    566       5.9447      0.00000
    567       6.1989      0.00000
    568       6.3231      0.00000
    569       6.4182      0.00000
    570       6.4524      0.00000
 k-point     3 :       0.0000    0.0000    0.0000
  band No.  band energies     occupation
    559       1.7954      2.00000
    560       2.0612      2.00000
    561       2.1685      2.00000
    562       2.1752      2.00000
    563       2.4131      2.00000
    564       2.5516      2.00000
    565       5.5680      0.00000
    566       5.9869      0.00000
    567       6.3171      0.00000
    568       6.3378      0.00000
    569       6.3637      0.00000
    570       6.4482      0.00000
```

Pattern 3, reversed: 12 cycles, energy −1803.8892 eV, root mean square force 1.199 eV/Å.

```
 k-point     2 :       0.0667    0.1333   -0.5000
  band No.  band energies     occupation
    559       1.9613      2.00000
    560       2.1381      2.00000
    561       2.2860      2.00000
    562       2.3327      2.00000
    563       2.4879      2.00000
    564       2.5651      2.00000
    565       5.5804      0.00000
    566       6.0471      0.00000
    567       6.1765      0.00000
    568       6.3204      0.00000
    569       6.3689      0.00000
    570       6.4912      0.00000
 k-point     3 :       0.0000    0.0000    0.0000
  band No.  band energies     occupation
    559       1.9263      2.00000
    560       2.1524      2.00000
    561       2.2908      2.00000
    562       2.3170      2.00000
    563       2.5060      2.00000
    564       2.5766      2.00000
    565       5.5245      0.00000
    566       6.0983      0.00000
    567       6.2305      0.00000
    568       6.3210      0.00000
    569       6.3858      0.00000
    570       6.3921      0.00000
```

| Pattern | Separation, forward (eV) | Reversed (eV) | Their mean (eV) | Less that at rest (meV) | Valence edge's shift (meV) | Conduction edge's shift (meV) |
| --- | --- | --- | --- | --- | --- | --- |
| 1 | 3.0377 | 3.2865 | 3.1621 | −201.8 | +98.3 | −103.5 |
| 2 | 3.2367 | 3.0634 | 3.1501 | −213.8 | +86.6 | −127.2 |
| 3 | 3.2449 | 3.1066 | 3.1757 | −188.1 | +80.6 | −107.5 |

The mean shift of the gap is −201.2 meV, with a standard error of 7.4 meV over the 3 patterns.

#### Main supercell at 300 K

Pattern 1, forward: 12 cycles, energy −1801.0505 eV, root mean square force 1.283 eV/Å.

```
 k-point     2 :       0.0667    0.1333   -0.5000
  band No.  band energies     occupation
    559       2.1500      2.00000
    560       2.2723      2.00000
    561       2.3271      2.00000
    562       2.5112      2.00000
    563       2.5716      2.00000
    564       2.5994      2.00000
    565       5.4980      0.00000
    566       5.9611      0.00000
    567       6.0979      0.00000
    568       6.2421      0.00000
    569       6.3433      0.00000
    570       6.4888      0.00000
 k-point     3 :       0.0000    0.0000    0.0000
  band No.  band energies     occupation
    559       2.1376      2.00000
    560       2.2461      2.00000
    561       2.3437      2.00000
    562       2.5262      2.00000
    563       2.5860      2.00000
    564       2.5978      2.00000
    565       5.4447      0.00000
    566       6.0002      0.00000
    567       6.1735      0.00000
    568       6.2370      0.00000
    569       6.3178      0.00000
    570       6.4561      0.00000
```

Pattern 1, reversed: 12 cycles, energy −1801.4286 eV, root mean square force 1.240 eV/Å.

```
 k-point     2 :       0.0667    0.1333   -0.5000
  band No.  band energies     occupation
    559       1.8397      2.00000
    560       2.0606      2.00000
    561       2.1626      2.00000
    562       2.3065      2.00000
    563       2.4249      2.00000
    564       2.4813      2.00000
    565       5.6204      0.00000
    566       5.8164      0.00000
    567       6.1155      0.00000
    568       6.1916      0.00000
    569       6.2661      0.00000
    570       6.3714      0.00000
 k-point     3 :       0.0000    0.0000    0.0000
  band No.  band energies     occupation
    559       1.8329      2.00000
    560       2.0700      2.00000
    561       2.1478      2.00000
    562       2.3242      2.00000
    563       2.4325      2.00000
    564       2.4842      2.00000
    565       5.5443      0.00000
    566       5.8716      0.00000
    567       6.0895      0.00000
    568       6.2569      0.00000
    569       6.2837      0.00000
    570       6.3633      0.00000
```

Pattern 2, forward: 12 cycles, energy −1801.2112 eV, root mean square force 1.329 eV/Å.

```
 k-point     2 :       0.0667    0.1333   -0.5000
  band No.  band energies     occupation
    559       1.9946      2.00000
    560       2.1536      2.00000
    561       2.2620      2.00000
    562       2.3345      2.00000
    563       2.5146      2.00000
    564       2.6051      2.00000
    565       5.5717      0.00000
    566       5.9949      0.00000
    567       6.0649      0.00000
    568       6.3625      0.00000
    569       6.3842      0.00000
    570       6.5585      0.00000
 k-point     3 :       0.0000    0.0000    0.0000
  band No.  band energies     occupation
    559       2.0024      2.00000
    560       2.1322      2.00000
    561       2.2580      2.00000
    562       2.3355      2.00000
    563       2.5367      2.00000
    564       2.6088      2.00000
    565       5.5200      0.00000
    566       6.0255      0.00000
    567       6.1128      0.00000
    568       6.3705      0.00000
    569       6.3909      0.00000
    570       6.4357      0.00000
```

Pattern 2, reversed: 19 cycles, energy −1801.2158 eV, root mean square force 1.270 eV/Å.

```
 k-point     2 :       0.0667    0.1333   -0.5000
  band No.  band energies     occupation
    559       2.0735      2.00000
    560       2.2133      2.00000
    561       2.2699      2.00000
    562       2.3914      2.00000
    563       2.5519      2.00000
    564       2.6067      2.00000
    565       5.4633      0.00000
    566       5.9389      0.00000
    567       6.1316      0.00000
    568       6.3078      0.00000
    569       6.3996      0.00000
    570       6.5217      0.00000
 k-point     3 :       0.0000    0.0000    0.0000
  band No.  band energies     occupation
    559       2.0648      2.00000
    560       2.2122      2.00000
    561       2.2960      2.00000
    562       2.3588      2.00000
    563       2.5641      2.00000
    564       2.6239      2.00000
    565       5.4138      0.00000
    566       5.9639      0.00000
    567       6.2312      0.00000
    568       6.2986      0.00000
    569       6.3803      0.00000
    570       6.4259      0.00000
```

Pattern 3, forward: 12 cycles, energy −1800.9118 eV, root mean square force 1.336 eV/Å.

```
 k-point     2 :       0.0667    0.1333   -0.5000
  band No.  band energies     occupation
    559       1.8812      2.00000
    560       2.0267      2.00000
    561       2.1813      2.00000
    562       2.2022      2.00000
    563       2.4960      2.00000
    564       2.6257      2.00000
    565       5.5869      0.00000
    566       5.8700      0.00000
    567       6.1750      0.00000
    568       6.2868      0.00000
    569       6.4012      0.00000
    570       6.4613      0.00000
 k-point     3 :       0.0000    0.0000    0.0000
  band No.  band energies     occupation
    559       1.8094      2.00000
    560       2.0542      2.00000
    561       2.1759      2.00000
    562       2.2067      2.00000
    563       2.5059      2.00000
    564       2.6292      2.00000
    565       5.5186      0.00000
    566       5.9119      0.00000
    567       6.2948      0.00000
    568       6.3135      0.00000
    569       6.3589      0.00000
    570       6.4373      0.00000
```

Pattern 3, reversed: 14 cycles, energy −1801.1932 eV, root mean square force 1.215 eV/Å.

```
 k-point     2 :       0.0667    0.1333   -0.5000
  band No.  band energies     occupation
    559       1.9779      2.00000
    560       2.1559      2.00000
    561       2.2539      2.00000
    562       2.3770      2.00000
    563       2.5102      2.00000
    564       2.5861      2.00000
    565       5.4686      0.00000
    566       5.9851      0.00000
    567       6.0707      0.00000
    568       6.2256      0.00000
    569       6.2440      0.00000
    570       6.4394      0.00000
 k-point     3 :       0.0000    0.0000    0.0000
  band No.  band energies     occupation
    559       1.9253      2.00000
    560       2.1719      2.00000
    561       2.2554      2.00000
    562       2.3640      2.00000
    563       2.5248      2.00000
    564       2.5980      2.00000
    565       5.4189      0.00000
    566       6.0291      0.00000
    567       6.1093      0.00000
    568       6.2400      0.00000
    569       6.2515      0.00000
    570       6.3544      0.00000
```

| Pattern | Separation, forward (eV) | Reversed (eV) | Their mean (eV) | Less that at rest (meV) | Valence edge's shift (meV) | Conduction edge's shift (meV) |
| --- | --- | --- | --- | --- | --- | --- |
| 1 | 2.9424 | 3.2005 | 3.0714 | −292.4 | +133.2 | −159.2 |
| 2 | 3.0909 | 2.9588 | 3.0249 | −339.0 | +152.2 | −186.8 |
| 3 | 3.1423 | 2.9871 | 3.0647 | −299.1 | +114.2 | −184.9 |

The mean shift of the gap is −310.2 meV, with a standard error of 14.5 meV over the 3 patterns.

#### Main supercell at 600 K

Pattern 1, forward: 12 cycles, energy −1795.3468 eV, root mean square force 1.451 eV/Å.

```
 k-point     2 :       0.0667    0.1333   -0.5000
  band No.  band energies     occupation
    559       2.2142      2.00000
    560       2.3075      2.00000
    561       2.4014      2.00000
    562       2.5385      2.00000
    563       2.6183      2.00000
    564       2.7712      2.00000
    565       5.3917      0.00000
    566       5.8258      0.00000
    567       6.0056      0.00000
    568       6.0814      0.00000
    569       6.3082      0.00000
    570       6.3325      0.00000
 k-point     3 :       0.0000    0.0000    0.0000
  band No.  band energies     occupation
    559       2.2031      2.00000
    560       2.2849      2.00000
    561       2.4157      2.00000
    562       2.5494      2.00000
    563       2.6326      2.00000
    564       2.7698      2.00000
    565       5.3403      0.00000
    566       5.8595      0.00000
    567       6.0497      0.00000
    568       6.1111      0.00000
    569       6.2760      0.00000
    570       6.3320      0.00000
```

Pattern 1, reversed: 39 cycles, energy −1796.1109 eV, root mean square force 1.378 eV/Å.

```
 k-point     2 :       0.0667    0.1333   -0.5000
  band No.  band energies     occupation
    559       1.7888      2.00000
    560       2.0416      2.00000
    561       2.1687      2.00000
    562       2.2941      2.00000
    563       2.4884      2.00000
    564       2.6249      2.00000
    565       5.5225      0.00000
    566       5.6859      0.00000
    567       5.9748      0.00000
    568       6.1147      0.00000
    569       6.1762      0.00000
    570       6.2984      0.00000
 k-point     3 :       0.0000    0.0000    0.0000
  band No.  band energies     occupation
    559       1.7858      2.00000
    560       2.0476      2.00000
    561       2.1557      2.00000
    562       2.3110      2.00000
    563       2.4952      2.00000
    564       2.6267      2.00000
    565       5.4457      0.00000
    566       5.7428      0.00000
    567       5.9431      0.00000
    568       6.1796      0.00000
    569       6.2088      0.00000
    570       6.2828      0.00000
```

Pattern 2, forward: 12 cycles, energy −1795.7486 eV, root mean square force 1.497 eV/Å.

```
 k-point     2 :       0.0667    0.1333   -0.5000
  band No.  band energies     occupation
    559       1.9791      2.00000
    560       2.2053      2.00000
    561       2.3726      2.00000
    562       2.4119      2.00000
    563       2.5998      2.00000
    564       2.7840      2.00000
    565       5.4762      0.00000
    566       5.9045      0.00000
    567       5.9847      0.00000
    568       6.2967      0.00000
    569       6.3482      0.00000
    570       6.4727      0.00000
 k-point     3 :       0.0000    0.0000    0.0000
  band No.  band energies     occupation
    559       1.9863      2.00000
    560       2.1807      2.00000
    561       2.3701      2.00000
    562       2.4091      2.00000
    563       2.6241      2.00000
    564       2.7865      2.00000
    565       5.4290      0.00000
    566       5.9281      0.00000
    567       6.0341      0.00000
    568       6.2716      0.00000
    569       6.3388      0.00000
    570       6.4192      0.00000
```

Pattern 2, reversed: 12 cycles, energy −1795.5599 eV, root mean square force 1.441 eV/Å.

```
 k-point     2 :       0.0667    0.1333   -0.5000
  band No.  band energies     occupation
    559       2.0924      2.00000
    560       2.2355      2.00000
    561       2.3123      2.00000
    562       2.4669      2.00000
    563       2.6772      2.00000
    564       2.6809      2.00000
    565       5.3477      0.00000
    566       5.8470      0.00000
    567       6.0410      0.00000
    568       6.2134      0.00000
    569       6.3238      0.00000
    570       6.4202      0.00000
 k-point     3 :       0.0000    0.0000    0.0000
  band No.  band energies     occupation
    559       2.0945      2.00000
    560       2.2244      2.00000
    561       2.3442      2.00000
    562       2.4254      2.00000
    563       2.6885      1.99999
    564       2.6997      1.99970
    565       5.3015      0.00000
    566       5.8696      0.00000
    567       6.1457      0.00000
    568       6.1934      0.00000
    569       6.2992      0.00000
    570       6.3311      0.00000
```

Pattern 3, forward: 12 cycles, energy −1795.0238 eV, root mean square force 1.527 eV/Å.

```
 k-point     2 :       0.0667    0.1333   -0.5000
  band No.  band energies     occupation
    559       1.9634      2.00000
    560       2.0103      2.00000
    561       2.2099      2.00000
    562       2.2400      2.00000
    563       2.5702      2.00000
    564       2.7168      2.00000
    565       5.4843      0.00000
    566       5.7604      0.00000
    567       6.0976      0.00000
    568       6.2165      0.00000
    569       6.3638      0.00000
    570       6.4249      0.00000
 k-point     3 :       0.0000    0.0000    0.0000
  band No.  band energies     occupation
    559       1.9093      2.00000
    560       2.0362      2.00000
    561       2.2027      2.00000
    562       2.2436      2.00000
    563       2.5788      2.00000
    564       2.7203      2.00000
    565       5.4189      0.00000
    566       5.7971      0.00000
    567       6.2248      0.00000
    568       6.2466      0.00000
    569       6.3116      0.00000
    570       6.4065      0.00000
```

Pattern 3, reversed: 12 cycles, energy −1795.1737 eV, root mean square force 1.368 eV/Å.

```
 k-point     2 :       0.0667    0.1333   -0.5000
  band No.  band energies     occupation
    559       2.0026      2.00000
    560       2.1828      2.00000
    561       2.2521      2.00000
    562       2.4166      2.00000
    563       2.5411      2.00000
    564       2.6722      2.00000
    565       5.2764      0.00000
    566       5.7874      0.00000
    567       5.9019      0.00000
    568       6.0702      0.00000
    569       6.1462      0.00000
    570       6.3379      0.00000
 k-point     3 :       0.0000    0.0000    0.0000
  band No.  band energies     occupation
    559       1.9630      2.00000
    560       2.2003      2.00000
    561       2.2494      2.00000
    562       2.4054      2.00000
    563       2.5584      2.00000
    564       2.6780      2.00000
    565       5.2362      0.00000
    566       5.8086      0.00000
    567       5.9220      0.00000
    568       6.0952      0.00000
    569       6.1698      0.00000
    570       6.2721      0.00000
```

| Pattern | Separation, forward (eV) | Reversed (eV) | Their mean (eV) | Less that at rest (meV) | Valence edge's shift (meV) | Conduction edge's shift (meV) |
| --- | --- | --- | --- | --- | --- | --- |
| 1 | 2.7580 | 3.0517 | 2.9048 | −459.0 | +198.3 | −260.7 |
| 2 | 2.8869 | 2.7672 | 2.8270 | −536.8 | +248.3 | −288.5 |
| 3 | 2.9847 | 2.7657 | 2.8752 | −488.7 | +162.5 | −326.1 |

The mean shift of the gap is −494.8 meV, with a standard error of 22.7 meV over the 3 patterns.

### The small supercell, of 56 atoms

At rest its 376 electrons fill 188 bands. VASP's settings, its cycles and its levels round the gap were:

```
ENCUT = 500
EDIFF = 1.68e-05
NBANDS = 239
ISMEAR = 0
SIGMA = 0.02
METAGGA = R2SCAN
LUSE_VDW = True
BPARAM = 11.95
CPARAM = 0.0093
ISYM = -1
```

```
       N       E                     dE             d eps       ncg     rms          rms(c)
DAV:   1    -0.603834637894E+03   -0.60383E+03   -0.11367E+01  2550   0.279E+01    0.751E+00
DAV:   2    -0.603854875260E+03   -0.20237E-01   -0.12323E+00  2835   0.674E+00    0.597E+00
DAV:   3    -0.603879288807E+03   -0.24414E-01   -0.51182E-01  2805   0.644E+00    0.131E+00
DAV:   4    -0.603855880917E+03    0.23408E-01   -0.12777E-01  2865   0.356E+00    0.449E-01
DAV:   5    -0.603856078287E+03   -0.19737E-03   -0.10972E-02  2850   0.510E-01    0.228E-01
DAV:   6    -0.603856079952E+03   -0.16652E-05   -0.82512E-04  2880   0.218E-01    0.110E-01
DAV:   7    -0.603856023500E+03    0.56452E-04   -0.37575E-04  2430   0.109E-01    0.294E-02
DAV:   8    -0.603855974094E+03    0.49406E-04   -0.69347E-05  1530   0.675E-02    0.173E-02
DAV:   9    -0.603855965692E+03    0.84014E-05   -0.15189E-05  1185   0.366E-02    0.109E-02
DAV:  10    -0.603855939913E+03    0.25779E-04   -0.16081E-05  1215   0.475E-02    0.320E-03
DAV:  11    -0.603855938556E+03    0.13575E-05   -0.62705E-06  1125   0.390E-02    0.136E-03
DAV:  12    -0.603855937200E+03    0.13553E-05   -0.50852E-06  1080   0.308E-02
   1 F= -.60385594E+03 E0= -.60385594E+03  d E =-.178625E-21
```

```
 k-point     2 :       0.4000    0.3333   -0.5000
  band No.  band energies     occupation
    183       0.8648      2.00000
    184       0.9053      2.00000
    185       1.7003      2.00000
    186       1.7815      2.00000
    187       2.3081      2.00000
    188       2.3252      1.99997
    189       6.4157      0.00000
    190       6.5342      0.00000
    191       7.1916      0.00000
    192       7.3737      0.00000
    193       7.5590      0.00000
    194       7.6944      0.00000
 k-point     3 :       0.0000    0.0000    0.0000
  band No.  band energies     occupation
    183       0.8612      2.00000
    184       0.9122      2.00000
    185       0.9857      2.00000
    186       1.0839      2.00000
    187       2.0470      2.00000
    188       2.0895      2.00000
    189       5.6532      0.00000
    190       6.1704      0.00000
    191       6.5690      0.00000
    192       6.8508      0.00000
    193       6.9508      0.00000
    194       7.4289      0.00000
```

In the supercell's zone the valence edge lies at (0.4, 0.333, −0.5), and the conduction edge at Γ. The gap at rest is 5.6532 − 2.3252 = 3.3280 eV, the energy is −603.8559 eV, and the root mean square force 0.014 eV/Å.

Vibrations mix levels that are closer than a phonon's energy, which here reaches 144 meV. So each edge is followed as the mean of a group of levels, cut off at the widest spacing that starts within 100 meV of the edge and ends beyond 35 meV. That is the mean of 2 levels within 0.017 eV for the valence edge, at 2.3167 eV, and one level for the conduction edge, at 5.6532 eV. Their separation at rest is 3.3365 eV, and its change is taken as the gap's shift.

#### Small supercell at 300 K

Pattern 1, forward: 12 cycles, energy −600.5402 eV, root mean square force 1.204 eV/Å.

```
 k-point     2 :       0.4000    0.3333   -0.5000
  band No.  band energies     occupation
    183       0.9621      2.00000
    184       1.0061      2.00000
    185       1.6326      2.00000
    186       1.8566      2.00000
    187       2.2087      2.00000
    188       2.4169      1.99978
    189       6.2124      0.00000
    190       6.5524      0.00000
    191       6.9402      0.00000
    192       7.1295      0.00000
    193       7.1911      0.00000
    194       7.3827      0.00000
 k-point     3 :       0.0000    0.0000    0.0000
  band No.  band energies     occupation
    183       0.9299      2.00000
    184       0.9501      2.00000
    185       1.0787      2.00000
    186       1.2163      2.00000
    187       1.7974      2.00000
    188       2.2425      2.00000
    189       5.5852      0.00000
    190       5.9495      0.00000
    191       6.3730      0.00000
    192       6.6558      0.00000
    193       6.9119      0.00000
    194       7.2467      0.00000
```

Pattern 1, reversed: 23 cycles, energy −600.3585 eV, root mean square force 1.268 eV/Å.

```
 k-point     2 :       0.4000    0.3333   -0.5000
  band No.  band energies     occupation
    183       1.0255      2.00000
    184       1.0846      2.00000
    185       1.6292      2.00000
    186       2.0094      2.00000
    187       2.3551      2.00000
    188       2.4913      2.00000
    189       5.9964      0.00000
    190       6.6262      0.00000
    191       6.7642      0.00000
    192       7.3670      0.00000
    193       7.6130      0.00000
    194       7.7108      0.00000
 k-point     3 :       0.0000    0.0000    0.0000
  band No.  band energies     occupation
    183       0.9740      2.00000
    184       1.0681      2.00000
    185       1.1338      2.00000
    186       1.2428      2.00000
    187       2.0669      2.00000
    188       2.3620      2.00000
    189       5.3077      0.00000
    190       6.3155      0.00000
    191       6.4151      0.00000
    192       6.7792      0.00000
    193       6.8548      0.00000
    194       7.3417      0.00000
```

Pattern 2, forward: 12 cycles, energy −600.3747 eV, root mean square force 1.322 eV/Å.

```
 k-point     2 :       0.4000    0.3333   -0.5000
  band No.  band energies     occupation
    183       1.1795      2.00000
    184       1.3649      2.00000
    185       1.6157      2.00000
    186       1.8509      2.00000
    187       2.2795      2.00000
    188       2.4191      1.98646
    189       6.3226      0.00000
    190       6.3984      0.00000
    191       7.0332      0.00000
    192       7.0723      0.00000
    193       7.3378      0.00000
    194       7.4485      0.00000
 k-point     3 :       0.0000    0.0000    0.0000
  band No.  band energies     occupation
    183       1.0292      2.00000
    184       1.0532      2.00000
    185       1.2457      2.00000
    186       1.4199      2.00000
    187       1.9817      2.00000
    188       2.0558      2.00000
    189       5.5752      0.00000
    190       5.9787      0.00000
    191       6.5125      0.00000
    192       6.6489      0.00000
    193       6.7981      0.00000
    194       7.2464      0.00000
```

Pattern 2, reversed: 12 cycles, energy −600.5518 eV, root mean square force 1.267 eV/Å.

```
 k-point     2 :       0.4000    0.3333   -0.5000
  band No.  band energies     occupation
    183       0.9566      2.00000
    184       1.1326      2.00000
    185       1.8355      2.00000
    186       1.8478      2.00000
    187       2.3635      2.00000
    188       2.5051      2.00000
    189       6.4770      0.00000
    190       6.5237      0.00000
    191       7.0084      0.00000
    192       7.1859      0.00000
    193       7.5229      0.00000
    194       7.6867      0.00000
 k-point     3 :       0.0000    0.0000    0.0000
  band No.  band energies     occupation
    183       0.9969      2.00000
    184       1.0110      2.00000
    185       1.1223      2.00000
    186       1.2650      2.00000
    187       2.2452      2.00000
    188       2.2743      2.00000
    189       5.5448      0.00000
    190       6.1192      0.00000
    191       6.5258      0.00000
    192       6.8816      0.00000
    193       7.0205      0.00000
    194       7.4960      0.00000
```

| Pattern | Separation, forward (eV) | Reversed (eV) | Their mean (eV) | Less that at rest (meV) | Valence edge's shift (meV) | Conduction edge's shift (meV) |
| --- | --- | --- | --- | --- | --- | --- |
| 1 | 3.2724 | 2.8845 | 3.0785 | −258.1 | +51.4 | −206.7 |
| 2 | 3.2259 | 3.1105 | 3.1682 | −168.4 | +75.1 | −93.2 |

The mean shift of the gap is −213.2 meV, with a standard error of 44.9 meV over the 2 patterns.

### Wider groups of levels

Displacements also make the edge's levels repel those a little further out. That narrows the gap in the real crystal too, but a supercell holds only a few of those levels, and one that happens to lie close can push far too hard. In a flat band the outermost level is also just that of the site which the displacements favour most. The mean of a wider group, cut off at the widest spacing between 0.15 and 0.35 eV from the edge, has none of these effects among its own levels, real or not, though it keeps those with deeper ones, and may take in other bands that move differently. Its difference from the edge's own shift is counted as an error. In the main supercell the wide groups have 6 and 1 of the valence and conduction levels, whose means lie 3.4320 eV apart at rest. In the small supercell the wide groups have 2 and 1 of the valence and conduction levels, whose means lie 3.3365 eV apart at rest.

| Supercell | T (K) | Pattern | Separation, forward (eV) | Reversed (eV) | Their mean less that at rest (meV) |
| --- | --- | --- | --- | --- | --- |
| Main | 0 | 1 | 3.1272 | 3.4033 | −166.7 |
| Main | 0 | 2 | 3.3250 | 3.1548 | −192.1 |
| Main | 0 | 3 | 3.3775 | 3.2293 | −128.5 |
| Main | 300 | 1 | 3.0394 | 3.3317 | −246.4 |
| Main | 300 | 2 | 3.2093 | 3.0627 | −296.0 |
| Main | 300 | 3 | 3.2831 | 3.1087 | −236.1 |
| Main | 600 | 1 | 2.8651 | 3.2113 | −393.8 |
| Main | 600 | 2 | 3.0369 | 2.8906 | −468.2 |
| Main | 600 | 3 | 3.1338 | 2.8916 | −419.2 |
| Small | 300 | 1 | 3.2724 | 2.8845 | −258.1 |
| Small | 300 | 2 | 3.2259 | 3.1105 | −168.4 |

### The amplitudes against DFT's forces

The displaced supercells also test the amplitudes. DFT's forces F do the work W = −F·u against the displacements u, which for harmonic motion is twice the energy E above rest. So 2E − W/2 is the quadratic part of DFT's energy, which should equal the potential's harmonic energy, and W/2 − E is the quartic part.

| T (K) | Pattern | Potential's harmonic energy (eV) | E, mean of the pair (eV) | W, mean of the pair (eV) | Quadratic part (eV) | Quartic part (eV) |
| --- | --- | --- | --- | --- | --- | --- |
| 0 | 1 | 7.524 | 7.790 | 15.577 | 7.791 | −0.001 |
| 0 | 2 | 7.524 | 7.814 | 15.687 | 7.785 | 0.029 |
| 0 | 3 | 7.524 | 7.819 | 15.692 | 7.792 | 0.027 |
| 300 | 1 | 9.905 | 10.322 | 20.731 | 10.279 | 0.043 |
| 300 | 2 | 9.905 | 10.348 | 20.857 | 10.268 | 0.080 |
| 300 | 3 | 9.905 | 10.509 | 21.426 | 10.305 | 0.204 |
| 600 | 1 | 14.959 | 15.833 | 32.178 | 15.577 | 0.256 |
| 600 | 2 | 14.959 | 15.907 | 32.600 | 15.515 | 0.392 |
| 600 | 3 | 14.959 | 16.463 | 34.555 | 15.649 | 0.814 |

The mean work over twice the potential's mean harmonic energy is r = 1.040 at 0 K, r = 1.060 at 300 K and r = 1.107 at 600 K. A ratio above 1, from either part, means that DFT's own amplitudes would be smaller. Their squares, and with them the shift, go as 1/√r at 0 K and nearer to 1/r when warm.

### Polar waves longer than the supercell

A periodic supercell holds no wave longer than itself, and so misses the long-range field of those longitudinal optical phonons, which binds a free electron and a free hole. That part is added by Fröhlich's model, to lowest order, over a sphere of wave vectors with the volume of the supercell's zone. Its radius is q = (6π²/2375)^(1/3) = 0.2922 Å⁻¹. A phonon of energy ħω and strength s moves an edge of mass m into the gap by s (e²k/π) [(n + 1) arctan(q/k) + (n/2) ln|(q − k)/(q + k)|], where k = √(2mω/ħ), n is its Bose occupation and e² = 14.400 eV Å. The second term, for absorption, works against the first, so this part need not grow on warming. Its singularity at q = k is rounded off over a tenth of k.

The phonons and strengths are the poles of the inverse of the direction-averaged permittivity, from this structure's Born charges, modes at Γ and electronic permittivity, ε∞ = 2.810. Those three are taken from the calculation of the permittivity and Born charges, by perturbation theory and finite displacements. The strengths add up to 0.1800, which is 1/ε∞ less the inverse of the static permittivity. The bands' curvatures are second differences of VASP's r²SCAN levels in the relaxed structure, at each edge and 0.05 Å⁻¹ to either side of it:

| Inverse mass (1/mₑ) | Along x | Along y | Along z |
| --- | --- | --- | --- |
| Holes | 0.483 | 0.115 | −0.005 |
| Electrons | 1.554 | 1.186 | 0.535 |

The masses are the inverses of these, and are capped at 50 electron masses. An inverse mass under 0.1 means that the level moves by under 1 meV over that step, or the wrong way, so it shows little more than that the band is flat there. The formula is averaged over 400 directions d, along each of which the inverse mass is the sum of d²/m over x, y and z.

| Phonon (meV) | Strength s | Hole at 0 K (meV) | Electron at 0 K (meV) | Hole at 300 K (meV) | Electron at 300 K (meV) | Hole at 600 K (meV) | Electron at 600 K (meV) |
| --- | --- | --- | --- | --- | --- | --- | --- |
| 5.39 | 0.0002 | 0.1 | 0.0 | 0.3 | 0.2 | 0.6 | 0.4 |
| 8.26 | 0.0015 | 1.0 | 0.4 | 2.2 | 1.5 | 3.6 | 2.7 |
| 8.48 | 0.0002 | 0.1 | 0.0 | 0.2 | 0.2 | 0.4 | 0.3 |
| 9.13 | 0.0038 | 2.5 | 1.2 | 5.1 | 3.6 | 8.2 | 6.5 |
| 9.19 | 0.0022 | 1.4 | 0.7 | 2.9 | 2.0 | 4.7 | 3.7 |
| 9.39 | 0.0006 | 0.4 | 0.2 | 0.9 | 0.6 | 1.4 | 1.1 |
| 10.40 | 0.0003 | 0.2 | 0.1 | 0.4 | 0.3 | 0.6 | 0.5 |
| 12.89 | 0.0023 | 1.7 | 0.8 | 2.5 | 1.9 | 3.5 | 3.3 |
| 13.22 | 0.0003 | 0.2 | 0.1 | 0.3 | 0.2 | 0.4 | 0.4 |
| 13.62 | 0.0002 | 0.1 | 0.1 | 0.2 | 0.1 | 0.2 | 0.2 |
| 14.28 | 0.0015 | 1.1 | 0.5 | 1.5 | 1.2 | 2.0 | 2.0 |
| 15.27 | 0.0027 | 2.0 | 1.0 | 2.7 | 2.1 | 3.5 | 3.5 |
| 15.73 | 0.0005 | 0.4 | 0.2 | 0.5 | 0.4 | 0.6 | 0.6 |
| 16.64 | 0.0004 | 0.3 | 0.2 | 0.4 | 0.3 | 0.5 | 0.5 |
| 17.63 | 0.0037 | 3.0 | 1.5 | 3.5 | 2.8 | 4.3 | 4.6 |
| 17.91 | 0.0002 | 0.2 | 0.1 | 0.2 | 0.1 | 0.2 | 0.2 |
| 18.54 | 0.0007 | 0.6 | 0.3 | 0.7 | 0.5 | 0.8 | 0.9 |
| 18.74 | 0.0011 | 0.9 | 0.5 | 1.0 | 0.8 | 1.2 | 1.4 |
| 19.01 | 0.0007 | 0.6 | 0.3 | 0.7 | 0.5 | 0.8 | 0.9 |
| 20.49 | 0.0002 | 0.2 | 0.1 | 0.2 | 0.2 | 0.2 | 0.3 |
| 20.64 | 0.0002 | 0.2 | 0.1 | 0.2 | 0.1 | 0.2 | 0.2 |
| 21.15 | 0.0012 | 1.0 | 0.5 | 1.1 | 0.9 | 1.2 | 1.4 |
| 21.65 | 0.0007 | 0.6 | 0.3 | 0.6 | 0.5 | 0.6 | 0.8 |
| 22.48 | 0.0001 | 0.1 | 0.1 | 0.1 | 0.1 | 0.1 | 0.1 |
| 23.57 | 0.0004 | 0.3 | 0.2 | 0.3 | 0.3 | 0.3 | 0.4 |
| 26.65 | 0.0007 | 0.6 | 0.3 | 0.6 | 0.5 | 0.6 | 0.7 |
| 28.38 | 0.0001 | 0.1 | 0.1 | 0.1 | 0.1 | 0.1 | 0.1 |
| 28.88 | 0.0008 | 0.8 | 0.4 | 0.7 | 0.6 | 0.7 | 0.8 |
| 29.40 | 0.0003 | 0.2 | 0.1 | 0.2 | 0.2 | 0.2 | 0.3 |
| 30.23 | 0.0017 | 1.6 | 0.9 | 1.5 | 1.2 | 1.4 | 1.7 |
| 31.24 | 0.0005 | 0.5 | 0.3 | 0.5 | 0.4 | 0.4 | 0.5 |
| 31.58 | 0.0002 | 0.2 | 0.1 | 0.2 | 0.2 | 0.2 | 0.2 |
| 32.28 | 0.0023 | 2.2 | 1.2 | 2.1 | 1.6 | 1.8 | 2.3 |
| 32.81 | 0.0011 | 1.0 | 0.6 | 1.0 | 0.7 | 0.8 | 1.1 |
| 33.31 | 0.0024 | 2.3 | 1.3 | 2.1 | 1.6 | 1.9 | 2.3 |
| 33.76 | 0.0017 | 1.6 | 0.9 | 1.5 | 1.2 | 1.3 | 1.7 |
| 34.55 | 0.0002 | 0.2 | 0.1 | 0.2 | 0.2 | 0.2 | 0.2 |
| 35.22 | 0.0003 | 0.3 | 0.2 | 0.3 | 0.2 | 0.2 | 0.3 |
| 35.86 | 0.0004 | 0.4 | 0.2 | 0.3 | 0.3 | 0.3 | 0.3 |
| 36.22 | 0.0001 | 0.1 | 0.1 | 0.1 | 0.1 | 0.1 | 0.1 |
| 36.40 | 0.0003 | 0.3 | 0.2 | 0.3 | 0.2 | 0.2 | 0.3 |
| 37.76 | 0.0003 | 0.3 | 0.2 | 0.3 | 0.2 | 0.2 | 0.3 |
| 37.94 | 0.0002 | 0.2 | 0.1 | 0.1 | 0.1 | 0.1 | 0.1 |
| 38.67 | 0.0008 | 0.8 | 0.4 | 0.7 | 0.5 | 0.6 | 0.7 |
| 39.25 | 0.0003 | 0.3 | 0.2 | 0.3 | 0.2 | 0.2 | 0.3 |
| 39.97 | 0.0002 | 0.2 | 0.1 | 0.1 | 0.1 | 0.1 | 0.1 |
| 40.76 | 0.0002 | 0.2 | 0.1 | 0.2 | 0.2 | 0.2 | 0.2 |
| 41.36 | 0.0004 | 0.4 | 0.2 | 0.4 | 0.3 | 0.3 | 0.4 |
| 41.84 | 0.0002 | 0.2 | 0.1 | 0.2 | 0.2 | 0.2 | 0.2 |
| 42.14 | 0.0008 | 0.8 | 0.5 | 0.8 | 0.6 | 0.7 | 0.8 |
| 42.66 | 0.0009 | 0.9 | 0.5 | 0.8 | 0.6 | 0.7 | 0.8 |
| 43.48 | 0.0007 | 0.7 | 0.4 | 0.6 | 0.5 | 0.5 | 0.6 |
| 43.95 | 0.0001 | 0.1 | 0.1 | 0.1 | 0.1 | 0.1 | 0.1 |
| 45.34 | 0.0005 | 0.5 | 0.3 | 0.5 | 0.4 | 0.4 | 0.5 |
| 46.11 | 0.0001 | 0.1 | 0.1 | 0.1 | 0.1 | 0.1 | 0.1 |
| 48.12 | 0.0016 | 1.6 | 1.0 | 1.5 | 1.1 | 1.3 | 1.4 |
| 48.60 | 0.0002 | 0.2 | 0.1 | 0.2 | 0.1 | 0.1 | 0.2 |
| 49.08 | 0.0008 | 0.8 | 0.5 | 0.7 | 0.5 | 0.6 | 0.7 |
| 49.37 | 0.0002 | 0.2 | 0.1 | 0.2 | 0.1 | 0.1 | 0.2 |
| 49.82 | 0.0004 | 0.4 | 0.2 | 0.4 | 0.3 | 0.3 | 0.3 |
| 49.97 | 0.0007 | 0.7 | 0.4 | 0.7 | 0.5 | 0.6 | 0.6 |
| 50.75 | 0.0004 | 0.4 | 0.2 | 0.4 | 0.3 | 0.3 | 0.3 |
| 51.49 | 0.0003 | 0.3 | 0.2 | 0.3 | 0.2 | 0.2 | 0.2 |
| 52.05 | 0.0002 | 0.2 | 0.1 | 0.2 | 0.2 | 0.2 | 0.2 |
| 52.28 | 0.0001 | 0.1 | 0.1 | 0.1 | 0.1 | 0.1 | 0.1 |
| 52.87 | 0.0001 | 0.1 | 0.1 | 0.1 | 0.1 | 0.1 | 0.1 |
| 52.98 | 0.0007 | 0.7 | 0.4 | 0.7 | 0.5 | 0.6 | 0.6 |
| 53.19 | 0.0009 | 0.9 | 0.6 | 0.9 | 0.6 | 0.8 | 0.8 |
| 53.96 | 0.0008 | 0.8 | 0.5 | 0.8 | 0.6 | 0.7 | 0.7 |
| 54.61 | 0.0006 | 0.7 | 0.4 | 0.6 | 0.4 | 0.5 | 0.5 |
| 55.11 | 0.0007 | 0.7 | 0.4 | 0.7 | 0.5 | 0.6 | 0.6 |
| 55.60 | 0.0002 | 0.2 | 0.1 | 0.2 | 0.1 | 0.2 | 0.1 |
| 56.13 | 0.0003 | 0.3 | 0.2 | 0.3 | 0.2 | 0.2 | 0.2 |
| 56.45 | 0.0013 | 1.3 | 0.8 | 1.3 | 0.9 | 1.1 | 1.1 |
| 57.22 | 0.0004 | 0.5 | 0.3 | 0.4 | 0.3 | 0.4 | 0.4 |
| 58.77 | 0.0015 | 1.5 | 1.0 | 1.5 | 1.0 | 1.3 | 1.2 |
| 59.70 | 0.0011 | 1.1 | 0.7 | 1.1 | 0.7 | 0.9 | 0.9 |
| 60.85 | 0.0109 | 11.5 | 7.2 | 11.1 | 7.7 | 9.7 | 9.2 |
| 61.43 | 0.0030 | 3.2 | 2.0 | 3.0 | 2.1 | 2.7 | 2.5 |
| 62.62 | 0.0054 | 5.7 | 3.6 | 5.5 | 3.8 | 4.8 | 4.5 |
| 65.07 | 0.0015 | 1.7 | 1.0 | 1.6 | 1.1 | 1.4 | 1.3 |
| 67.11 | 0.0003 | 0.3 | 0.2 | 0.3 | 0.2 | 0.3 | 0.2 |
| 68.05 | 0.0014 | 1.5 | 1.0 | 1.5 | 1.0 | 1.3 | 1.2 |
| 68.62 | 0.0037 | 3.9 | 2.5 | 3.8 | 2.6 | 3.4 | 3.0 |
| 69.42 | 0.0062 | 6.7 | 4.3 | 6.5 | 4.5 | 5.8 | 5.1 |
| 70.51 | 0.0008 | 0.8 | 0.5 | 0.8 | 0.5 | 0.7 | 0.6 |
| 74.24 | 0.0017 | 1.9 | 1.2 | 1.9 | 1.3 | 1.7 | 1.4 |
| 74.67 | 0.0010 | 1.1 | 0.7 | 1.0 | 0.7 | 0.9 | 0.8 |
| 76.28 | 0.0002 | 0.2 | 0.2 | 0.2 | 0.2 | 0.2 | 0.2 |
| 80.57 | 0.0003 | 0.4 | 0.2 | 0.4 | 0.3 | 0.3 | 0.3 |
| 82.14 | 0.0002 | 0.2 | 0.1 | 0.2 | 0.1 | 0.2 | 0.2 |
| 82.56 | 0.0008 | 0.9 | 0.6 | 0.9 | 0.6 | 0.8 | 0.7 |
| 84.56 | 0.0010 | 1.1 | 0.8 | 1.1 | 0.8 | 1.0 | 0.8 |
| 86.49 | 0.0003 | 0.3 | 0.2 | 0.3 | 0.2 | 0.3 | 0.2 |
| 92.01 | 0.0010 | 1.2 | 0.8 | 1.2 | 0.8 | 1.1 | 0.9 |
| 92.24 | 0.0004 | 0.4 | 0.3 | 0.4 | 0.3 | 0.4 | 0.3 |
| 93.13 | 0.0007 | 0.8 | 0.5 | 0.8 | 0.5 | 0.7 | 0.6 |
| 96.39 | 0.0002 | 0.2 | 0.1 | 0.2 | 0.1 | 0.2 | 0.1 |
| 97.91 | 0.0005 | 0.6 | 0.4 | 0.6 | 0.4 | 0.6 | 0.5 |
| 98.50 | 0.0015 | 1.7 | 1.2 | 1.7 | 1.2 | 1.6 | 1.3 |
| 98.96 | 0.0002 | 0.2 | 0.1 | 0.2 | 0.1 | 0.2 | 0.1 |
| 99.35 | 0.0006 | 0.7 | 0.5 | 0.7 | 0.5 | 0.6 | 0.5 |
| 99.87 | 0.0011 | 1.3 | 0.9 | 1.3 | 0.9 | 1.2 | 0.9 |
| 101.27 | 0.0005 | 0.6 | 0.4 | 0.6 | 0.4 | 0.5 | 0.4 |
| 104.91 | 0.0012 | 1.3 | 0.9 | 1.3 | 0.9 | 1.2 | 1.0 |
| 107.95 | 0.0010 | 1.2 | 0.8 | 1.2 | 0.8 | 1.1 | 0.9 |
| 110.54 | 0.0009 | 1.0 | 0.7 | 1.0 | 0.7 | 0.9 | 0.7 |
| 114.75 | 0.0020 | 2.3 | 1.6 | 2.3 | 1.6 | 2.2 | 1.7 |
| 117.20 | 0.0008 | 0.9 | 0.6 | 0.9 | 0.6 | 0.9 | 0.7 |
| 117.99 | 0.0011 | 1.3 | 0.9 | 1.3 | 0.9 | 1.2 | 0.9 |
| 118.66 | 0.0005 | 0.6 | 0.4 | 0.6 | 0.4 | 0.6 | 0.5 |
| 120.05 | 0.0002 | 0.3 | 0.2 | 0.2 | 0.2 | 0.2 | 0.2 |
| 121.90 | 0.0006 | 0.7 | 0.5 | 0.7 | 0.5 | 0.7 | 0.5 |
| 123.33 | 0.0004 | 0.5 | 0.3 | 0.5 | 0.3 | 0.4 | 0.3 |
| 124.21 | 0.0004 | 0.5 | 0.4 | 0.5 | 0.4 | 0.5 | 0.4 |
| 125.07 | 0.0006 | 0.7 | 0.5 | 0.7 | 0.5 | 0.7 | 0.5 |
| 125.96 | 0.0002 | 0.2 | 0.2 | 0.2 | 0.2 | 0.2 | 0.2 |
| 126.63 | 0.0013 | 1.5 | 1.1 | 1.5 | 1.1 | 1.4 | 1.1 |
| 128.59 | 0.0004 | 0.5 | 0.3 | 0.5 | 0.3 | 0.5 | 0.3 |
| 128.86 | 0.0002 | 0.3 | 0.2 | 0.3 | 0.2 | 0.3 | 0.2 |
| 129.79 | 0.0011 | 1.3 | 1.0 | 1.3 | 1.0 | 1.3 | 1.0 |
| 130.68 | 0.0002 | 0.2 | 0.1 | 0.2 | 0.1 | 0.2 | 0.1 |
| 132.25 | 0.0007 | 0.8 | 0.6 | 0.8 | 0.6 | 0.8 | 0.6 |
| 133.52 | 0.0025 | 3.0 | 2.1 | 3.0 | 2.2 | 2.9 | 2.2 |
| 134.34 | 0.0024 | 2.8 | 2.0 | 2.8 | 2.0 | 2.7 | 2.1 |
| 134.86 | 0.0001 | 0.1 | 0.1 | 0.1 | 0.1 | 0.1 | 0.1 |
| 137.39 | 0.0014 | 1.7 | 1.2 | 1.7 | 1.2 | 1.6 | 1.2 |
| 138.25 | 0.0102 | 12.0 | 8.7 | 12.0 | 8.7 | 11.7 | 8.8 |
| 139.03 | 0.0025 | 3.0 | 2.2 | 3.0 | 2.2 | 2.9 | 2.2 |
| 139.46 | 0.0041 | 4.8 | 3.5 | 4.8 | 3.5 | 4.7 | 3.5 |
| 140.76 | 0.0086 | 10.2 | 7.4 | 10.2 | 7.4 | 9.9 | 7.5 |
| 142.70 | 0.0078 | 9.3 | 6.7 | 9.2 | 6.7 | 9.0 | 6.8 |
| 143.61 | 0.0060 | 7.1 | 5.2 | 7.1 | 5.2 | 6.9 | 5.2 |
| 145.39 | 0.0028 | 3.3 | 2.4 | 3.3 | 2.4 | 3.2 | 2.4 |
| 149.90 | 0.0142 | 16.9 | 12.4 | 16.9 | 12.4 | 16.6 | 12.5 |
| Sum | 0.1800 | 190.2 | 125.0 | 196.4 | 141.8 | 196.6 | 170.5 |

Both edges move into the gap, so its shift is minus their sum. A band isn't parabolic over the whole sphere, so the sum is repeated with every mass halved and doubled, and the larger change is its error bar.

| T (K) | Shift of the gap (meV) | With the masses halved | Doubled | Error bar |
| --- | --- | --- | --- | --- |
| 0 | −315.2 | −266.9 | −360.1 | 48.4 |
| 300 | −338.3 | −294.2 | −373.4 | 44.0 |
| 600 | −367.2 | −334.1 | −383.6 | 33.0 |

Fröhlich's coupling constant, the sum of s e²k/2ħω averaged over directions, is 7.45 for holes and 2.76 for electrons with these masses. The carriers' calculation uses its own bands' thermally averaged masses and one effective phonon, so its constants differ.

### Thermal expansion

The supercells keep the static lattice. In the calculation of compression and biaxial strain, VASP's relaxations under pressure changed this polymorph's gap by dE/d ln V = −1.54 eV. The calculation of thermal expansion and heat capacity works to first order in the phonons' Grüneisen tensors, in the structure search's learned potential, which isn't PET-MAD. It gave the volume's expansion coefficient, in 10⁻⁶/K, as 26.9 at 100 K, 36.0 at 200 K, 40.6 at 300 K, 43.0 at 400 K and 45.0 at 600 K. That is joined by straight lines from zero at 0 K and integrated. This leaves out the expansion by zero-point motion, and takes the cell to swell in the shape in which it shrinks under pressure.

| T (K) | ΔV/V | Shift of the gap (meV) |
| --- | --- | --- |
| 300 | 0.00832 | −1.54 eV × 0.00832 = −12.8 |
| 600 | 0.02130 | −1.54 eV × 0.02130 = −32.8 |

### Error bars and the sum

The sampling error is the standard error over the patterns. The error from the choice of levels is the difference from the wide groups' mean shifts, of −162.5 meV at 0 K, −259.5 meV at 300 K and −427.1 meV at 600 K. The error from the size is the difference between the two supercells' wide groups at 300 K, |−259.5 − (−213.2)| = 46.3 meV, or that difference's standard error of 48.5 meV if it is more. It includes the smaller supercell's sampling noise and its coarser sum over the electrons' wave vectors, and tests no direction in which the two are equally long. At another temperature it is multiplied by the ratio of the wide groups' shifts, capped at 2. The error from the amplitudes is the shift times |1/√r − 1| at 0 K, and times |1/r − 1| above.

| T (K) | Sampling (meV) | Choice of levels (meV) | Supercell's size, by the wider groups (meV) | Amplitudes (meV) | In quadrature (meV) | DFT's restoring work over the harmonic one |
| --- | --- | --- | --- | --- | --- | --- |
| 0 | 7.4 | 38.8 | 30.4 | 3.9 | 50.0 | 1.04 |
| 300 | 14.5 | 50.7 | 48.5 | 17.6 | 73.8 | 1.06 |
| 600 | 22.7 | 67.8 | 79.9 | 47.7 | 117.3 | 1.11 |

The parts add up as follows, and their bars in quadrature.

| T (K) | In the supercell (meV) | By longer polar waves (meV) | By expansion (meV) | In all (meV) |
| --- | --- | --- | --- | --- |
| 0 | −201 ± 50 | −315 ± 48 | 0 | −516 ± 70 |
| 300 | −310 ± 74 | −338 ± 44 | −13 | −661 ± 86 |
| 600 | −495 ± 117 | −367 ± 33 | −33 | −895 ± 122 |

Between 300 and 600 K the slope is (−895 − (−661))/300 = −0.780 meV/K. The patterns' own slopes in the supercell are −0.555, −0.659 and −0.632 meV/K, with a standard error of 0.031. The errors from the levels, the size and the amplitudes change between those temperatures by 0.057, 0.104 and 0.100 meV/K, and all four in quadrature give ±0.159 meV/K.

If one phonon of energy E did it all, the supercell's shift would be A coth(E/2kT). A least-squares fit to the three temperatures gives A = −208.0 meV and E = 45.6 meV, and misses by at most 16.3 meV. Fitted one at a time, the patterns give 49.8, 44.7 and 42.8 meV, a standard error of 2.1. Fitted in the same way, the wider groups of levels give 42.1. The supercell's mean phonon has 60.1 meV.

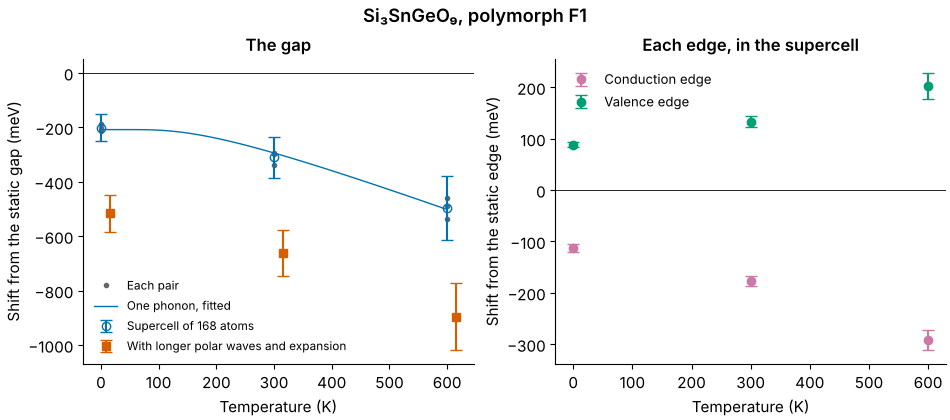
The gap's shift from its value with the atoms at rest, with its error bars (left), and each edge's shift in the main supercell, with its standard error (right). Points of one temperature are set a little apart.

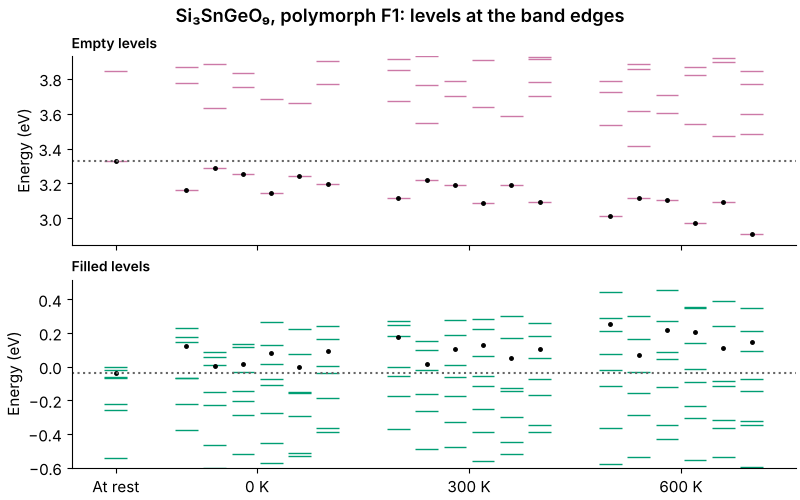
The levels at each band edge's wave vector in the main supercell, at rest and in each displaced arrangement that is used, measured from the highest filled level at rest. Black dots are the means that stand for the edges, and the dotted lines are those at rest.

### Limits

No bar covers the functional's error in the coupling, or the error of the expansion's part. Self-trapping and spin–orbit coupling are left out. Each edge is followed at one wave vector, and another may pass it.

Fröhlich's coupling constant is 7.5 for holes, from the masses at the very edges and summed over all polar phonons (thermally averaged masses and one effective phonon, as used for mobility, give other values). The longer polar waves are taken only to lowest order, which no bar covers.

The longer polar waves' part is for a free electron and a free hole, and would be smaller for a bound pair. Its bar is from halving and doubling the masses.

The expansion by zero-point motion is left out.

### Wall time and hardware

Phonons by finite displacements in PET-MAD, supercells of 168 and 56 atoms: 194 s of wall time on 16 virtual x86-64 CPUs (Intel(R) Xeon(R) Processor @ 2.80GHz), loading included
VASP, r²SCAN+rVV10, self-consistent supercell of 168 atoms: a median of 27 min of wall time each (25 to 29 over 2 runs, to the nearest minute), on 60 virtual x86-64 CPUs of shared hosts
VASP, r²SCAN+rVV10, self-consistent supercell of 168 atoms: a median of 106 min of wall time each (46 to 167 over 17 runs, to the nearest minute), on 16 virtual x86-64 CPUs of shared hosts
VASP, r²SCAN+rVV10, self-consistent supercell of 56 atoms: a median of 2 min of wall time each (2 to 6 over 5 runs, to the nearest minute), on 60 virtual x86-64 CPUs of shared hosts

## NMR shieldings of Si3SnGeO9, polymorph F1

A magnetic field drives currents in the electrons, whose own field at a nucleus is −σB. The shielding tensor σ has principal values σ₁₁ ≤ σ₂₂ ≤ σ₃₃. Their mean is the isotropic shielding, which places a line under fast spinning. The span σ₃₃ − σ₁₁ and the skew, 3(mean − σ₂₂)/span, give the shape of a powder's line at rest. A spectrum shows shifts and not shieldings, δ = σ(reference) − σ, so each reference here is calculated too.

VASP finds the currents by linear response with gauge-including projectors (GIPAW), at a cutoff of 600 eV and with scalar relativity. It has that response neither for hybrids nor with the kinetic-energy density, so the functional is r²SCAN-L, the form of r²SCAN that takes the density's Laplacian in its place, on the structures as r²SCAN+rVV10 relaxed them. Its gaps are too narrow, which tends to stretch the differences between sites. The k-meshes are moved off Γ, which makes them converge faster, and each crystal is run on two. Their difference is the error bar, which leaves out the functional's error, vibrations and spin–orbit coupling. That last omission matters at and beside Sn.

VASP lists each atom's tensor without and with the field of the sample's own magnetisation. The first is used here, and that field is added for a sphere from the valence electrons' susceptibility, since spherical cores add nothing to another nucleus's isotropic shielding. VASP has two approximations to that susceptibility, and this is the one called vGv, whereas its own second column takes pGv. The tensors are then averaged over the crystal's symmetry, of which VASP may use only a part.

Ordering of polymorph F1: F1-28, P1, 56 atoms, standing for orderings with 66% of the polymorph's weight at 300 K. Taken as metals: Sn.

For reference, SiO2, GeO2, SnO2 and Sn are relaxed in the same way and put through the same calculation. They made up the lowest mixture of competing phases at 0 K in the learned potential of the structure search. DFT may favour another mixture, so a sample that split could hold other phases, with other spectra.

### Si3SnGeO9, polymorph F1, ordering F1-28

Within 0.02 Å its space group is P1, and its cell of 56 atoms has these vectors in Å, which fix x, y and z: a₁ = (4.9752, 0.0000, 0.0000); a₂ = (-0.4112, 8.2189, 0.0000); a₃ = (-1.0980, -1.8388, 19.3566). Each atom's number in VASP's tables for this cell (a supercell has its own), its site and its fractional coordinates are:

```
  1 O1    0.00606 0.78114 0.60058
  2 O2    0.51467 0.30531 0.44446
  3 O3    0.33791 0.99526 0.42427
  4 O4    0.54566 0.30726 0.63297
  5 O5    0.18109 0.18990 0.52946
  6 O6    0.83548 0.80997 0.47286
  7 O7    0.99862 0.21985 0.40207
  8 O8    0.49042 0.69229 0.55586
  9 O9    0.65870 0.00212 0.57476
 10 O10   0.47974 0.71456 0.36764
 11 O11   0.98394 0.79648 0.34630
 12 O12   0.06287 0.20149 0.65857
 13 O13   0.13988 0.47837 0.59691
 14 O14   0.86074 0.52274 0.40368
 15 O15   0.62148 0.29011 0.31253
 16 O16   0.38890 0.71054 0.68800
 17 O17   0.64215 0.04444 0.72359
 18 O18   0.36996 0.95580 0.28746
 19 O19   0.00464 0.30438 0.10764
 20 O20   0.52987 0.81619 0.95248
 21 O21   0.36754 0.48444 0.92060
 22 O22   0.47665 0.78974 0.13554
 23 O23   0.12924 0.66941 0.03042
 24 O24   0.86912 0.32597 0.96580
 25 O25   0.98523 0.71452 0.89316
 26 O26   0.48082 0.17718 0.04109
 27 O27   0.61049 0.51589 0.07519
 28 O28   0.50326 0.21029 0.86295
 29 O29   0.00845 0.28819 0.84030
 30 O30   0.97327 0.70650 0.15566
 31 O31   0.08608 0.96740 0.08894
 32 O32   0.87639 0.02389 0.90523
 33 O33   0.58742 0.79769 0.81712
 34 O34   0.40990 0.19814 0.18783
 35 O35   0.59420 0.54515 0.21411
 36 O36   0.39002 0.45232 0.78247
 37 Si1   0.29557 0.86977 0.35404
 38 Si2   0.25844 0.66580 0.60994
 39 Si3   0.74726 0.33459 0.39100
 40 Si4   0.23181 0.29506 0.60362
 41 Si5   0.78924 0.70987 0.39767
 42 Si6   0.25931 0.17743 0.45015
 43 Si7   0.74678 0.82059 0.55114
 44 Si8   0.31787 0.36485 0.84869
 45 Si9   0.66248 0.63350 0.14792
 46 Si10  0.74163 0.83964 0.89268
 47 Si11  0.16894 0.78483 0.10260
 48 Si12  0.81264 0.21034 0.89373
 49 Ge1   0.72240 0.13288 0.65105
 50 Ge2   0.25183 0.15947 0.10551
 51 Ge3   0.25559 0.67300 0.94943
 52 Ge4   0.74013 0.33157 0.04679
 53 Sn1   0.69511 0.58549 0.74518
 54 Sn2   0.30431 0.41251 0.25699
 55 Sn3   0.69345 0.06305 0.24615
 56 Sn4   0.30437 0.93084 0.75714
```

| Site | Atoms in the cell | Neighbours (within 1.2 times either atom's nearest, as they are or scaled by covalent radii, with no atom but hydrogen between; a cation among anions lists only those) |
| --- | --- | --- |
| O1 | 1 | 2 Si at 1.62–1.63 Å |
| O2 | 1 | 2 Si at 1.62 Å |
| O3 | 1 | 2 Si at 1.61–1.63 Å |
| O4 | 1 | 1 Si at 1.63 Å; 1 Ge at 1.77 Å |
| O5 | 1 | 2 Si at 1.61–1.61 Å |
| O6 | 1 | 2 Si at 1.61–1.61 Å |
| O7 | 1 | 2 Si at 1.62–1.63 Å |
| O8 | 1 | 2 Si at 1.63 Å |
| O9 | 1 | 1 Si at 1.61 Å; 1 Ge at 1.76 Å |
| O10 | 1 | 2 Si at 1.62–1.64 Å |
| O11 | 1 | 2 Si at 1.62–1.63 Å |
| O12 | 1 | 1 Si at 1.62 Å; 1 Ge at 1.75 Å |
| O13 | 1 | 2 Si at 1.61 Å |
| O14 | 1 | 2 Si at 1.61 Å |
| O15 | 1 | 1 Si at 1.62 Å; 2 Sn at 2.20–2.23 Å |
| O16 | 1 | 1 Si at 1.62 Å; 2 Sn at 2.19–2.23 Å |
| O17 | 1 | 1 Ge at 1.71 Å; 1 Sn at 2.05 Å |
| O18 | 1 | 1 Si at 1.59 Å; 1 Sn at 2.04 Å |
| O19 | 1 | 2 Ge at 1.75 Å |
| O20 | 1 | 1 Si at 1.63 Å; 1 Ge at 1.75 Å |
| O21 | 1 | 1 Si at 1.64 Å; 1 Ge at 1.73 Å |
| O22 | 1 | 2 Si at 1.62–1.65 Å |
| O23 | 1 | 1 Si at 1.62 Å; 1 Ge at 1.73 Å |
| O24 | 1 | 1 Si at 1.62 Å; 1 Ge at 1.73 Å |
| O25 | 1 | 1 Si at 1.63 Å; 1 Ge at 1.75 Å |
| O26 | 1 | 2 Ge at 1.75 Å |
| O27 | 1 | 1 Si at 1.64 Å; 1 Ge at 1.73 Å |
| O28 | 1 | 2 Si at 1.62–1.64 Å |
| O29 | 1 | 2 Si at 1.62–1.63 Å |
| O30 | 1 | 2 Si at 1.61–1.62 Å |
| O31 | 1 | 1 Si at 1.62 Å; 1 Ge at 1.74 Å |
| O32 | 1 | 2 Si at 1.62 Å |
| O33 | 1 | 1 Si at 1.62 Å; 2 Sn at 2.18–2.24 Å |
| O34 | 1 | 1 Ge at 1.74 Å; 2 Sn at 2.17–2.22 Å |
| O35 | 1 | 1 Si at 1.58 Å; 1 Sn at 2.03 Å |
| O36 | 1 | 1 Si at 1.58 Å; 1 Sn at 2.03 Å |
| Si1 | 1 | 4 O at 1.59–1.64 Å |
| Si2 | 1 | 4 O at 1.62–1.63 Å |
| Si3 | 1 | 4 O at 1.61–1.62 Å |
| Si4 | 1 | 4 O at 1.61–1.63 Å |
| Si5 | 1 | 4 O at 1.61–1.62 Å |
| Si6 | 1 | 4 O at 1.61–1.63 Å |
| Si7 | 1 | 4 O at 1.61–1.63 Å |
| Si8 | 1 | 4 O at 1.58–1.64 Å |
| Si9 | 1 | 4 O at 1.58–1.65 Å |
| Si10 | 1 | 4 O at 1.62–1.63 Å |
| Si11 | 1 | 4 O at 1.61–1.62 Å |
| Si12 | 1 | 4 O at 1.62–1.62 Å |
| Ge1 | 1 | 4 O at 1.71–1.77 Å |
| Ge2 | 1 | 4 O at 1.74–1.75 Å |
| Ge3 | 1 | 4 O at 1.73–1.75 Å |
| Ge4 | 1 | 4 O at 1.73–1.76 Å |
| Sn1 | 1 | 3 O at 2.03–2.24 Å |
| Sn2 | 1 | 3 O at 2.03–2.22 Å |
| Sn3 | 1 | 3 O at 2.04–2.23 Å |
| Sn4 | 1 | 3 O at 2.05–2.23 Å |

The main mesh makes the crystal repeat after at least 14.9 Å, with 6 k-points. On it r²SCAN-L's least direct gap is 3.67 eV. VASP's susceptibility, in 10⁻⁶ cm³ per mole of cells, and its tensors, in ppm, are:

```
Approximate magnetic susceptibility, vGv (10^-6 cm^3/mole)
     1       -409.312414         10.064874         -3.200940
     2         10.251014       -399.028222         -7.898919
     3         -3.097944         -8.175068       -410.871963

CSA tensor (J. Mason, Solid State Nucl. Magn. Reson. 2, 285 (1993))
  for chemical shielding  (including the isotropic core contribution)
  BDIR labels direction of applied magnetic field (i.e. B0)
  For BDIR==1, B0 along x-axis, etc.
  Induced field listed along cartesian directions for each BDIR
 ------------------------------------------------------------------------------------------
                 EXCLUDING G=0 CONTRIBUTION              INCLUDING G=0 CONTRIBUTION
 ------------------------------------------------------------------------------------------
  ion  BDIR            X           Y           Z                X           Y           Z
          (   iso_shield        span        skew ) (   iso_shield        span        skew )
 ------------------------------------------------------------------------------------------
    1     1     240.6301    -27.4480     24.4871         248.5058    -27.6602     24.5224
          2     -30.8508    214.6634    -12.1441         -31.0765    222.3490    -12.0353
          3      24.9002     -9.9320    208.8202          24.9302     -9.8403    216.6817
          (     221.3712     78.4847      0.7994 ) (     229.1789     78.8730      0.7936 )
    2     1     225.9106     26.6380    -25.3535         233.7862     26.4259    -25.3182
          2      30.0295    208.8139    -11.9703          29.8038    216.4995    -11.8615
          3     -29.8339    -13.3745    208.7388         -29.8039    -13.2828    216.6004
          (     214.4878     79.2308      0.6958 ) (     222.2954     78.8844      0.6964 )
    3     1     189.8207     -6.3764     -4.5539         197.6964     -6.5886     -4.5185
          2      -6.1337    229.0474     26.4736          -6.3594    236.7330     26.5824
          3      -5.9427     27.5685    215.7036          -5.9128     27.6602    223.5652
          (     211.5239     62.5669      0.8136 ) (     219.3315     62.6113      0.8188 )
    4     1     199.9210    -14.6714     13.7027         207.7967    -14.8836     13.7381
          2      -8.2569    196.2334     -0.5776          -8.4826    203.9190     -0.4688
          3      17.8698     -6.8564    179.1480          17.8997     -6.7647    187.0096
          (     191.7675     45.2674      0.1712 ) (     199.5751     45.4475      0.1807 )
    5     1     194.5911     -0.6611     -7.3669         202.4667     -0.8733     -7.3315
          2      -1.2572    195.6014     10.4965          -1.4829    203.2870     10.6053
          3      -7.8846     11.4172    266.3927          -7.8547     11.5089    274.2542
          (     218.8617     75.1794      0.9891 ) (     226.6693     75.1345      0.9979 )
    6     1     197.6845     -0.0867    -10.1994         205.5601     -0.2988    -10.1641
          2      -1.7284    200.0519      8.7490          -1.9541    207.7375      8.8579
          3      -9.5102      9.5175    267.5985          -9.4803      9.6092    275.4601
          (     221.7783     73.8862      0.9290 ) (     229.5859     73.8473      0.9372 )
    7     1     243.0434    -27.7184     23.8914         250.9191    -27.9306     23.9268
          2     -30.3534    214.9001    -12.8333         -30.5791    222.5857    -12.7245
          3      23.7471    -10.4346    209.7797          23.7770    -10.3429    217.6412
          (     222.5744     77.4337      0.8577 ) (     230.3820     77.8498      0.8502 )
    8     1     220.0567     26.6633    -24.3003         227.9323     26.4511    -24.2649
          2      31.9635    209.5913    -11.9575          31.7378    217.2769    -11.8487
          3     -30.2333    -12.1305    207.6050         -30.2034    -12.0388    215.4666
          (     212.4176     80.0718      0.5958 ) (     220.2253     79.7057      0.5958 )
    9     1     179.7064     -9.4816     -0.8480         187.5821     -9.6938     -0.8127
          2      -6.4932    211.5479     29.1289          -6.7188    219.2335     29.2377
          3      -0.2959     21.2375    209.7799          -0.2660     21.3292    217.6415
          (     200.3448     60.3130      0.6000 ) (     208.1524     60.5621      0.5942 )
   10     1     223.5352    -15.5396     15.3549         231.4108    -15.7518     15.3902
          2     -17.2612    205.3416     -4.8136         -17.4869    213.0272     -4.7048
          3      19.3203     -5.7402    193.3315          19.3502     -5.6485    201.1931
          (     207.4027     54.7597      0.5623 ) (     215.2104     54.9654      0.5682 )
   11     1     236.0149     19.1982    -10.3821         243.8905     18.9860    -10.3467
          2      19.9192    211.3587     -5.0012          19.6935    219.0443     -4.8924
          3      -8.5711     -5.0172    205.5303          -8.5412     -4.9255    213.3919
          (     217.6346     48.8712      0.9028 ) (     225.4422     48.5855      0.9030 )
   12     1     221.7256     12.4149     -5.2683         229.6012     12.2027     -5.2329
          2      18.1257    199.4565     -1.4104          17.9001    207.1421     -1.3016
          3     -11.8591     -7.1405    196.9995         -11.8292     -7.0488    204.8611
          (     206.0605     40.4091      0.8663 ) (     213.8681     40.1472      0.8661 )
   13     1     197.4858     -3.5970      2.1268         205.3615     -3.8092      2.1622
          2      -3.4878    269.5225      3.3290          -3.7135    277.2081      3.4378
          3       2.5177      7.5821    191.8432           2.5476      7.6738    199.7048
          (     219.6172     79.5593      0.8042 ) (     227.4248     79.4678      0.8021 )
   14     1     198.4947     -2.8071      1.8436         206.3704     -3.0193      1.8790
          2      -0.2161    275.8106      5.4034          -0.4418    283.4962      5.5122
          3       2.2713      9.2246    198.3468           2.3012      9.3163    206.2084
          (     224.2174     80.6761      0.8896 ) (     232.0250     80.5917      0.8867 )
   15     1     127.1902    -25.8527     -2.9873         135.0658    -26.0648     -2.9520
          2     -29.8499    141.5757      1.2278         -30.0756    149.2613      1.3366
          3       5.7600     12.7621    125.9306           5.7899     12.8538    133.7922
          (     131.5655     59.4761      0.2453 ) (     139.3731     59.8944      0.2398 )
   16     1     133.0400    -18.0415    -10.1974         140.9156    -18.2537    -10.1620
          2     -22.1429    151.6424     -2.2838         -22.3686    159.3280     -2.1750
          3      -0.8960      9.1258    130.2759          -0.8661      9.2175    138.1374
          (     138.3194     46.0588      0.5363 ) (     146.1270     46.3317      0.5356 )
   17     1     160.2012     28.8024    -16.7034         168.0768     28.5902    -16.6680
          2      12.7002     83.9897     12.5597          12.4745     91.6753     12.6685
          3      -2.4696      5.7570    143.9729          -2.4397      5.8487    151.8345
          (     129.3879     90.8918     -0.4709 ) (     137.1955     90.8682     -0.4736 )
   18     1     173.0639     32.6634    -21.8532         180.9395     32.4512    -21.8178
          2      27.5407     87.6265      1.3048          27.3150     95.3121      1.4136
          3     -23.6573     -8.2894    157.4231         -23.6274     -8.1977    165.2847
          (     139.3712    118.1228     -0.1215 ) (     147.1788    118.0175     -0.1234 )
   19     1     198.4153    -21.4106     19.2266         206.2909    -21.6228     19.2620
          2     -21.7907    181.2104      5.3861         -22.0164    188.8960      5.4949
          3      17.5840      2.1938    191.1072          17.6139      2.2855    198.9687
          (     190.2443     59.7996     -0.0301 ) (     198.0519     60.2355     -0.0356 )
   20     1     205.5264     27.3361    -11.3776         213.4020     27.1239    -11.3422
          2      24.8756    199.0485     -1.5662          24.6499    206.7341     -1.4574
          3     -26.2680     -6.8130    197.3491         -26.2381     -6.7213    205.2106
          (     200.6413     64.4513      0.3111 ) (     208.4489     64.0708      0.3089 )
   21     1     185.3630     -5.0520      1.7246         193.2387     -5.2642      1.7600
          2      -6.3479    216.7244     14.2632          -6.5736    224.4101     14.3720
          3     -11.0634     26.2574    201.7355         -11.0335     26.3491    209.5971
          (     201.2743     47.8755      0.8494 ) (     209.0820     47.8952      0.8579 )
   22     1     216.6104    -12.4702     15.5699         224.4861    -12.6824     15.6053
          2     -11.7366    199.0927     -2.0939         -11.9623    206.7783     -1.9851
          3      20.1954     -3.8350    192.7196          20.2253     -3.7433    200.5812
          (     202.8076     48.3543      0.4729 ) (     210.6152     48.5899      0.4764 )
   23     1     192.3094      2.6369     -5.8172         200.1851      2.4247     -5.7819
          2      -5.9473    192.4585      6.1801          -6.1729    200.1441      6.2889
          3     -12.2572     -2.5655    239.3685         -12.2273     -2.4738    247.2301
          (     208.0455     51.1920      0.8781 ) (     215.8531     51.3909      0.8694 )
   24     1     192.5847      8.5640     -4.6814         200.4604      8.3518     -4.6460
          2      -1.4626    187.1441      7.9438          -1.6883    194.8297      8.0527
          3     -14.1247     -2.2956    243.7005         -14.0948     -2.2039    251.5621
          (     207.8098     60.8962      0.7092 ) (     215.6174     60.8465      0.7175 )
   25     1     221.1105    -18.6516     25.6520         228.9862    -18.8638     25.6873
          2     -26.6093    203.5992     -8.0722         -26.8350    211.2848     -7.9634
          3      17.2373     -2.5649    200.5282          17.2672     -2.4732    208.3898
          (     208.4127     63.9095      0.5487 ) (     216.2203     64.2909      0.5431 )
   26     1     178.6471     17.5160    -19.2013         186.5227     17.3038    -19.1660
          2      22.4079    178.8693      2.2966          22.1822    186.5549      2.4054
          3     -22.1983      4.5349    184.0921         -22.1684      4.6266    191.9537
          (     180.5362     57.7879     -0.2183 ) (     188.3438     57.4665     -0.2211 )
   27     1     180.4596     -7.1645      4.9734         188.3353     -7.3767      5.0087
          2      -9.5345    212.2372     12.6653          -9.7602    219.9228     12.7741
          3     -10.3278     25.8086    194.7136         -10.2979     25.9003    202.5752
          (     195.8035     48.3906      0.7673 ) (     203.6111     48.6170      0.7597 )
   28     1     214.3281    -13.2898     14.2273         222.2038    -13.5019     14.2627
          2     -13.0143    195.6293     -0.6037         -13.2400    203.3149     -0.4949
          3      18.1388     -2.6703    190.2364          18.1687     -2.5786    198.0980
          (     200.0646     47.0309      0.4909 ) (     207.8722     47.3312      0.4903 )
   29     1     233.0831     19.2466    -12.3025         240.9588     19.0344    -12.2671
          2      18.6788    204.4372     -2.7113          18.4532    212.1228     -2.6025
          3      -8.1956     -0.6145    204.1810          -8.1657     -0.5228    212.0426
          (     213.9005     51.0929      0.6459 ) (     221.7081     50.8669      0.6433 )
   30     1     234.9160     21.1695    -12.3322         242.7916     20.9573    -12.2968
          2      21.1962    207.6275     -4.3897          20.9705    215.3131     -4.2809
          3      -9.9927     -1.6959    202.5803          -9.9628     -1.6042    210.4419
          (     215.0413     54.4472      0.7637 ) (     222.8489     54.1946      0.7616 )
   31     1     195.6448     -3.7725      1.8291         203.5204     -3.9847      1.8644
          2       8.6254    256.0600      5.8339           8.3997    263.7456      5.9427
          3       2.8054      7.4231    186.6567           2.8353      7.5148    194.5183
          (     212.7872     71.2056      0.7087 ) (     220.5948     71.0713      0.7057 )
   32     1     195.9759      0.2141      1.0073         203.8516      0.0019      1.0427
          2       1.6242    273.0632      1.6491           1.3985    280.7488      1.7579
          3       1.6742      6.3545    194.3956           1.7041      6.4462    202.2571
          (     221.1449     79.7675      0.9214 ) (     228.9525     79.6369      0.9191 )
   33     1     140.9839    -18.6907      2.6380         148.8595    -18.9028      2.6734
          2     -20.6902    148.7380     -2.4278         -20.9159    156.4236     -2.3190
          3      -1.2165     -2.9423    129.6702          -1.1866     -2.8506    137.5317
          (     139.7974     40.5852      0.7421 ) (     147.6050     40.9233      0.7348 )
   34     1     124.0682    -34.0163      7.2693         131.9438    -34.2285      7.3046
          2     -28.8862    127.9799     13.4762         -29.1119    135.6655     13.5850
          3      -2.4848      6.4714    118.1759          -2.4549      6.5631    126.0374
          (     123.4080     66.6625      0.1448 ) (     131.2156     67.1281      0.1403 )
   35     1     165.6169     45.3842    -26.3096         173.4926     45.1720    -26.2743
          2      42.0044    108.8344     -5.0273          41.7787    116.5200     -4.9185
          3     -28.0877    -14.8603    169.9203         -28.0578    -14.7686    177.7819
          (     148.1239    125.0386     -0.0345 ) (     155.9315    124.7860     -0.0357 )
   36     1     169.2605     40.8989    -21.5922         177.1361     40.6867    -21.5568
          2      37.8195    106.9439     -4.3308          37.5938    114.6295     -4.2220
          3     -24.3042    -12.1185    166.6580         -24.2743    -12.0268    174.5196
          (     147.6208    116.2317     -0.0875 ) (     155.4284    116.0051     -0.0892 )
   37     1     395.9813      6.4389    -18.4948         403.8569      6.2267    -18.4594
          2      15.4923    401.6360    -18.6757          15.2666    409.3216    -18.5669
          3     -11.5555    -32.0654    419.1532         -11.5256    -31.9737    427.0148
          (     405.5902     60.8349      0.8260 ) (     413.3978     60.6159      0.8219 )
   38     1     404.3410     -5.9841     -2.0261         412.2167     -6.1963     -1.9908
          2      12.0551    405.0043     -1.2243          11.8294    412.6899     -1.1155
          3       7.2023     -1.5642    411.2041           7.2322     -1.4725    419.0657
          (     406.8498     11.2658     -0.2077 ) (     414.6574     11.1214     -0.1338 )
   39     1     405.4387     -6.0997     -0.9829         413.3144     -6.3119     -0.9475
          2      12.4382    407.0182     -0.9196          12.2125    414.7038     -0.8108
          3       7.1461     -1.4257    413.5218           7.1760     -1.3340    421.3833
          (     408.6596     12.4792     -0.1611 ) (     416.4672     12.3375     -0.0924 )
   40     1     405.8955     11.5054    -10.2900         413.7711     11.2932    -10.2547
          2     -10.2245    401.4024    -14.2211         -10.4502    409.0880    -14.1123
          3       5.9294      3.1501    401.0183           5.9593      3.2418    408.8798
          (     402.7720     12.8377     -0.3776 ) (     410.5797     12.5856     -0.4249 )
   41     1     412.8394      9.4314     -9.9997         420.7151      9.2192     -9.9644
          2     -10.2662    410.1546    -13.6451         -10.4919    417.8402    -13.5362
          3       4.4240      3.6889    406.7083           4.4539      3.7806    414.5699
          (     409.9008     12.2856     -0.5941 ) (     417.7084     12.0301     -0.6479 )
   42     1     406.9880      4.3979      3.1542         414.8637      4.1858      3.1895
          2      -7.9930    419.1884      3.6576          -8.2187    426.8740      3.7664
          3     -18.3534      3.0442    417.9935         -18.3235      3.1359    425.8551
          (     414.7233     21.4551     -0.2483 ) (     422.5309     21.5250     -0.2132 )
   43     1     403.7760      2.9911      2.0163         411.6516      2.7790      2.0516
          2      -9.9116    417.8343      2.3842         -10.1373    425.5199      2.4930
          3     -20.5092      3.2487    411.3733         -20.4793      3.3404    419.2348
          (     410.9945     24.5164     -0.3049 ) (     418.8021     24.6047     -0.2749 )
   44     1     391.3282      7.2736    -19.2126         399.2038      7.0614    -19.1773
          2      17.5783    397.9967    -20.4699          17.3526    405.6823    -20.3611
          3     -11.0178    -33.4245    419.8130         -10.9879    -33.3328    427.6745
          (     403.0459     65.8227      0.8285 ) (     410.8535     65.5412      0.8291 )
   45     1     391.3688      7.0585    -19.0843         399.2445      6.8463    -19.0490
          2      17.2888    399.4033    -21.0045          17.0631    407.0889    -20.8957
          3     -10.4151    -34.3601    418.9742         -10.3852    -34.2684    426.8358
          (     403.2488     65.8234      0.8329 ) (     411.0564     65.5527      0.8324 )
   46     1     397.7424     -7.3437     -7.5585         405.6180     -7.5559     -7.5231
          2      11.2127    397.5156     -1.7917          10.9870    405.2012     -1.6829
          3       4.7409     -1.2976    404.3732           4.7708     -1.2059    412.2347
          (     399.8770      9.4658      0.3446 ) (     407.6847      9.2435      0.3990 )
   47     1     402.0369      7.9188    -12.0194         409.9125      7.7066    -11.9841
          2     -10.7346    403.0560    -16.0300         -10.9603    410.7416    -15.9212
          3       5.4940      5.5237    399.4585           5.5239      5.6154    407.3200
          (     401.5171     12.7929     -0.4488 ) (     409.3247     12.5673     -0.5033 )
   48     1     407.2006      9.7960    -11.4470         415.0762      9.5838    -11.4116
          2      -7.7187    406.2241    -13.7927          -7.9444    413.9097    -13.6839
          3       6.1663      6.1511    403.5385           6.1962      6.2428    411.4001
          (     405.6544     10.2403     -0.0578 ) (     413.4620      9.9460     -0.1171 )
   49     1    1330.0289     22.1504    -57.9723        1337.9045     21.9382    -57.9369
          2      45.3214   1349.6975    -66.8404          45.0957   1357.3831    -66.7316
          3     -42.4828   -100.7212   1429.1782         -42.4529   -100.6295   1437.0398
          (    1369.6349    206.7729      0.8781 ) (    1377.4425    206.5625      0.8774 )
   50     1    1349.7288    -16.7304    -31.0113        1357.6044    -16.9426    -30.9759
          2      37.3197   1339.0515      2.8253          37.0940   1346.7371      2.9341
          3       4.2882      1.0434   1379.9458           4.3181      1.1351   1387.8074
          (    1356.2420     53.9521      0.2075 ) (    1364.0496     53.8480      0.2159 )
   51     1    1390.5875     21.1182     11.3582        1398.4632     20.9060     11.3935
          2     -19.1843   1405.7863     11.1151         -19.4100   1413.4719     11.2239
          3     -58.7231      6.7845   1391.2186         -58.6932      6.8762   1399.0802
          (    1395.8642     51.6035     -0.4752 ) (    1403.6718     51.6641     -0.4578 )
   52     1    1366.2990     22.1225     24.6148        1374.1746     21.9103     24.6502
          2     -24.2738   1383.0982     12.7633         -24.4995   1390.7838     12.8721
          3     -51.5205      9.4168   1376.9668         -51.4906      9.5085   1384.8284
          (    1375.4546     38.8527     -0.0090 ) (    1383.2623     38.8734      0.0128 )
   53     1    3805.9832   -113.6750   -157.9125        3813.8589   -113.8872   -157.8771
          2      39.8025   3000.5439     22.5344          39.5768   3008.2295     22.6432
          3    -241.6859     -6.1324   3181.7814        -241.6560     -6.0407   3189.6430
          (    3329.4362    867.2582      0.7129 ) (    3337.2438    867.4690      0.7124 )
   54     1    3728.0117   -163.9228   -171.8141        3735.8873   -164.1349   -171.7788
          2      -1.0401   2943.5744     60.4146          -1.2657   2951.2600     60.5234
          3    -266.6079     51.3292   3187.2654        -266.5780     51.4209   3195.1270
          (    3286.2838    886.9046      0.5861 ) (    3294.0914    887.1749      0.5857 )
   55     1    3757.9288   -207.7537   -164.3574        3765.8045   -207.9659   -164.3220
          2    -102.3974   2965.0992     62.7531        -102.6231   2972.7848     62.8619
          3    -228.6288     57.0998   3183.9356        -228.5989     57.1915   3191.7972
          (    3302.3212    916.5038      0.5845 ) (    3310.1288    916.8388      0.5840 )
   56     1    3811.3729   -158.3336   -139.6712        3819.2486   -158.5458   -139.6358
          2     -37.5341   3007.3837     45.6772         -37.7598   3015.0693     45.7860
          3    -221.6374     20.9114   3177.0501        -221.6075     21.0031   3184.9117
          (    3331.9356    876.8488      0.6923 ) (    3339.7432    877.1327      0.6919 )
```

The susceptibility's mean is -406.4. For a cell of 791.5 Å³ that is -0.853×10⁻⁶ by volume, so the sample's own field adds −(8π/3) × (-0.853) = 7.14 ppm. Atom 1's tensor without that term has the diagonal 240.63, 214.66, 208.82, whose mean is 221.37. With the term, and averaged over like atoms, O1 has 228.51 ppm. Like atoms differ by at most 0.00 ppm before they are averaged.

| Site | σ₁₁ | σ₂₂ | σ₃₃ | Isotropic |
| --- | --- | --- | --- | --- |
| O1 | 199.5 | 207.7 | 278.3 | 228.5 |
| O2 | 191.3 | 203.4 | 270.2 | 221.6 |
| O3 | 195.9 | 201.5 | 258.5 | 218.7 |
| O4 | 177.5 | 196.2 | 223.0 | 198.9 |
| O5 | 200.9 | 201.0 | 276.1 | 226.0 |
| O6 | 203.5 | 205.8 | 277.4 | 228.9 |
| O7 | 201.8 | 207.7 | 279.6 | 229.7 |
| O8 | 187.6 | 203.8 | 267.3 | 219.6 |
| O9 | 183.2 | 195.5 | 243.8 | 207.5 |
| O10 | 192.3 | 204.2 | 247.2 | 214.5 |
| O11 | 207.7 | 210.2 | 256.4 | 224.8 |
| O12 | 198.9 | 201.7 | 239.1 | 213.2 |
| O13 | 197.6 | 205.5 | 277.1 | 226.8 |
| O14 | 203.0 | 207.6 | 283.6 | 231.4 |
| O15 | 111.2 | 134.0 | 171.0 | 138.7 |
| O16 | 126.5 | 137.2 | 172.7 | 145.5 |
| O17 | 83.9 | 150.9 | 174.8 | 136.5 |
| O18 | 85.0 | 151.4 | 203.1 | 146.5 |
| O19 | 166.9 | 198.1 | 227.1 | 197.4 |
| O20 | 179.0 | 201.2 | 243.1 | 207.8 |
| O21 | 191.3 | 194.7 | 239.2 | 208.4 |
| O22 | 189.5 | 202.3 | 238.1 | 210.0 |
| O23 | 197.0 | 200.2 | 248.3 | 215.2 |
| O24 | 191.8 | 200.4 | 252.7 | 215.0 |
| O25 | 189.2 | 204.0 | 253.5 | 215.6 |
| O26 | 156.8 | 192.0 | 214.3 | 187.7 |
| O27 | 184.8 | 190.6 | 233.4 | 202.9 |
| O28 | 187.4 | 199.5 | 234.7 | 207.2 |
| O29 | 201.0 | 210.2 | 251.9 | 221.0 |
| O30 | 201.9 | 208.5 | 256.2 | 222.2 |
| O31 | 192.8 | 203.2 | 263.8 | 219.9 |
| O32 | 200.7 | 203.9 | 280.3 | 228.3 |
| O33 | 131.5 | 136.9 | 172.4 | 146.9 |
| O34 | 98.6 | 127.5 | 165.6 | 130.6 |
| O35 | 92.1 | 156.8 | 216.9 | 155.3 |
| O36 | 95.0 | 158.3 | 211.0 | 154.8 |
| Si1 | 390.8 | 396.1 | 451.3 | 412.7 |
| Si2 | 408.1 | 414.5 | 419.3 | 414.0 |
| Si3 | 409.4 | 416.2 | 421.8 | 415.8 |
| Si4 | 402.8 | 411.7 | 415.3 | 409.9 |
| Si5 | 409.8 | 419.6 | 421.7 | 417.0 |
| Si6 | 410.4 | 423.4 | 431.9 | 421.9 |
| Si7 | 404.7 | 420.4 | 429.3 | 418.1 |
| Si8 | 386.5 | 392.1 | 452.0 | 410.2 |
| Si9 | 386.7 | 392.2 | 452.2 | 410.4 |
| Si10 | 403.0 | 405.8 | 412.3 | 407.0 |
| Si11 | 401.4 | 410.7 | 413.9 | 408.7 |
| Si12 | 407.7 | 413.1 | 417.6 | 412.8 |
| Ge1 | 1303.7 | 1316.4 | 1510.2 | 1376.8 |
| Ge2 | 1338.3 | 1359.6 | 1392.2 | 1363.4 |
| Ge3 | 1373.2 | 1410.9 | 1424.9 | 1403.0 |
| Ge4 | 1363.2 | 1382.4 | 1402.1 | 1382.6 |
| Sn1 | 3005.8 | 3130.6 | 3873.3 | 3336.6 |
| Sn2 | 2936.4 | 3120.3 | 3823.6 | 3293.4 |
| Sn3 | 2940.3 | 3131.0 | 3857.1 | 3309.5 |
| Sn4 | 3001.6 | 3136.8 | 3878.8 | 3339.1 |

The coarser mesh makes the crystal repeat after at least 8.2 Å, with 2 k-points. On it r²SCAN-L's least direct gap is 3.88 eV. VASP's susceptibility, in 10⁻⁶ cm³ per mole of cells, and its tensors, in ppm, are:

```
Approximate magnetic susceptibility, vGv (10^-6 cm^3/mole)
     1       -409.315983         10.011154         -9.065647
     2         10.211174       -394.050207        -13.357928
     3         -9.674212        -12.015115       -433.861614

CSA tensor (J. Mason, Solid State Nucl. Magn. Reson. 2, 285 (1993))
  for chemical shielding  (including the isotropic core contribution)
  BDIR labels direction of applied magnetic field (i.e. B0)
  For BDIR==1, B0 along x-axis, etc.
  Induced field listed along cartesian directions for each BDIR
 ------------------------------------------------------------------------------------------
                 EXCLUDING G=0 CONTRIBUTION              INCLUDING G=0 CONTRIBUTION
 ------------------------------------------------------------------------------------------
  ion  BDIR            X           Y           Z                X           Y           Z
          (   iso_shield        span        skew ) (   iso_shield        span        skew )
 ------------------------------------------------------------------------------------------
    1     1     238.2134    -24.3727     22.3814         246.0579    -24.5891     22.5444
          2     -31.5926    225.9456    -11.6500         -31.8068    233.5077    -11.5097
          3      23.9181    -11.3319    216.7703          24.0956    -11.2329    224.9952
          (     226.9764     73.1227      0.7185 ) (     234.8536     73.5865      0.7089 )
    2     1     227.0901     29.4826    -24.1043         234.9345     29.2662    -23.9413
          2      30.1702    206.6244    -14.6394          29.9560    214.1866    -14.4990
          3     -34.0111    -13.2231    216.2003         -33.8337    -13.1241    224.4252
          (     216.6382     84.4610      0.6478 ) (     224.5154     84.0599      0.6426 )
    3     1     192.5647     -9.8629     -5.4987         200.4092    -10.0793     -5.3357
          2      -5.2145    230.0821     26.5532          -5.4287    237.6443     26.6936
          3     -13.6664     28.1604    241.5422         -13.4890     28.2594    249.7671
          (     221.3964     75.2592      0.5394 ) (     229.2735     75.4833      0.5446 )
    4     1     184.0374     10.0348     13.7329         191.8819      9.8184     13.8959
          2      -4.4642    176.9982      2.8206          -4.6784    184.5604      2.9609
          3      22.1732    -13.5833    164.8747          22.3507    -13.4844    173.0996
          (     175.3034     42.2077     -0.2264 ) (     183.1806     42.2632     -0.1978 )
    5     1     200.2427     -4.4148     -9.5112         208.0872     -4.6312     -9.3482
          2       0.4459    192.6746     11.8326           0.2317    200.2367     11.9729
          3      -6.9880     11.9693    271.6679          -6.8105     12.0683    279.8928
          (     221.5284     83.5325      0.7966 ) (     229.4055     84.2443      0.7882 )
    6     1     205.8720     -4.5292    -14.4024         213.7165     -4.7455    -14.2394
          2      -1.3012    199.3889     12.2517          -1.5154    206.9510     12.3920
          3      -9.0176      9.4890    273.8068          -8.8402      9.5880    282.0317
          (     226.3559     79.7792      0.8373 ) (     234.2331     80.5039      0.8260 )
    7     1     240.4363    -25.2281     22.1203         248.2808    -25.4445     22.2833
          2     -31.7756    224.8526    -13.0398         -31.9898    232.4148    -12.8994
          3      22.0568    -13.0329    215.7862          22.2342    -12.9339    224.0111
          (     227.0251     72.5321      0.8415 ) (     234.9022     73.0266      0.8293 )
    8     1     223.5109     29.3280    -25.2712         231.3554     29.1117    -25.1082
          2      32.6186    208.1986    -13.7104          32.4044    215.7607    -13.5701
          3     -35.5037    -10.4544    216.8876         -35.3263    -10.3554    225.1125
          (     216.1990     87.4548      0.5249 ) (     224.0762     87.0047      0.5213 )
    9     1     183.2656    -14.6814      4.0740         191.1101    -14.8978      4.2370
          2      -3.2543    212.1887     28.1957          -3.4685    219.7508     28.3360
          3      -5.2811     19.8679    242.7521          -5.1037     19.9669    250.9771
          (     212.7355     76.3281      0.4226 ) (     220.6127     76.8690      0.4208 )
   10     1     209.9179      0.9321     12.8908         217.7624      0.7157     13.0538
          2     -18.3088    199.3755     -2.2351         -18.5230    206.9376     -2.0948
          3      29.5942    -11.9949    189.9618          29.7717    -11.8959    198.1868
          (     199.7518     51.4077      0.2723 ) (     207.6289     51.5346      0.2924 )
   11     1     250.7968     24.4827     -2.3789         258.6413     24.2664     -2.2158
          2      18.1683    209.2862     -3.6434          17.9541    216.8483     -3.5031
          3       4.7820      5.4445    211.4066           4.9594      5.5435    219.6315
          (     223.8299     59.5725      0.6272 ) (     231.7071     59.4795      0.6112 )
   12     1     235.5824     19.5273      4.7278         243.4269     19.3109      4.8909
          2      13.8149    189.6551     -6.7580          13.6007    197.2172     -6.6176
          3       1.6413     -3.9924    198.5390           1.8187     -3.8934    206.7639
          (     207.9255     59.0488      0.3648 ) (     215.8027     58.9416      0.3538 )
   13     1     210.5854     22.5381      4.5785         218.4298     22.3218      4.7416
          2      -7.8535    263.7051      4.5136          -8.0677    271.2673      4.6539
          3      -6.7510     30.2992    246.2596          -6.5736     30.3981    254.4845
          (     240.1834     65.7355      0.1740 ) (     248.0605     65.6260      0.1751 )
   14     1     208.7861     16.6302      3.8048         216.6306     16.4138      3.9678
          2      -3.3501    271.0717      5.1044          -3.5643    278.6338      5.2447
          3      -5.1837     20.6661    234.2675          -5.0063     20.7650    242.4924
          (     238.0418     67.7845      0.3330 ) (     245.9189     67.5289      0.3266 )
   15     1     109.8883    -38.3303     -1.8951         117.7328    -38.5467     -1.7321
          2     -28.7745    157.0871     22.2433         -28.9887    164.6492     22.3836
          3      15.8605     23.9379    124.2251          16.0380     24.0369    132.4500
          (     130.4002     95.5222      0.1262 ) (     138.2773     95.8341      0.1134 )
   16     1     115.9172    -26.6589     -5.5340         123.7617    -26.8753     -5.3710
          2     -24.1936    165.6299     21.5019         -24.4078    173.1920     21.6423
          3      12.6794     22.9221    130.9598          12.8569     23.0211    139.1847
          (     137.5023     83.6751      0.2991 ) (     145.3795     83.9595      0.2844 )
   17     1     189.8314     45.4375    -24.0066         197.6759     45.2212    -23.8436
          2      15.0972    106.4788     27.3686          14.8830    114.0409     27.5089
          3     -19.4621     21.2764    185.2802         -19.2847     21.3754    193.5052
          (     160.5302    122.5574     -0.5802 ) (     168.4073    122.5914     -0.5856 )
   18     1     194.0216     43.9153    -25.2660         201.8661     43.6989    -25.1030
          2      28.0075    109.6880     13.4631          27.7933    117.2501     13.6035
          3     -34.6400      4.8783    192.2369         -34.4626      4.9773    200.4618
          (     165.3155    134.1947     -0.2504 ) (     173.1927    134.1668     -0.2564 )
   19     1     207.7471    -21.0944     22.9229         215.5916    -21.3108     23.0859
          2     -18.7586    194.3057     11.6039         -18.9728    201.8678     11.7442
          3      23.1820      2.3266    206.6668          23.3595      2.4256    214.8917
          (     202.9065     63.9632     -0.1708 ) (     210.7837     64.6336     -0.1741 )
   20     1     215.8495     30.3150     -7.8172         223.6940     30.0986     -7.6542
          2      26.1872    195.8962     -1.0383          25.9730    203.4584     -0.8980
          3     -28.8015     -3.5624    207.7220         -28.6240     -3.4635    215.9470
          (     206.4893     70.0830      0.1670 ) (     214.3664     69.6940      0.1550 )
   21     1     191.4428     -5.8706      5.5748         199.2872     -6.0870      5.7379
          2      -3.8416    220.6964     14.2437          -4.0558    228.2585     14.3840
          3     -13.1836     32.9083    226.4005         -13.0061     33.0073    234.6254
          (     212.8465     57.2906      0.6762 ) (     220.7237     57.5850      0.6757 )
   22     1     227.7437      3.3232     16.8838         235.5882      3.1069     17.0468
          2     -12.3414    195.3084      0.5776         -12.5556    202.8706      0.7179
          3      29.8416     -5.5151    194.8221          30.0190     -5.4162    203.0470
          (     205.9581     57.7447      0.5836 ) (     213.8352     57.8303      0.6004 )
   23     1     210.8447      0.0855     -1.4810         218.6892     -0.1309     -1.3180
          2      -4.7333    195.3453     13.7118          -4.9475    202.9074     13.8521
          3     -10.4241     -0.2648    253.4289         -10.2466     -0.1659    261.6538
          (     219.8730     60.6527      0.4809 ) (     227.7501     61.3519      0.4726 )
   24     1     209.9167      3.0311     -5.8695         217.7612      2.8147     -5.7064
          2      -0.5968    190.3352     14.6754          -0.8109    197.8973     14.8157
          3     -12.7085     -0.6939    256.1590         -12.5311     -0.5949    264.3839
          (     218.8037     69.2458      0.4483 ) (     226.6808     69.8259      0.4453 )
   25     1     221.9076    -18.4985     25.0964         229.7521    -18.7148     25.2594
          2     -28.0455    221.0530     -0.6272         -28.2597    228.6151     -0.4869
          3      15.2838      0.9456    209.3029          15.4612      1.0445    217.5278
          (     217.4212     63.0419      0.1264 ) (     225.2984     63.4707      0.1189 )
   26     1     189.5809     22.1351    -13.7235         197.4254     21.9188    -13.5604
          2      24.1018    177.3691      3.6102          23.8876    184.9313      3.7506
          3     -22.1109      9.9686    199.1177         -21.9334     10.0675    207.3426
          (     188.6892     62.3400     -0.3884 ) (     196.5664     62.0647     -0.3961 )
   27     1     184.0321     -8.8442      8.7850         191.8766     -9.0606      8.9480
          2      -6.3184    217.6937     12.0911          -6.5326    225.2558     12.2315
          3     -12.2541     30.8301    219.2258         -12.0767     30.9290    227.4507
          (     206.9839     58.6022      0.4508 ) (     214.8610     58.9580      0.4449 )
   28     1     214.2509      1.9716     11.2912         222.0953      1.7552     11.4542
          2     -13.3997    190.0101      3.4699         -13.6139    197.5723      3.6102
          3      23.1097     -6.9972    190.4313          23.2871     -6.8982    198.6562
          (     198.2308     43.0023      0.6335 ) (     206.1079     43.1827      0.6488 )
   29     1     252.5552     29.3467     -3.9931         260.3997     29.1303     -3.8301
          2      19.8301    203.8481     -1.4694          19.6160    211.4103     -1.3291
          3      -0.4017      9.9288    208.9203          -0.2243     10.0278    217.1452
          (     221.7745     70.5709      0.4891 ) (     229.6517     70.4517      0.4755 )
   30     1     266.2191     33.3658     -1.4075         274.0636     33.1494     -1.2445
          2      21.9882    209.6611     -1.9358          21.7740    217.2232     -1.7955
          3       1.5715     11.4672    211.1571           1.7489     11.5662    219.3820
          (     229.0125     80.5528      0.6163 ) (     236.8896     80.4567      0.6049 )
   31     1     217.0053     18.4547      1.1817         224.8498     18.2383      1.3447
          2       6.0180    255.4370      4.5251           5.8038    262.9991      4.6655
          3      -7.2070     24.1812    236.6681          -7.0296     24.2801    244.8930
          (     236.3701     53.8277      0.2012 ) (     244.2473     53.5265      0.2039 )
   32     1     211.0801     23.0605      4.4685         218.9246     22.8441      4.6316
          2      -2.0817    268.6070     -0.0263          -2.2959    276.1692      0.1140
          3      -7.9048     28.3038    240.3783          -7.7273     28.4027    248.6032
          (     240.0218     67.1192      0.1936 ) (     247.8990     66.8545      0.1902 )
   33     1     105.2235    -33.1212     -6.2755         113.0680    -33.3376     -6.1124
          2     -19.7993    172.8962     35.7590         -20.0135    180.4583     35.8993
          3       1.3840     11.1318    140.9575           1.5614     11.2308    149.1824
          (     139.6924     96.9487      0.2580 ) (     147.5696     97.1761      0.2485 )
   34     1     106.6567    -45.6261     14.2531         114.5012    -45.8425     14.4162
          2     -28.0061    151.5218     42.4842         -28.2203    159.0839     42.6245
          3       3.5016     10.8950    120.2478           3.6791     10.9940    128.4727
          (     126.1421    103.3993      0.0580 ) (     134.0193    103.7296      0.0466 )
   35     1     186.5785     58.2398    -34.1624         194.4230     58.0234    -33.9994
          2      39.7722    125.4216      9.3107          39.5580    132.9837      9.4511
          3     -52.6599     -5.8999    202.5486         -52.4824     -5.8009    210.7735
          (     171.5162    154.1496     -0.0541 ) (     179.3934    154.0037     -0.0577 )
   36     1     187.7770     54.2030    -32.5470         195.6214     53.9867    -32.3840
          2      36.5393    116.3879      9.9650          36.3251    123.9500     10.1053
          3     -47.4360      0.8193    188.3070         -47.2586      0.9182    196.5319
          (     164.1573    146.7955     -0.0790 ) (     172.0345    146.6541     -0.0839 )
   37     1     394.0441      5.4204    -21.3662         401.8886      5.2040    -21.2032
          2      17.0765    398.2249    -19.4735          16.8623    405.7870    -19.3332
          3     -11.2979    -32.0764    412.9337         -11.1205    -31.9775    421.1586
          (     401.7342     62.0992      0.7729 ) (     409.6114     61.8520      0.7690 )
   38     1     399.7277     -6.1076     -0.5638         407.5722     -6.3240     -0.4008
          2      12.9510    403.9506      1.0992          12.7368    411.5127      1.2396
          3       4.7959     -1.6464    413.3974           4.9734     -1.5475    421.6223
          (     405.6919     16.1547     -0.0168 ) (     413.5691     16.4866      0.0674 )
   39     1     401.3467     -6.0102     -0.1131         409.1912     -6.2266      0.0500
          2      12.6033    405.5017      1.3328          12.3891    413.0638      1.4732
          3       5.1532     -0.8915    416.0116           5.3306     -0.7925    424.2365
          (     407.6200     17.2282      0.0887 ) (     415.4972     17.5686      0.1667 )
   40     1     405.4618      9.9772     -8.5953         413.3062      9.7608     -8.4322
          2     -10.6270    397.5894    -17.4454         -10.8412    405.1515    -17.3051
          3       8.1460      5.1846    400.5201           8.3234      5.2836    408.7450
          (     401.1904     12.7397     -0.9802 ) (     409.0676     12.8985     -0.9121 )
   41     1     412.2725      7.8212     -9.6579         420.1170      7.6049     -9.4948
          2     -11.2827    410.3355    -14.4573         -11.4968    417.8977    -14.3170
          3       5.1820      6.5640    407.4315           5.3594      6.6630    415.6564
          (     410.0132      9.5516     -0.9393 ) (     417.8904      9.4328     -0.8564 )
   42     1     407.2301      3.6544      4.5821         415.0746      3.4380      4.7451
          2      -7.7618    418.3026      3.5184          -7.9760    425.8647      3.6587
          3     -15.6808      0.9523    418.6693         -15.5033      1.0513    426.8942
          (     414.7340     17.8663     -0.3049 ) (     422.6112     17.9733     -0.2538 )
   43     1     402.7699      1.8410      3.5708         410.6143      1.6246      3.7339
          2      -9.5602    416.0222      2.1554          -9.7744    423.5843      2.2958
          3     -18.2609      0.9497    411.6016         -18.0835      1.0486    419.8265
          (     410.1312     21.0929     -0.3871 ) (     418.0084     21.0422     -0.3576 )
   44     1     390.9448      7.6422    -21.5428         398.7892      7.4258    -21.3798
          2      18.8442    395.3510    -20.7710          18.6300    402.9131    -20.6306
          3     -10.3605    -33.7223    412.5937         -10.1831    -33.6233    420.8186
          (     399.6298     65.8911      0.7757 ) (     407.5070     65.6836      0.7701 )
   45     1     391.3140      8.4975    -21.6908         399.1584      8.2811    -21.5278
          2      18.6854    396.3541    -21.0490          18.4712    403.9162    -20.9087
          3      -8.3076    -32.9922    413.0651          -8.1302    -32.8933    421.2900
          (     400.2444     65.2161      0.7627 ) (     408.1216     65.0076      0.7568 )
   46     1     394.4129     -7.3652     -7.6366         402.2574     -7.5815     -7.4735
          2      13.0694    395.7884      0.0916          12.8552    403.3505      0.2320
          3       2.1896     -2.6717    409.1276           2.3670     -2.5728    417.3525
          (     399.7763     17.7926      0.3957 ) (     407.6535     17.9329      0.4446 )
   47     1     400.3002      7.7846     -9.8166         408.1446      7.5682     -9.6536
          2     -11.8450    401.6102    -17.2548         -12.0592    409.1723    -17.1145
          3       5.6230      7.4579    397.2589           5.8004      7.5569    405.4838
          (     399.7231     11.9227     -0.4066 ) (     407.6003     11.5622     -0.4012 )
   48     1     405.9658      9.3877     -8.5719         413.8103      9.1713     -8.4089
          2      -8.7175    405.3516    -15.7010          -8.9317    412.9137    -15.5606
          3       6.0288      8.0477    403.2771           6.2062      8.1467    411.5020
          (     404.8648      8.4537     -0.2871 ) (     412.7420      7.9247     -0.3450 )
   49     1    1325.6141     20.6591    -68.4594        1333.4586     20.4427    -68.2964
          2      51.6290   1341.9579    -68.9637          51.4148   1349.5200    -68.8233
          3     -44.5580   -102.2593   1421.4941         -44.3806   -102.1604   1429.7190
          (    1363.0220    214.3513      0.8812 ) (    1370.8992    214.2326      0.8796 )
   50     1    1342.1094    -15.3425    -30.0833        1349.9539    -15.5588    -29.9202
          2      38.2467   1337.1550      7.7300          38.0325   1344.7172      7.8703
          3      -7.0204     -4.7506   1401.6234          -6.8430     -4.6517   1409.8483
          (    1360.2960     81.4379      0.4392 ) (    1368.1731     81.5981      0.4486 )
   51     1    1392.4497     17.8411     13.1526        1400.2942     17.6247     13.3156
          2     -18.8700   1401.8980     11.4826         -19.0842   1409.4602     11.6229
          3     -52.7565     -1.0233   1397.5319         -52.5791     -0.9243   1405.7568
          (    1397.2932     41.5695     -0.2647 ) (    1405.1704     41.3764     -0.2340 )
   52     1    1369.5104     18.8933     28.2184        1377.3549     18.6769     28.3814
          2     -22.9689   1379.8787     11.6900         -23.1831   1387.4409     11.8303
          3     -44.5561      2.9769   1382.7651         -44.3786      3.0758   1390.9900
          (    1377.3847     26.0432      0.2554 ) (    1385.2619     26.0358      0.3027 )
   53     1    3781.2390   -129.1727   -160.6109        3789.0835   -129.3891   -160.4479
          2      34.1698   3002.3470     11.0889          33.9556   3009.9091     11.2293
          3    -272.1703    -34.6897   3167.9039        -271.9929    -34.5907   3176.1288
          (    3317.1633    857.8713      0.7403 ) (    3325.0404    858.0720      0.7389 )
   54     1    3698.4555   -184.2406   -173.1558        3706.2999   -184.4570   -172.9928
          2      -8.2630   2949.2485     49.2592          -8.4772   2956.8107     49.3996
          3    -304.1014     15.1833   3164.3214        -303.9239     15.2822   3172.5463
          (    3270.6751    864.5477      0.6846 ) (    3278.5523    864.8706      0.6830 )
   55     1    3741.4684   -214.6299   -156.3908        3749.3129   -214.8463   -156.2277
          2    -109.7775   2964.0560     48.4013        -109.9917   2971.6181     48.5416
          3    -250.6162     34.0551   3167.5695        -250.4388     34.1541   3175.7944
          (    3291.0313    906.6688      0.6212 ) (    3298.9085    907.0419      0.6196 )
   56     1    3790.9534   -167.2866   -137.9368        3798.7979   -167.5030   -137.7738
          2     -44.4017   3009.0494     28.8022         -44.6158   3016.6116     28.9426
          3    -247.6517     -4.5451   3148.9374        -247.4743     -4.4462   3157.1624
          (    3316.3134    864.1161      0.7574 ) (    3324.1906    864.4091      0.7559 )
```

The susceptibility's mean is -412.4. For a cell of 791.5 Å³ that is -0.865×10⁻⁶ by volume, so the sample's own field adds −(8π/3) × (-0.865) = 7.25 ppm. Atom 1's tensor without that term has the diagonal 238.21, 225.95, 216.77, whose mean is 226.98. With the term, and averaged over like atoms, O1 has 234.22 ppm. Like atoms differ by at most 0.00 ppm before they are averaged.

| Site | σ₁₁ | σ₂₂ | σ₃₃ | Isotropic |
| --- | --- | --- | --- | --- |
| O1 | 206.1 | 217.0 | 279.6 | 234.2 |
| O2 | 190.8 | 206.0 | 274.9 | 223.9 |
| O3 | 197.7 | 214.8 | 273.3 | 228.6 |
| O4 | 160.1 | 185.3 | 202.3 | 182.6 |
| O5 | 197.7 | 206.6 | 282.0 | 228.8 |
| O6 | 204.4 | 211.4 | 285.0 | 233.6 |
| O7 | 207.8 | 214.2 | 280.8 | 234.3 |
| O8 | 187.4 | 208.4 | 274.5 | 223.4 |
| O9 | 186.9 | 209.1 | 263.9 | 220.0 |
| O10 | 183.8 | 202.0 | 235.2 | 207.0 |
| O11 | 207.4 | 219.0 | 266.9 | 231.1 |
| O12 | 189.2 | 208.2 | 248.1 | 215.2 |
| O13 | 216.5 | 243.5 | 282.3 | 247.4 |
| O14 | 215.2 | 237.9 | 282.8 | 245.3 |
| O15 | 91.5 | 134.0 | 187.4 | 137.6 |
| O16 | 106.7 | 136.8 | 190.8 | 144.8 |
| O17 | 94.4 | 191.8 | 217.1 | 167.8 |
| O18 | 99.7 | 184.1 | 233.9 | 172.6 |
| O19 | 175.9 | 214.0 | 240.5 | 210.2 |
| O20 | 180.6 | 210.2 | 250.4 | 213.7 |
| O21 | 197.8 | 207.0 | 255.5 | 220.1 |
| O22 | 190.1 | 201.6 | 247.9 | 213.2 |
| O23 | 201.3 | 217.4 | 262.7 | 227.1 |
| O24 | 196.3 | 215.7 | 266.2 | 226.1 |
| O25 | 194.2 | 222.3 | 257.6 | 224.7 |
| O26 | 160.7 | 204.2 | 222.9 | 195.9 |
| O27 | 189.1 | 205.4 | 248.2 | 214.2 |
| O28 | 188.6 | 196.2 | 231.7 | 205.5 |
| O29 | 199.3 | 217.9 | 269.8 | 229.0 |
| O30 | 204.1 | 220.1 | 284.6 | 236.3 |
| O31 | 218.6 | 240.0 | 272.3 | 243.6 |
| O32 | 215.9 | 243.0 | 282.9 | 247.3 |
| O33 | 102.4 | 138.8 | 199.6 | 146.9 |
| O34 | 82.3 | 131.8 | 186.1 | 133.4 |
| O35 | 100.2 | 181.8 | 254.3 | 178.8 |
| O36 | 95.9 | 175.6 | 242.7 | 171.4 |
| Si1 | 386.1 | 393.1 | 447.8 | 409.0 |
| Si2 | 404.8 | 412.6 | 421.4 | 412.9 |
| Si3 | 406.5 | 413.9 | 424.2 | 414.9 |
| Si4 | 400.1 | 412.3 | 412.9 | 408.4 |
| Si5 | 411.3 | 419.9 | 420.6 | 417.3 |
| Si6 | 412.2 | 423.4 | 430.3 | 422.0 |
| Si7 | 405.6 | 419.8 | 426.7 | 417.4 |
| Si8 | 382.6 | 390.0 | 448.1 | 406.9 |
| Si9 | 383.3 | 391.1 | 448.1 | 407.5 |
| Si10 | 399.3 | 404.4 | 417.3 | 407.0 |
| Si11 | 400.5 | 408.5 | 411.9 | 407.0 |
| Si12 | 407.8 | 413.0 | 415.6 | 412.1 |
| Ge1 | 1294.7 | 1307.4 | 1508.7 | 1370.3 |
| Ge2 | 1332.8 | 1355.4 | 1414.5 | 1367.5 |
| Ge3 | 1382.2 | 1407.8 | 1423.7 | 1404.5 |
| Ge4 | 1372.9 | 1381.9 | 1399.1 | 1384.6 |
| Sn1 | 3001.1 | 3113.0 | 3859.1 | 3324.4 |
| Sn2 | 2943.9 | 3081.0 | 3808.8 | 3277.9 |
| Sn3 | 2938.4 | 3110.9 | 3845.5 | 3298.3 |
| Sn4 | 3000.3 | 3105.7 | 3864.7 | 3323.6 |

| Site | Atoms | Isotropic shielding (ppm) | Span (ppm) | Skew |
| --- | --- | --- | --- | --- |
| O1 | 1 | 228.5 ± 5.7 | 78.8 ± 5.3 | +0.79 |
| O2 | 1 | 221.6 ± 2.3 | 78.9 ± 5.2 | +0.69 |
| O3 | 1 | 218.7 ± 10.0 | 62.6 ± 13.0 | +0.82 |
| O4 | 1 | 198.9 ± 16.4 | 45.4 ± 3.2 | +0.18 |
| O5 | 1 | 226.0 ± 2.8 | 75.2 ± 9.1 | +1.00 |
| O6 | 1 | 228.9 ± 4.7 | 73.9 ± 6.7 | +0.94 |
| O7 | 1 | 229.7 ± 4.6 | 77.8 ± 4.9 | +0.85 |
| O8 | 1 | 219.6 ± 3.9 | 79.7 ± 7.3 | +0.59 |
| O9 | 1 | 207.5 ± 12.5 | 60.6 ± 16.4 | +0.60 |
| O10 | 1 | 214.5 ± 7.5 | 54.9 ± 3.5 | +0.57 |
| O11 | 1 | 224.8 ± 6.3 | 48.6 ± 10.9 | +0.90 |
| O12 | 1 | 213.2 ± 2.0 | 40.2 ± 18.7 | +0.86 |
| O13 | 1 | 226.8 ± 20.7 | 79.5 ± 13.7 | +0.80 |
| O14 | 1 | 231.4 ± 13.9 | 80.6 ± 13.0 | +0.89 |
| O15 | 1 | 138.7 ± 1.1 | 59.8 ± 36.0 | +0.24 |
| O16 | 1 | 145.5 ± 0.7 | 46.3 ± 37.8 | +0.54 |
| O17 | 1 | 136.5 ± 31.2 | 90.9 ± 31.8 | -0.48 |
| O18 | 1 | 146.5 ± 26.0 | 118.0 ± 16.2 | -0.12 |
| O19 | 1 | 197.4 ± 12.8 | 60.2 ± 4.4 | -0.04 |
| O20 | 1 | 207.8 ± 6.0 | 64.1 ± 5.7 | +0.31 |
| O21 | 1 | 208.4 ± 11.7 | 47.9 ± 9.8 | +0.86 |
| O22 | 1 | 210.0 ± 3.3 | 48.6 ± 9.2 | +0.47 |
| O23 | 1 | 215.2 ± 11.9 | 51.4 ± 10.0 | +0.87 |
| O24 | 1 | 215.0 ± 11.1 | 60.9 ± 9.0 | +0.72 |
| O25 | 1 | 215.6 ± 9.1 | 64.3 ± 0.9 | +0.54 |
| O26 | 1 | 187.7 ± 8.3 | 57.5 ± 4.6 | -0.22 |
| O27 | 1 | 202.9 ± 11.3 | 48.6 ± 10.4 | +0.76 |
| O28 | 1 | 207.2 ± 1.7 | 47.3 ± 4.2 | +0.49 |
| O29 | 1 | 221.0 ± 8.0 | 50.9 ± 19.6 | +0.64 |
| O30 | 1 | 222.2 ± 14.1 | 54.2 ± 26.3 | +0.76 |
| O31 | 1 | 219.9 ± 23.7 | 71.1 ± 17.4 | +0.71 |
| O32 | 1 | 228.3 ± 19.0 | 79.6 ± 12.7 | +0.92 |
| O33 | 1 | 146.9 ± <0.1 | 40.8 ± 56.4 | +0.74 |
| O34 | 1 | 130.6 ± 2.8 | 67.1 ± 36.7 | +0.14 |
| O35 | 1 | 155.3 ± 23.5 | 124.8 ± 29.3 | -0.04 |
| O36 | 1 | 154.8 ± 16.6 | 116.0 ± 30.7 | -0.09 |
| Si1 | 1 | 412.7 ± 3.8 | 60.6 ± 1.1 | +0.82 |
| Si2 | 1 | 414.0 ± 1.1 | 11.2 ± 5.4 | -0.14 |
| Si3 | 1 | 415.8 ± 0.9 | 12.4 ± 5.2 | -0.09 |
| Si4 | 1 | 409.9 ± 1.5 | 12.5 ± 0.2 | -0.42 |
| Si5 | 1 | 417.0 ± 0.2 | 11.9 ± 2.7 | -0.64 |
| Si6 | 1 | 421.9 ± 0.1 | 21.5 ± 3.5 | -0.21 |
| Si7 | 1 | 418.1 ± 0.8 | 24.6 ± 3.5 | -0.27 |
| Si8 | 1 | 410.2 ± 3.3 | 65.5 ± <0.1 | +0.83 |
| Si9 | 1 | 410.4 ± 2.9 | 65.5 ± 0.6 | +0.83 |
| Si10 | 1 | 407.0 ± <0.1 | 9.3 ± 8.7 | +0.38 |
| Si11 | 1 | 408.7 ± 1.7 | 12.5 ± 1.1 | -0.50 |
| Si12 | 1 | 412.8 ± 0.7 | 9.9 ± 2.1 | -0.10 |
| Ge1 | 1 | 1376.8 ± 6.5 | 206.5 ± 7.6 | +0.88 |
| Ge2 | 1 | 1363.4 ± 4.2 | 53.9 ± 27.8 | +0.21 |
| Ge3 | 1 | 1403.0 ± 1.5 | 51.6 ± 10.2 | -0.46 |
| Ge4 | 1 | 1382.6 ± 2.0 | 38.9 ± 12.7 | +0.01 |
| Sn1 | 1 | 3336.6 ± 12.2 | 867.4 ± 9.4 | +0.71 |
| Sn2 | 1 | 3293.4 ± 15.5 | 887.2 ± 22.3 | +0.59 |
| Sn3 | 1 | 3309.5 ± 11.2 | 916.8 ± 9.8 | +0.58 |
| Sn4 | 1 | 3339.1 ± 15.5 | 877.1 ± 12.7 | +0.69 |

### SiO2, a competing phase

Within 0.02 Å its space group is P3121, and its cell of 9 atoms has these vectors in Å, which fix x, y and z: a₁ = (4.8643, 0.0000, 0.0000); a₂ = (-2.4322, 4.2126, 0.0000); a₃ = (0.0000, 0.0000, 5.3741). Each atom's number in VASP's tables for this cell (a supercell has its own), its site and its fractional coordinates are:

```
  1 O1    0.86770 0.27788 0.94404
  2 O1    0.72212 0.58982 0.27738
  3 O1    0.41018 0.13230 0.61071
  4 O1    0.13230 0.41018 0.38929
  5 O1    0.58982 0.72212 0.72262
  6 O1    0.27788 0.86770 0.05596
  7 Si1   0.00000 0.53634 0.16667
  8 Si1   0.53634 0.00000 0.83333
  9 Si1   0.46366 0.46366 0.50000
```

| Site | Atoms in the cell | Neighbours (within 1.2 times either atom's nearest, as they are or scaled by covalent radii, with no atom but hydrogen between; a cation among anions lists only those) |
| --- | --- | --- |
| O1 | 6 | 2 Si at 1.61–1.62 Å |
| Si1 | 3 | 4 O at 1.61–1.62 Å |

The main mesh makes the crystal repeat after at least 26.9 Å, with 180 k-points. On it r²SCAN-L's least direct gap is 6.64 eV. VASP's susceptibility, in 10⁻⁶ cm³ per mole of cells, and its tensors, in ppm, are:

```
Approximate magnetic susceptibility, vGv (10^-6 cm^3/mole)
     1        -61.674409          0.000000          0.000000
     2          0.000000        -61.676068          0.014784
     3          0.000000          0.033757        -62.145508

CSA tensor (J. Mason, Solid State Nucl. Magn. Reson. 2, 285 (1993))
  for chemical shielding  (including the isotropic core contribution)
  BDIR labels direction of applied magnetic field (i.e. B0)
  For BDIR==1, B0 along x-axis, etc.
  Induced field listed along cartesian directions for each BDIR
 ------------------------------------------------------------------------------------------
                 EXCLUDING G=0 CONTRIBUTION              INCLUDING G=0 CONTRIBUTION
 ------------------------------------------------------------------------------------------
  ion  BDIR            X           Y           Z                X           Y           Z
          (   iso_shield        span        skew ) (   iso_shield        span        skew )
 ------------------------------------------------------------------------------------------
    1     1     207.9070     18.7924     11.9359         215.9374     18.7924     11.9359
          2      19.7799    233.3186     27.9608          19.7799    241.3481     27.9676
          3      10.6227     28.4552    223.2414          10.6227     28.4489    231.3230
          (     221.4890     69.3588      0.7990 ) (     229.5362     69.3690      0.7985 )
    2     1     243.6824      0.8824    -30.1835         251.7128      0.8824    -30.1835
          2       1.8682    197.5857     -3.6512           1.8682    205.6152     -3.6445
          3     -29.9456     -5.0303    223.2622         -29.9456     -5.0366    231.3438
          (     221.5101     69.3440      0.7993 ) (     229.5572     69.3545      0.7988 )
    3     1     210.2612    -21.1417     18.2567         218.2916    -21.1417     18.2567
          2     -20.1657    230.9268    -24.3216         -20.1657    238.9563    -24.3148
          3      19.3457    -23.4288    223.2507          19.3457    -23.4351    231.3323
          (     221.4796     69.3720      0.7991 ) (     229.5267     69.3817      0.7986 )
    4     1     243.6824     -0.8824     30.1835         251.7128     -0.8824     30.1835
          2      -1.8682    197.5857     -3.6512          -1.8682    205.6152     -3.6445
          3      29.9456     -5.0303    223.2622          29.9456     -5.0366    231.3438
          (     221.5101     69.3440      0.7993 ) (     229.5572     69.3545      0.7988 )
    5     1     207.9070    -18.7924    -11.9359         215.9374    -18.7924    -11.9359
          2     -19.7799    233.3186     27.9608         -19.7799    241.3481     27.9676
          3     -10.6227     28.4552    223.2414         -10.6227     28.4489    231.3230
          (     221.4890     69.3588      0.7990 ) (     229.5362     69.3690      0.7985 )
    6     1     210.2612     21.1417    -18.2567         218.2916     21.1417    -18.2567
          2      20.1657    230.9268    -24.3216          20.1657    238.9563    -24.3148
          3     -19.3457    -23.4288    223.2507         -19.3457    -23.4351    231.3323
          (     221.4796     69.3720      0.7991 ) (     229.5267     69.3817      0.7986 )
    7     1     413.8685      0.9234      6.4601         421.8989      0.9234      6.4601
          2       0.9091    412.9982      3.7500           0.9091    421.0277      3.7567
          3     -12.0289     -6.9266    409.0499         -12.0289     -6.9329    417.1315
          (     411.9722      8.3805     -0.1608 ) (     420.0194      8.3473     -0.1552 )
    8     1     412.1321      0.0000      0.0000         420.1624      0.0000      0.0000
          2       0.0000    414.3903     -7.4412           0.0000    422.4198     -7.4344
          3       0.0000     13.9289    408.8658           0.0000     13.9226    416.9474
          (     411.7961      8.5212     -0.1183 ) (     419.8432      8.4878     -0.1128 )
    9     1     413.8685     -0.9234     -6.4601         421.8989     -0.9234     -6.4601
          2      -0.9091    412.9982      3.7500          -0.9091    421.0277      3.7567
          3      12.0289     -6.9266    409.0499          12.0289     -6.9329    417.1315
          (     411.9722      8.3805     -0.1608 ) (     420.0194      8.3473     -0.1552 )
```

The susceptibility's mean is -61.8. For a cell of 110.1 Å³ that is -0.932×10⁻⁶ by volume, so the sample's own field adds −(8π/3) × (-0.932) = 7.81 ppm. Atom 1's tensor without that term has the diagonal 207.91, 233.32, 223.24, whose mean is 221.49. With the term, and averaged over like atoms, O1 has 229.30 ppm. Like atoms differ by at most 0.18 ppm before they are averaged.

| Site | σ₁₁ | σ₂₂ | σ₃₃ | Isotropic |
| --- | --- | --- | --- | --- |
| O1 | 203.9 | 210.8 | 273.2 | 229.3 |
| Si1 | 415.3 | 420.1 | 423.7 | 419.7 |

The coarser mesh makes the crystal repeat after at least 19.5 Å, with 64 k-points. On it r²SCAN-L's least direct gap is 6.78 eV. VASP's susceptibility, in 10⁻⁶ cm³ per mole of cells, and its tensors, in ppm, are:

```
Approximate magnetic susceptibility, vGv (10^-6 cm^3/mole)
     1        -61.736475          0.000000          0.000000
     2          0.000000        -61.794574         -0.012469
     3          0.000000          0.001366        -62.204916

CSA tensor (J. Mason, Solid State Nucl. Magn. Reson. 2, 285 (1993))
  for chemical shielding  (including the isotropic core contribution)
  BDIR labels direction of applied magnetic field (i.e. B0)
  For BDIR==1, B0 along x-axis, etc.
  Induced field listed along cartesian directions for each BDIR
 ------------------------------------------------------------------------------------------
                 EXCLUDING G=0 CONTRIBUTION              INCLUDING G=0 CONTRIBUTION
 ------------------------------------------------------------------------------------------
  ion  BDIR            X           Y           Z                X           Y           Z
          (   iso_shield        span        skew ) (   iso_shield        span        skew )
 ------------------------------------------------------------------------------------------
    1     1     207.9410     18.7827     11.9431         215.9714     18.7827     11.9431
          2      19.7720    233.3085     27.9531          19.7720    241.3483     27.9627
          3      10.6303     28.4474    223.2794          10.6303     28.4434    231.3650
          (     221.5096     69.3308      0.7991 ) (     229.5616     69.3466      0.7987 )
    2     1     243.7189      0.8965    -30.1957         251.7494      0.8965    -30.1957
          2       1.8773    197.5677     -3.6571           1.8773    205.6075     -3.6475
          3     -29.9529     -5.0417    223.2893         -29.9529     -5.0456    231.3748
          (     221.5253     69.3998      0.7987 ) (     229.5772     69.4010      0.7984 )
    3     1     210.3141    -21.1510     18.2494         218.3445    -21.1510     18.2494
          2     -20.1634    230.9065    -24.3454         -20.1634    238.9462    -24.3358
          3      19.3483    -23.4644    223.2907          19.3483    -23.4683    231.3762
          (     221.5037     69.3597      0.8011 ) (     229.5557     69.3726      0.8003 )
    4     1     243.7189     -0.8965     30.1957         251.7494     -0.8965     30.1957
          2      -1.8773    197.5677     -3.6571          -1.8773    205.6075     -3.6475
          3      29.9529     -5.0417    223.2893          29.9529     -5.0456    231.3748
          (     221.5253     69.3998      0.7987 ) (     229.5772     69.4010      0.7984 )
    5     1     207.9410    -18.7827    -11.9431         215.9714    -18.7827    -11.9431
          2     -19.7720    233.3085     27.9531         -19.7720    241.3483     27.9627
          3     -10.6303     28.4474    223.2794         -10.6303     28.4434    231.3650
          (     221.5096     69.3308      0.7991 ) (     229.5616     69.3466      0.7987 )
    6     1     210.3141     21.1510    -18.2494         218.3445     21.1510    -18.2494
          2      20.1634    230.9065    -24.3454          20.1634    238.9462    -24.3358
          3     -19.3483    -23.4644    223.2907         -19.3483    -23.4683    231.3762
          (     221.5037     69.3597      0.8011 ) (     229.5557     69.3726      0.8003 )
    7     1     413.7593      0.9188      6.4603         421.7897      0.9188      6.4603
          2       0.9482    412.8422      3.7356           0.9482    420.8820      3.7452
          3     -12.0517     -6.9396    408.8521         -12.0517     -6.9435    416.9376
          (     411.8179      8.4646     -0.1575 ) (     419.8698      8.4285     -0.1531 )
    8     1     411.9188      0.0000      0.0000         419.9492      0.0000      0.0000
          2       0.0000    414.2949     -7.4513           0.0000    422.3347     -7.4418
          3       0.0000     13.9330    408.6809           0.0000     13.9290    416.7665
          (     411.6315      8.5749     -0.1005 ) (     419.6835      8.5492     -0.0933 )
    9     1     413.7593     -0.9188     -6.4603         421.7897     -0.9188     -6.4603
          2      -0.9482    412.8422      3.7356          -0.9482    420.8820      3.7452
          3      12.0517     -6.9396    408.8521          12.0517     -6.9435    416.9376
          (     411.8179      8.4646     -0.1575 ) (     419.8698      8.4285     -0.1531 )
```

The susceptibility's mean is -61.9. For a cell of 110.1 Å³ that is -0.934×10⁻⁶ by volume, so the sample's own field adds −(8π/3) × (-0.934) = 7.82 ppm. Atom 1's tensor without that term has the diagonal 207.94, 233.31, 223.28, whose mean is 221.51. With the term, and averaged over like atoms, O1 has 229.33 ppm. Like atoms differ by at most 0.19 ppm before they are averaged.

| Site | σ₁₁ | σ₂₂ | σ₃₃ | Isotropic |
| --- | --- | --- | --- | --- |
| O1 | 203.9 | 210.9 | 273.3 | 229.3 |
| Si1 | 415.2 | 420.0 | 423.6 | 419.6 |

| Site | Atoms | Isotropic shielding (ppm) | Span (ppm) | Skew |
| --- | --- | --- | --- | --- |
| O1 | 6 | 229.3 ± <0.1 | 69.4 ± <0.1 | +0.80 |
| Si1 | 3 | 419.7 ± 0.1 | 8.4 ± 0.1 | -0.14 |

### GeO2, a competing phase

Within 0.02 Å its space group is P42/mnm, and its cell of 6 atoms has these vectors in Å, which fix x, y and z: a₁ = (0.0000, 0.0000, 2.8756); a₂ = (4.4023, 0.0000, 0.0000); a₃ = (0.0000, 4.4023, 0.0000). Each atom's number in VASP's tables for this cell (a supercell has its own), its site and its fractional coordinates are:

```
  1 O1    0.50000 0.30570 0.69430
  2 O1    0.50000 0.69430 0.30570
  3 O1    0.00000 0.19430 0.19430
  4 O1    0.00000 0.80570 0.80570
  5 Ge1   0.50000 0.00000 0.00000
  6 Ge1   0.00000 0.50000 0.50000
```

| Site | Atoms in the cell | Neighbours (within 1.2 times either atom's nearest, as they are or scaled by covalent radii, with no atom but hydrogen between; a cation among anions lists only those) |
| --- | --- | --- |
| O1 | 4 | 3 Ge at 1.88–1.90 Å |
| Ge1 | 2 | 6 O at 1.88–1.90 Å |

The main mesh makes the crystal repeat after at least 39.6 Å, with 1134 k-points. On it r²SCAN-L's least direct gap is 2.35 eV. VASP's susceptibility, in 10⁻⁶ cm³ per mole of cells, and its tensors, in ppm, are:

```
Approximate magnetic susceptibility, vGv (10^-6 cm^3/mole)
     1        -40.203820         -0.000000          0.000000
     2         -0.000000        -40.203820          0.000000
     3          0.000000          0.000000        -40.897031

CSA tensor (J. Mason, Solid State Nucl. Magn. Reson. 2, 285 (1993))
  for chemical shielding  (including the isotropic core contribution)
  BDIR labels direction of applied magnetic field (i.e. B0)
  For BDIR==1, B0 along x-axis, etc.
  Induced field listed along cartesian directions for each BDIR
 ------------------------------------------------------------------------------------------
                 EXCLUDING G=0 CONTRIBUTION              INCLUDING G=0 CONTRIBUTION
 ------------------------------------------------------------------------------------------
  ion  BDIR            X           Y           Z                X           Y           Z
          (   iso_shield        span        skew ) (   iso_shield        span        skew )
 ------------------------------------------------------------------------------------------
    1     1      77.8474    -50.9193     -0.0000          89.0923    -50.9193     -0.0000
          2     -50.9193     77.8474      0.0000         -50.9193     89.0923      0.0000
          3      -0.0000     -0.0000     93.2007          -0.0000     -0.0000    104.6072
          (      82.9651    101.8386     -0.3015 ) (      94.2640    101.8386     -0.3047 )
    2     1      77.8474    -50.9193     -0.0000          89.0923    -50.9193     -0.0000
          2     -50.9193     77.8474      0.0000         -50.9193     89.0923      0.0000
          3      -0.0000      0.0000     93.2007          -0.0000      0.0000    104.6072
          (      82.9651    101.8386     -0.3015 ) (      94.2640    101.8386     -0.3047 )
    3     1      77.8474     50.9193     -0.0000          89.0923     50.9193     -0.0000
          2      50.9193     77.8474     -0.0000          50.9193     89.0923     -0.0000
          3      -0.0000     -0.0000     93.2007          -0.0000     -0.0000    104.6072
          (      82.9651    101.8386     -0.3015 ) (      94.2640    101.8386     -0.3047 )
    4     1      77.8474     50.9193     -0.0000          89.0923     50.9193     -0.0000
          2      50.9193     77.8474     -0.0000          50.9193     89.0923     -0.0000
          3       0.0000     -0.0000     93.2007           0.0000     -0.0000    104.6072
          (      82.9651    101.8386     -0.3015 ) (      94.2640    101.8386     -0.3047 )
    5     1    1567.7229     -3.4884      0.0000        1578.9679     -3.4884      0.0000
          2      -3.4884   1567.7229      0.0000          -3.4884   1578.9679      0.0000
          3       0.0000      0.0000   1600.8084           0.0000      0.0000   1612.2149
          (    1578.7514     36.5739      0.6185 ) (    1590.0502     36.7355      0.6202 )
    6     1    1567.7229      3.4884      0.0000        1578.9679      3.4884      0.0000
          2       3.4884   1567.7229      0.0000           3.4884   1578.9679      0.0000
          3       0.0000      0.0000   1600.8084           0.0000      0.0000   1612.2149
          (    1578.7514     36.5739      0.6185 ) (    1590.0502     36.7355      0.6202 )
```

The susceptibility's mean is -40.4. For a cell of 55.7 Å³ that is -1.205×10⁻⁶ by volume, so the sample's own field adds −(8π/3) × (-1.205) = 10.09 ppm. Atom 1's tensor without that term has the diagonal 77.85, 77.85, 93.20, whose mean is 82.97. With the term, and averaged over like atoms, O1 has 93.06 ppm. Like atoms differ by at most 0.00 ppm before they are averaged.

| Site | σ₁₁ | σ₂₂ | σ₃₃ | Isotropic |
| --- | --- | --- | --- | --- |
| O1 | 37.0 | 103.4 | 138.8 | 93.1 |
| Ge1 | 1574.3 | 1581.2 | 1611.0 | 1588.8 |

The coarser mesh makes the crystal repeat after at least 28.8 Å, with 490 k-points. On it r²SCAN-L's least direct gap is 2.56 eV. VASP's susceptibility, in 10⁻⁶ cm³ per mole of cells, and its tensors, in ppm, are:

```
Approximate magnetic susceptibility, vGv (10^-6 cm^3/mole)
     1        -40.119979          0.000000          0.000000
     2          0.000000        -40.119979          0.000000
     3          0.000000          0.000000        -40.954719

CSA tensor (J. Mason, Solid State Nucl. Magn. Reson. 2, 285 (1993))
  for chemical shielding  (including the isotropic core contribution)
  BDIR labels direction of applied magnetic field (i.e. B0)
  For BDIR==1, B0 along x-axis, etc.
  Induced field listed along cartesian directions for each BDIR
 ------------------------------------------------------------------------------------------
                 EXCLUDING G=0 CONTRIBUTION              INCLUDING G=0 CONTRIBUTION
 ------------------------------------------------------------------------------------------
  ion  BDIR            X           Y           Z                X           Y           Z
          (   iso_shield        span        skew ) (   iso_shield        span        skew )
 ------------------------------------------------------------------------------------------
    1     1      78.2050    -50.9385      0.0000          89.3961    -50.9385      0.0000
          2     -50.9385     78.2050     -0.0000         -50.9385     89.3961     -0.0000
          3       0.0000     -0.0000     93.4456           0.0000     -0.0000    104.8380
          (      83.2852    101.8770     -0.2992 ) (      94.5434    101.8770     -0.3031 )
    2     1      78.2050    -50.9385     -0.0000          89.3961    -50.9385     -0.0000
          2     -50.9385     78.2050     -0.0000         -50.9385     89.3961     -0.0000
          3       0.0000     -0.0000     93.4456           0.0000     -0.0000    104.8380
          (      83.2852    101.8770     -0.2992 ) (      94.5434    101.8770     -0.3031 )
    3     1      78.2050     50.9385      0.0000          89.3961     50.9385      0.0000
          2      50.9385     78.2050      0.0000          50.9385     89.3961      0.0000
          3       0.0000      0.0000     93.4456           0.0000      0.0000    104.8380
          (      83.2852    101.8770     -0.2992 ) (      94.5434    101.8770     -0.3031 )
    4     1      78.2050     50.9385      0.0000          89.3961     50.9385      0.0000
          2      50.9385     78.2050      0.0000          50.9385     89.3961      0.0000
          3       0.0000      0.0000     93.4456           0.0000      0.0000    104.8380
          (      83.2852    101.8770     -0.2992 ) (      94.5434    101.8770     -0.3031 )
    5     1    1567.7961     -3.5136      0.0000        1578.9872     -3.5136      0.0000
          2      -3.5136   1567.7961      0.0000          -3.5136   1578.9872      0.0000
          3       0.0000      0.0000   1600.7656           0.0000      0.0000   1612.1580
          (    1578.7859     36.4831      0.6148 ) (    1590.0441     36.6844      0.6169 )
    6     1    1567.7961      3.5136      0.0000        1578.9872      3.5136      0.0000
          2       3.5136   1567.7961      0.0000           3.5136   1578.9872      0.0000
          3       0.0000      0.0000   1600.7656           0.0000      0.0000   1612.1580
          (    1578.7859     36.4831      0.6148 ) (    1590.0441     36.6844      0.6169 )
```

The susceptibility's mean is -40.4. For a cell of 55.7 Å³ that is -1.204×10⁻⁶ by volume, so the sample's own field adds −(8π/3) × (-1.204) = 10.08 ppm. Atom 1's tensor without that term has the diagonal 78.20, 78.20, 93.45, whose mean is 83.29. With the term, and averaged over like atoms, O1 has 93.37 ppm. Like atoms differ by at most 0.00 ppm before they are averaged.

| Site | σ₁₁ | σ₂₂ | σ₃₃ | Isotropic |
| --- | --- | --- | --- | --- |
| O1 | 37.3 | 103.7 | 139.2 | 93.4 |
| Ge1 | 1574.3 | 1581.3 | 1611.0 | 1588.9 |

| Site | Atoms | Isotropic shielding (ppm) | Span (ppm) | Skew |
| --- | --- | --- | --- | --- |
| O1 | 4 | 93.1 ± 0.3 | 101.8 ± <0.1 | -0.30 |
| Ge1 | 2 | 1588.8 ± <0.1 | 36.7 ± 0.1 | +0.62 |

### SnO2, a competing phase

Within 0.02 Å its space group is P42/mnm, and its cell of 6 atoms has these vectors in Å, which fix x, y and z: a₁ = (0.0000, 0.0000, 3.2006); a₂ = (4.7473, 0.0000, 0.0000); a₃ = (0.0000, 4.7473, 0.0000). Each atom's number in VASP's tables for this cell (a supercell has its own), its site and its fractional coordinates are:

```
  1 O1    0.50000 0.69419 0.30580
  2 O1    0.50000 0.30580 0.69419
  3 O1    0.00000 0.80580 0.80580
  4 O1    0.00000 0.19419 0.19419
  5 Sn1   0.50000 0.00000 0.00000
  6 Sn1   0.00000 0.50000 0.50000
```

| Site | Atoms in the cell | Neighbours (within 1.2 times either atom's nearest, as they are or scaled by covalent radii, with no atom but hydrogen between; a cation among anions lists only those) |
| --- | --- | --- |
| O1 | 4 | 3 Sn at 2.05–2.06 Å |
| Sn1 | 2 | 6 O at 2.05–2.06 Å |

The main mesh makes the crystal repeat after at least 47.5 Å, with 1500 k-points. On it r²SCAN-L's least direct gap is 1.65 eV. VASP's susceptibility, in 10⁻⁶ cm³ per mole of cells, and its tensors, in ppm, are:

```
Approximate magnetic susceptibility, vGv (10^-6 cm^3/mole)
     1        -49.959637          0.000000          0.000000
     2          0.000000        -49.959637          0.000000
     3          0.000000          0.000000        -50.537454

CSA tensor (J. Mason, Solid State Nucl. Magn. Reson. 2, 285 (1993))
  for chemical shielding  (including the isotropic core contribution)
  BDIR labels direction of applied magnetic field (i.e. B0)
  For BDIR==1, B0 along x-axis, etc.
  Induced field listed along cartesian directions for each BDIR
 ------------------------------------------------------------------------------------------
                 EXCLUDING G=0 CONTRIBUTION              INCLUDING G=0 CONTRIBUTION
 ------------------------------------------------------------------------------------------
  ion  BDIR            X           Y           Z                X           Y           Z
          (   iso_shield        span        skew ) (   iso_shield        span        skew )
 ------------------------------------------------------------------------------------------
    1     1     128.9924    -44.5634     -0.0000         140.5181    -44.5634     -0.0000
          2     -44.5634    128.9924     -0.0000         -44.5634    140.5181     -0.0000
          3      -0.0000     -0.0000    144.8819          -0.0000     -0.0000    156.3948
          (     134.2889     89.1267     -0.3566 ) (     145.8103     89.1267     -0.3563 )
    2     1     128.9924    -44.5634     -0.0000         140.5181    -44.5634     -0.0000
          2     -44.5634    128.9924     -0.0000         -44.5634    140.5181     -0.0000
          3      -0.0000     -0.0000    144.8819          -0.0000     -0.0000    156.3948
          (     134.2889     89.1267     -0.3566 ) (     145.8103     89.1267     -0.3563 )
    3     1     128.9924     44.5634      0.0000         140.5181     44.5634      0.0000
          2      44.5634    128.9924     -0.0000          44.5634    140.5181     -0.0000
          3       0.0000      0.0000    144.8819           0.0000      0.0000    156.3948
          (     134.2889     89.1267     -0.3566 ) (     145.8103     89.1267     -0.3563 )
    4     1     128.9924     44.5634      0.0000         140.5181     44.5634      0.0000
          2      44.5634    128.9924     -0.0000          44.5634    140.5181     -0.0000
          3       0.0000      0.0000    144.8819           0.0000      0.0000    156.3948
          (     134.2889     89.1267     -0.3566 ) (     145.8103     89.1267     -0.3563 )
    5     1    3244.2657     -6.3334      0.0000        3255.7915     -6.3334      0.0000
          2      -6.3334   3244.2657      0.0000          -6.3334   3255.7915      0.0000
          3       0.0000      0.0000   3345.4763           0.0000      0.0000   3356.9891
          (    3278.0026    107.5439      0.7644 ) (    3289.5241    107.5310      0.7644 )
    6     1    3244.2657      6.3334      0.0000        3255.7915      6.3334      0.0000
          2       6.3334   3244.2657      0.0000           6.3334   3255.7915      0.0000
          3       0.0000      0.0000   3345.4763           0.0000      0.0000   3356.9891
          (    3278.0026    107.5439      0.7644 ) (    3289.5241    107.5310      0.7644 )
```

The susceptibility's mean is -50.2. For a cell of 72.1 Å³ that is -1.155×10⁻⁶ by volume, so the sample's own field adds −(8π/3) × (-1.155) = 9.67 ppm. Atom 1's tensor without that term has the diagonal 128.99, 128.99, 144.88, whose mean is 134.29. With the term, and averaged over like atoms, O1 has 143.96 ppm. Like atoms differ by at most 0.00 ppm before they are averaged.

| Site | σ₁₁ | σ₂₂ | σ₃₃ | Isotropic |
| --- | --- | --- | --- | --- |
| O1 | 94.1 | 154.6 | 183.2 | 144.0 |
| Sn1 | 3247.6 | 3260.2 | 3355.2 | 3287.7 |

The coarser mesh makes the crystal repeat after at least 33.2 Å, with 539 k-points. On it r²SCAN-L's least direct gap is 1.87 eV. VASP's susceptibility, in 10⁻⁶ cm³ per mole of cells, and its tensors, in ppm, are:

```
Approximate magnetic susceptibility, vGv (10^-6 cm^3/mole)
     1        -49.331817          0.000000          0.000000
     2          0.000000        -49.331817          0.000000
     3          0.000000          0.000000        -51.236107

CSA tensor (J. Mason, Solid State Nucl. Magn. Reson. 2, 285 (1993))
  for chemical shielding  (including the isotropic core contribution)
  BDIR labels direction of applied magnetic field (i.e. B0)
  For BDIR==1, B0 along x-axis, etc.
  Induced field listed along cartesian directions for each BDIR
 ------------------------------------------------------------------------------------------
                 EXCLUDING G=0 CONTRIBUTION              INCLUDING G=0 CONTRIBUTION
 ------------------------------------------------------------------------------------------
  ion  BDIR            X           Y           Z                X           Y           Z
          (   iso_shield        span        skew ) (   iso_shield        span        skew )
 ------------------------------------------------------------------------------------------
    1     1     129.5368    -44.5878      0.0000         140.8954    -44.5878      0.0000
          2     -44.5878    129.5368      0.0000         -44.5878    140.8954      0.0000
          3       0.0000      0.0000    145.6867           0.0000      0.0000    157.3090
          (     134.9201     89.1756     -0.3622 ) (     146.3666     89.1756     -0.3681 )
    2     1     129.5368    -44.5878      0.0000         140.8954    -44.5878      0.0000
          2     -44.5878    129.5368      0.0000         -44.5878    140.8954      0.0000
          3       0.0000      0.0000    145.6867           0.0000      0.0000    157.3090
          (     134.9201     89.1756     -0.3622 ) (     146.3666     89.1756     -0.3681 )
    3     1     129.5368     44.5878      0.0000         140.8954     44.5878      0.0000
          2      44.5878    129.5368      0.0000          44.5878    140.8954      0.0000
          3      -0.0000      0.0000    145.6867          -0.0000      0.0000    157.3090
          (     134.9201     89.1756     -0.3622 ) (     146.3666     89.1756     -0.3681 )
    4     1     129.5368     44.5878      0.0000         140.8954     44.5878      0.0000
          2      44.5878    129.5368      0.0000          44.5878    140.8954      0.0000
          3      -0.0000      0.0000    145.6867          -0.0000      0.0000    157.3090
          (     134.9201     89.1756     -0.3622 ) (     146.3666     89.1756     -0.3681 )
    5     1    3244.5328     -6.2575      0.0000        3255.8913     -6.2575      0.0000
          2      -6.2575   3244.5328      0.0000          -6.2575   3255.8913      0.0000
          3       0.0000      0.0000   3345.6454           0.0000      0.0000   3357.2677
          (    3278.2370    107.3701      0.7669 ) (    3289.6834    107.6339      0.7675 )
    6     1    3244.5328      6.2575      0.0000        3255.8913      6.2575      0.0000
          2       6.2575   3244.5328      0.0000           6.2575   3255.8913      0.0000
          3       0.0000      0.0000   3345.6454           0.0000      0.0000   3357.2677
          (    3278.2370    107.3701      0.7669 ) (    3289.6834    107.6339      0.7675 )
```

The susceptibility's mean is -50.0. For a cell of 72.1 Å³ that is -1.150×10⁻⁶ by volume, so the sample's own field adds −(8π/3) × (-1.150) = 9.64 ppm. Atom 1's tensor without that term has the diagonal 129.54, 129.54, 145.69, whose mean is 134.92. With the term, and averaged over like atoms, O1 has 144.56 ppm. Like atoms differ by at most 0.00 ppm before they are averaged.

| Site | σ₁₁ | σ₂₂ | σ₃₃ | Isotropic |
| --- | --- | --- | --- | --- |
| O1 | 94.5 | 155.6 | 183.6 | 144.6 |
| Sn1 | 3247.8 | 3260.3 | 3355.5 | 3287.9 |

| Site | Atoms | Isotropic shielding (ppm) | Span (ppm) | Skew |
| --- | --- | --- | --- | --- |
| O1 | 4 | 144.0 ± 0.6 | 89.1 ± <0.1 | -0.36 |
| Sn1 | 2 | 3287.7 ± 0.2 | 107.7 ± 0.1 | +0.76 |

### Sn, a competing phase

It has no shieldings, since it has next to no gap in r²SCAN.

### Shifts

O's mean shielding in SiO2 is 229.3 ppm, so O1 has a shift of 229.3 − (228.5) = +0.8 ppm. The others follow in the same way.

| Element | Reference | Its mean shielding (ppm) |
| --- | --- | --- |
| O | SiO2 | 229.3 |
| Si | SiO2 | 419.7 |
| Ge | GeO2 | 1588.8 |
| Sn | SnO2 | 3287.7 |

| Phase | Site | Reference | Shift (ppm) |
| --- | --- | --- | --- |
| F1-28 | O1 | SiO2 | +0.8 ± 5.7 |
| F1-28 | O2 | SiO2 | +7.7 ± 2.2 |
| F1-28 | O3 | SiO2 | +10.6 ± 9.9 |
| F1-28 | O4 | SiO2 | +30.4 ± 16.4 |
| F1-28 | O5 | SiO2 | +3.3 ± 2.7 |
| F1-28 | O6 | SiO2 | +0.4 ± 4.7 |
| F1-28 | O7 | SiO2 | -0.4 ± 4.5 |
| F1-28 | O8 | SiO2 | +9.7 ± 3.9 |
| F1-28 | O9 | SiO2 | +21.8 ± 12.5 |
| F1-28 | O10 | SiO2 | +14.8 ± 7.6 |
| F1-28 | O11 | SiO2 | +4.5 ± 6.3 |
| F1-28 | O12 | SiO2 | +16.1 ± 1.9 |
| F1-28 | O13 | SiO2 | +2.5 ± 20.6 |
| F1-28 | O14 | SiO2 | -2.1 ± 13.9 |
| F1-28 | O15 | SiO2 | +90.6 ± 1.1 |
| F1-28 | O16 | SiO2 | +83.8 ± 0.7 |
| F1-28 | O17 | SiO2 | +92.8 ± 31.2 |
| F1-28 | O18 | SiO2 | +82.8 ± 26.0 |
| F1-28 | O19 | SiO2 | +31.9 ± 12.7 |
| F1-28 | O20 | SiO2 | +21.5 ± 5.9 |
| F1-28 | O21 | SiO2 | +20.9 ± 11.6 |
| F1-28 | O22 | SiO2 | +19.4 ± 3.2 |
| F1-28 | O23 | SiO2 | +14.1 ± 11.9 |
| F1-28 | O24 | SiO2 | +14.4 ± 11.1 |
| F1-28 | O25 | SiO2 | +13.7 ± 9.1 |
| F1-28 | O26 | SiO2 | +41.6 ± 8.2 |
| F1-28 | O27 | SiO2 | +26.4 ± 11.3 |
| F1-28 | O28 | SiO2 | +22.1 ± 1.8 |
| F1-28 | O29 | SiO2 | +8.3 ± 7.9 |
| F1-28 | O30 | SiO2 | +7.1 ± 14.0 |
| F1-28 | O31 | SiO2 | +9.4 ± 23.7 |
| F1-28 | O32 | SiO2 | +1.0 ± 19.0 |
| F1-28 | O33 | SiO2 | +82.4 ± <0.1 |
| F1-28 | O34 | SiO2 | +98.8 ± 2.8 |
| F1-28 | O35 | SiO2 | +74.0 ± 23.5 |
| F1-28 | O36 | SiO2 | +74.5 ± 16.6 |
| GeO2 | O1 | SiO2 | +136.2 ± 0.3 |
| SnO2 | O1 | SiO2 | +85.3 ± 0.6 |
| F1-28 | Si1 | SiO2 | +7.0 ± 3.6 |
| F1-28 | Si2 | SiO2 | +5.7 ± 0.9 |
| F1-28 | Si3 | SiO2 | +3.9 ± 0.8 |
| F1-28 | Si4 | SiO2 | +9.8 ± 1.3 |
| F1-28 | Si5 | SiO2 | +2.7 ± 0.4 |
| F1-28 | Si6 | SiO2 | -2.1 ± 0.3 |
| F1-28 | Si7 | SiO2 | +1.6 ± 0.6 |
| F1-28 | Si8 | SiO2 | +9.5 ± 3.2 |
| F1-28 | Si9 | SiO2 | +9.3 ± 2.8 |
| F1-28 | Si10 | SiO2 | +12.7 ± 0.2 |
| F1-28 | Si11 | SiO2 | +11.1 ± 1.5 |
| F1-28 | Si12 | SiO2 | +6.9 ± 0.5 |
| F1-28 | Ge1 | GeO2 | +212.1 ± 6.5 |
| F1-28 | Ge2 | GeO2 | +225.5 ± 4.1 |
| F1-28 | Ge3 | GeO2 | +185.8 ± 1.5 |
| F1-28 | Ge4 | GeO2 | +206.2 ± 2.0 |
| F1-28 | Sn1 | SnO2 | -48.9 ± 12.4 |
| F1-28 | Sn2 | SnO2 | -5.8 ± 15.7 |
| F1-28 | Sn3 | SnO2 | -21.8 ± 11.4 |
| F1-28 | Sn4 | SnO2 | -51.4 ± 15.7 |

### Pictures

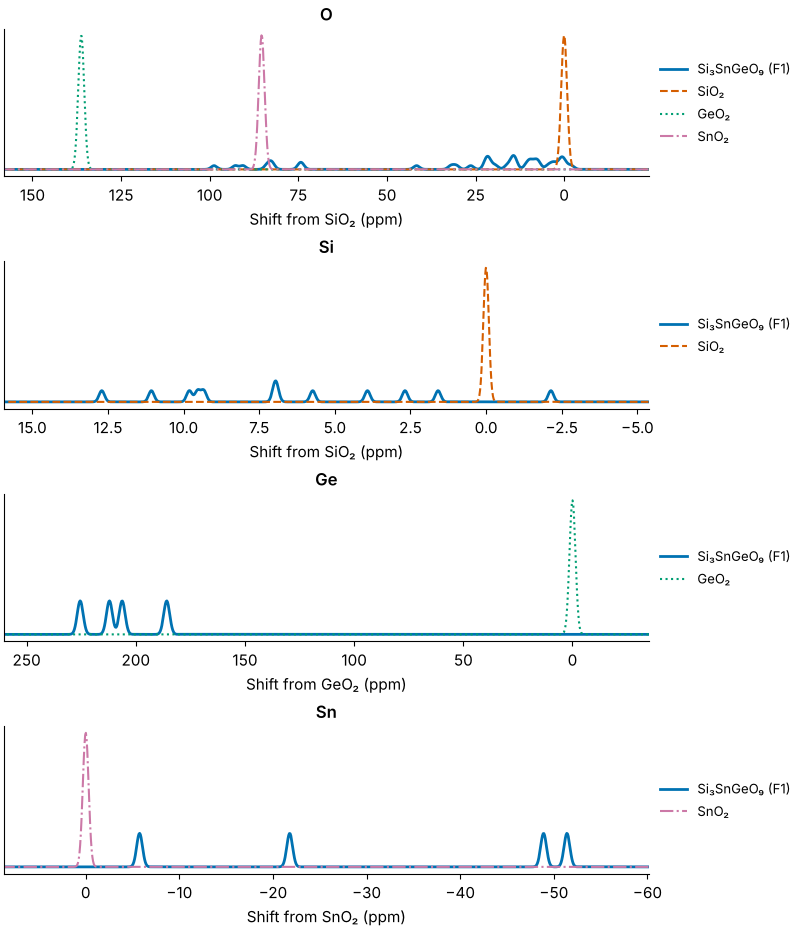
The isotropic NMR lines of Si3SnGeO9 (F1) and of its competing phases, as fast spinning would leave them, in r²SCAN-L. Areas follow the numbers of atoms. The widths are only for drawing, and quadrupolar shifts and broadening are left out.

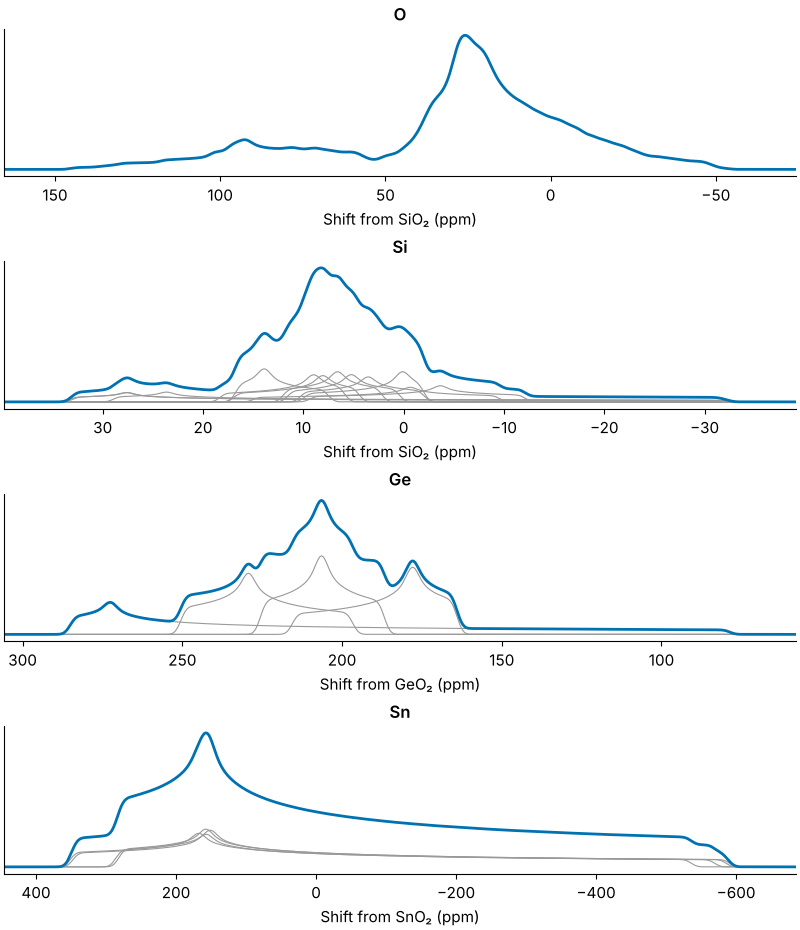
The lines of a powder of Si3SnGeO9 (F1-28) at rest, from the shieldings' anisotropy alone. Thick lines are the sums, and thin ones single sites. Quadrupolar and dipolar broadening are left out.

### Wall times

Each is the whole time from the start to the converged result. Like runs can differ several times over from one machine to another.

```
VASP, r²SCAN-L, NMR shieldings, Si3SnGeO9 (F1-28), 56 atoms, 600 eV, 6 k-points: 124.5 min on 16 virtual CPU cores (AMD EPYC)
VASP, r²SCAN-L, NMR shieldings, Si3SnGeO9 (F1-28), 56 atoms, 600 eV, 2 k-points: 43.8 min on 16 virtual CPU cores (AMD EPYC)
VASP, r²SCAN-L, NMR shieldings, SiO2, 9 atoms, 600 eV, 180 k-points: 11.3 min on 16 virtual CPU cores (AMD EPYC)
VASP, r²SCAN-L, NMR shieldings, SiO2, 9 atoms, 600 eV, 64 k-points: 5.2 min on 16 virtual CPU cores (AMD EPYC)
VASP, r²SCAN-L, NMR shieldings, GeO2, 6 atoms, 600 eV, 1134 k-points: 3.9 min on 16 virtual CPU cores (AMD EPYC)
VASP, r²SCAN-L, NMR shieldings, GeO2, 6 atoms, 600 eV, 490 k-points: 1.5 min on 16 virtual CPU cores (AMD EPYC)
VASP, r²SCAN-L, NMR shieldings, SnO2, 6 atoms, 600 eV, 1500 k-points: 18.4 min on 16 virtual CPU cores (AMD EPYC)
VASP, r²SCAN-L, NMR shieldings, SnO2, 6 atoms, 600 eV, 539 k-points: 7.9 min on 16 virtual CPU cores (AMD EPYC)
```

## Valence photoemission of Si3SnGeO9, polymorph F1

An X-ray ejects a valence electron from close to a nucleus, where its orbital is much as in the free atom. So the spectrum is the density of filled states, with each element's s, p, d and f parts weighted by that atomic shell's cross-section: I(E) = Σ (σ/s) × D(E), with s the share that is explained below. The weights fall at different rates as the photons harden, so two photon energies tell the orbitals apart.

The states are from r²SCAN, at a cutoff of 500 eV, on the structure that r²SCAN+rVV10 relaxed, and are repeated in LAK, a meta-GGA of another design, for an error bar. Their energies are Kohn–Sham levels, which put localised bands at too small a binding energy. Spin–orbit splitting, satellites, lifetimes and the angle of emission are left out. Spectra are broadened to 0.6 eV at half height.

A cross-section is for a whole electron, while D(E) counts only the part of each state that lies inside the atoms' spheres. So each cross-section is divided by the share of the free atom's orbital that lies inside the same sphere. That is rough where the share is small, as for a cation's empty outer shells.

Nothing bound by more than 34 eV is shown.

Ordering of polymorph F1: F1-28, P1, 56 atoms, standing for orderings with 66% of the polymorph's weight at 300 K. Taken as metals: Sn.

For reference, SiO2, GeO2, SnO2 and Sn are relaxed in the same way and put through the same calculation. They made up the lowest mixture of competing phases at 0 K in the learned potential of the structure search. DFT may favour another mixture, so a sample that split could hold other phases, with other spectra.

The cross-sections are calculated for free atoms in their ground configurations, in the Hartree–Fock–Slater model, without relativity. For each electron of a shell l they are σ = (4π²αω/3)[l R(l − 1)² + (l + 1) R(l + 1)²]/(2l + 1), with R the radial dipole integral to the continuum. Each orbital is given the cross-section of the element's outermost shell of that kind. Where the filled s or p shell beneath is in the valence too, states within 6 eV of that deep band's peak are given the deep shell's cross-section instead. A d or f part with no such shell in the valence is mostly the neighbours' tails, and gets no weight.

| Shell | Level in the free atom (eV) | Barns per electron at 1.5 keV | Barns per electron at 6 keV | Radius set for the sphere (Å) | Share inside it |
| --- | --- | --- | --- | --- | --- |
| O 2s | -29.2 | 934 | 18.3 | 0.85 | 0.85 |
| O 2p | -14.2 | 63.5 | 0.31 | 0.85 | 0.778 |
| Si 3s | -13.6 | 538 | 16.4 | 1.11 | 0.571 |
| Si 3p | -6.5 | 92.5 | 0.771 | 1.11 | 0.358 |
| Ge 4s | -14.4 | 744 | 42.5 | 1.2 | 0.66 |
| Ge 4p | -6.4 | 382 | 9.03 | 1.2 | 0.387 |
| Ge 3d | -39.4 | 1880 | 9.91 | 1.2 | 0.997 |
| Sn 5s | -12.5 | 621 | 42.6 | 1.39 | 0.665 |
| Sn 5p | -6.0 | 393 | 17.3 | 1.39 | 0.398 |
| Sn 4d | -34.4 | 3640 | 48 | 1.39 | 0.995 |

### Si3SnGeO9, polymorph F1, ordering F1-28

In r²SCAN, on a 6×4×2 mesh, the highest filled level is at 2.3321 eV. The settings and the last cycles are below, and then, as a sample of VASP's projections, those of the highest filled band at the first k-point. The atoms are 36 O, 12 Si, 4 Ge, 4 Sn, in that order.

```
ENCUT = 500
ISMEAR = 0
SIGMA = 0.03
METAGGA = R2SCAN
LORBIT = 1
RWIGS = 0.85 1.11 1.2 1.39

       N       E                     dE             d eps       ncg     rms          rms(c)
DAV:   7    -0.615712198334E+03    0.67346E-04   -0.62021E-04 17048   0.185E-01    0.327E-02
DAV:   8    -0.615712178980E+03    0.19354E-04   -0.16910E-04 12208   0.140E-01
   1 F= -.61571218E+03 E0= -.61571218E+03  d E =-.668616E-22

band   188 # energy    2.10643126 # occ.  2.00000000
ion      s     py     pz     px    dxy    dyz    dz2    dxz  x2-y2  fy3x2   fxyz   fyz2    fz3   fxz2   fzx2    fx3    tot
    1  0.000  0.000  0.000  0.000  0.000  0.000  0.000  0.000  0.000  0.000  0.000  0.000  0.000  0.000  0.000  0.000  0.000
    2  0.000  0.000  0.000  0.000  0.000  0.000  0.000  0.000  0.000  0.000  0.000  0.000  0.000  0.000  0.000  0.000  0.001
    3  0.000  0.000  0.001  0.000  0.000  0.000  0.000  0.000  0.000  0.000  0.000  0.000  0.000  0.000  0.000  0.000  0.001
    4  0.000  0.000  0.000  0.000  0.000  0.000  0.000  0.000  0.000  0.000  0.000  0.000  0.000  0.000  0.000  0.000  0.000
    5  0.000  0.000  0.000  0.001  0.000  0.000  0.000  0.000  0.000  0.000  0.000  0.000  0.000  0.000  0.000  0.000  0.001
    6  0.000  0.000  0.000  0.001  0.000  0.000  0.000  0.000  0.000  0.000  0.000  0.000  0.000  0.000  0.000  0.000  0.001
    7  0.000  0.001  0.002  0.000  0.000  0.000  0.000  0.000  0.000  0.000  0.000  0.000  0.000  0.000  0.000  0.000  0.004
    8  0.000  0.000  0.000  0.000  0.000  0.000  0.000  0.000  0.000  0.000  0.000  0.000  0.000  0.000  0.000  0.000  0.000
    9  0.000  0.000  0.000  0.000  0.000  0.000  0.000  0.000  0.000  0.000  0.000  0.000  0.000  0.000  0.000  0.000  0.000
   10  0.000  0.002  0.002  0.000  0.000  0.000  0.000  0.000  0.000  0.000  0.000  0.000  0.000  0.000  0.000  0.000  0.005
   11  0.001  0.009  0.001  0.001  0.000  0.000  0.000  0.000  0.000  0.000  0.000  0.000  0.000  0.000  0.000  0.000  0.012
   12  0.000  0.000  0.000  0.000  0.000  0.000  0.000  0.000  0.000  0.000  0.000  0.000  0.000  0.000  0.000  0.000  0.000
   13  0.000  0.000  0.000  0.000  0.000  0.000  0.000  0.000  0.000  0.000  0.000  0.000  0.000  0.000  0.000  0.000  0.000
   14  0.000  0.000  0.000  0.002  0.000  0.000  0.000  0.000  0.000  0.000  0.000  0.000  0.000  0.000  0.000  0.000  0.002
   15  0.000  0.045  0.001  0.030  0.000  0.000  0.000  0.000  0.000  0.000  0.000  0.000  0.000  0.000  0.000  0.000  0.076
   16  0.000  0.002  0.000  0.001  0.000  0.000  0.000  0.000  0.000  0.000  0.000  0.000  0.000  0.000  0.000  0.000  0.003
   17  0.000  0.000  0.000  0.001  0.000  0.000  0.000  0.000  0.000  0.000  0.000  0.000  0.000  0.000  0.000  0.000  0.001
   18  0.003  0.000  0.007  0.020  0.000  0.000  0.000  0.000  0.000  0.000  0.000  0.000  0.000  0.000  0.000  0.000  0.030
   19  0.000  0.002  0.000  0.000  0.000  0.000  0.000  0.000  0.000  0.000  0.000  0.000  0.000  0.000  0.000  0.000  0.002
   20  0.000  0.000  0.000  0.000  0.000  0.000  0.000  0.000  0.000  0.000  0.000  0.000  0.000  0.000  0.000  0.000  0.000
   21  0.000  0.000  0.000  0.000  0.000  0.000  0.000  0.000  0.000  0.000  0.000  0.000  0.000  0.000  0.000  0.000  0.000
   22  0.000  0.001  0.002  0.000  0.000  0.000  0.000  0.000  0.000  0.000  0.000  0.000  0.000  0.000  0.000  0.000  0.004
   23  0.000  0.000  0.000  0.001  0.000  0.000  0.000  0.000  0.000  0.000  0.000  0.000  0.000  0.000  0.000  0.000  0.001
   24  0.000  0.000  0.000  0.000  0.000  0.000  0.000  0.000  0.000  0.000  0.000  0.000  0.000  0.000  0.000  0.000  0.000
   25  0.000  0.000  0.000  0.000  0.000  0.000  0.000  0.000  0.000  0.000  0.000  0.000  0.000  0.000  0.000  0.000  0.000
   26  0.000  0.000  0.000  0.000  0.000  0.000  0.000  0.000  0.000  0.000  0.000  0.000  0.000  0.000  0.000  0.000  0.001
   27  0.000  0.000  0.000  0.000  0.000  0.000  0.000  0.000  0.000  0.000  0.000  0.000  0.000  0.000  0.000  0.000  0.000
   28  0.000  0.000  0.000  0.000  0.000  0.000  0.000  0.000  0.000  0.000  0.000  0.000  0.000  0.000  0.000  0.000  0.000
   29  0.000  0.000  0.000  0.000  0.000  0.000  0.000  0.000  0.000  0.000  0.000  0.000  0.000  0.000  0.000  0.000  0.000
   30  0.000  0.008  0.000  0.000  0.000  0.000  0.000  0.000  0.000  0.000  0.000  0.000  0.000  0.000  0.000  0.000  0.009
   31  0.000  0.000  0.000  0.001  0.000  0.000  0.000  0.000  0.000  0.000  0.000  0.000  0.000  0.000  0.000  0.000  0.002
   32  0.000  0.000  0.000  0.000  0.000  0.000  0.000  0.000  0.000  0.000  0.000  0.000  0.000  0.000  0.000  0.000  0.000
   33  0.000  0.001  0.000  0.001  0.000  0.000  0.000  0.000  0.000  0.000  0.000  0.000  0.000  0.000  0.000  0.000  0.003
   34  0.000  0.036  0.003  0.035  0.000  0.000  0.000  0.000  0.000  0.000  0.000  0.000  0.000  0.000  0.000  0.000  0.074
   35  0.003  0.001  0.004  0.026  0.000  0.000  0.000  0.000  0.000  0.000  0.000  0.000  0.000  0.000  0.000  0.000  0.034
   36  0.000  0.000  0.000  0.001  0.000  0.000  0.000  0.000  0.000  0.000  0.000  0.000  0.000  0.000  0.000  0.000  0.001
   37  0.001  0.000  0.001  0.000  0.000  0.000  0.000  0.000  0.001  0.000  0.000  0.000  0.000  0.000  0.000  0.000  0.004
   38  0.000  0.000  0.000  0.000  0.000  0.000  0.000  0.000  0.000  0.000  0.000  0.000  0.000  0.000  0.000  0.000  0.000
   39  0.000  0.001  0.000  0.000  0.000  0.001  0.000  0.001  0.000  0.000  0.000  0.000  0.000  0.000  0.000  0.000  0.004
   40  0.000  0.000  0.000  0.000  0.000  0.000  0.000  0.000  0.000  0.000  0.000  0.000  0.000  0.000  0.000  0.000  0.000
   41  0.000  0.000  0.000  0.001  0.000  0.000  0.000  0.000  0.000  0.000  0.000  0.000  0.000  0.000  0.000  0.000  0.002
   42  0.000  0.000  0.000  0.000  0.000  0.000  0.000  0.000  0.000  0.000  0.000  0.000  0.000  0.000  0.000  0.000  0.001
   43  0.000  0.000  0.000  0.000  0.000  0.000  0.000  0.000  0.000  0.000  0.000  0.000  0.000  0.000  0.000  0.000  0.000
   44  0.000  0.000  0.000  0.000  0.000  0.000  0.000  0.000  0.000  0.000  0.000  0.000  0.000  0.000  0.000  0.000  0.000
   45  0.001  0.000  0.001  0.000  0.000  0.000  0.000  0.000  0.001  0.000  0.000  0.000  0.000  0.000  0.000  0.000  0.004
   46  0.000  0.000  0.000  0.000  0.000  0.000  0.000  0.000  0.000  0.000  0.000  0.000  0.000  0.000  0.000  0.000  0.000
   47  0.000  0.000  0.000  0.001  0.000  0.000  0.000  0.000  0.000  0.000  0.000  0.000  0.000  0.000  0.000  0.000  0.002
   48  0.000  0.000  0.000  0.000  0.000  0.000  0.000  0.000  0.000  0.000  0.000  0.000  0.000  0.000  0.000  0.000  0.000
   49  0.000  0.000  0.000  0.000  0.000  0.000  0.000  0.000  0.000  0.000  0.000  0.000  0.000  0.000  0.000  0.000  0.000
   50  0.000  0.000  0.000  0.000  0.000  0.001  0.000  0.001  0.000  0.000  0.000  0.000  0.000  0.000  0.000  0.000  0.003
   51  0.000  0.000  0.000  0.000  0.000  0.000  0.000  0.000  0.000  0.000  0.000  0.000  0.000  0.000  0.000  0.000  0.000
   52  0.000  0.000  0.000  0.000  0.000  0.000  0.000  0.000  0.000  0.000  0.000  0.000  0.000  0.000  0.000  0.000  0.000
   53  0.005  0.000  0.000  0.002  0.000  0.000  0.000  0.000  0.000  0.000  0.000  0.000  0.000  0.000  0.000  0.000  0.007
   54  0.121  0.004  0.006  0.044  0.000  0.000  0.000  0.000  0.000  0.000  0.001  0.000  0.000  0.000  0.000  0.000  0.177
   55  0.121  0.007  0.003  0.040  0.000  0.000  0.000  0.000  0.000  0.000  0.001  0.000  0.000  0.000  0.000  0.000  0.174
   56  0.004  0.000  0.000  0.001  0.000  0.000  0.000  0.000  0.000  0.000  0.000  0.000  0.000  0.000  0.000  0.000  0.006
tot    0.261  0.124  0.038  0.213  0.001  0.003  0.001  0.002  0.003  0.000  0.002  0.001  0.000  0.001  0.001  0.001  0.653
```

In LAK, on a 6×4×2 mesh, the highest filled level is at 2.5159 eV. The settings and the last cycles are below, and then, as a sample of VASP's projections, those of the highest filled band at the first k-point. The atoms are 36 O, 12 Si, 4 Ge, 4 Sn, in that order.

```
ENCUT = 500
ISMEAR = 0
SIGMA = 0.03
METAGGA = LAK
LORBIT = 1
RWIGS = 0.85 1.11 1.2 1.39

       N       E                     dE             d eps       ncg     rms          rms(c)
DAV:  12    -0.202742342792E+03   -0.56417E-04   -0.64835E-05 10608   0.931E-02    0.915E-02
DAV:  13    -0.202742393267E+03   -0.50475E-04   -0.51918E-05 10328   0.129E-01
   1 F= -.20274239E+03 E0= -.20274239E+03  d E =-.922506E-23

band   188 # energy    2.29682325 # occ.  2.00000000
ion      s     py     pz     px    dxy    dyz    dz2    dxz  x2-y2  fy3x2   fxyz   fyz2    fz3   fxz2   fzx2    fx3    tot
    1  0.000  0.000  0.000  0.000  0.000  0.000  0.000  0.000  0.000  0.000  0.000  0.000  0.000  0.000  0.000  0.000  0.000
    2  0.000  0.000  0.000  0.000  0.000  0.000  0.000  0.000  0.000  0.000  0.000  0.000  0.000  0.000  0.000  0.000  0.000
    3  0.000  0.000  0.001  0.000  0.000  0.000  0.000  0.000  0.000  0.000  0.000  0.000  0.000  0.000  0.000  0.000  0.001
    4  0.000  0.000  0.000  0.000  0.000  0.000  0.000  0.000  0.000  0.000  0.000  0.000  0.000  0.000  0.000  0.000  0.000
    5  0.000  0.000  0.000  0.000  0.000  0.000  0.000  0.000  0.000  0.000  0.000  0.000  0.000  0.000  0.000  0.000  0.001
    6  0.000  0.000  0.000  0.001  0.000  0.000  0.000  0.000  0.000  0.000  0.000  0.000  0.000  0.000  0.000  0.000  0.001
    7  0.000  0.001  0.002  0.000  0.000  0.000  0.000  0.000  0.000  0.000  0.000  0.000  0.000  0.000  0.000  0.000  0.003
    8  0.000  0.000  0.000  0.000  0.000  0.000  0.000  0.000  0.000  0.000  0.000  0.000  0.000  0.000  0.000  0.000  0.000
    9  0.000  0.000  0.000  0.000  0.000  0.000  0.000  0.000  0.000  0.000  0.000  0.000  0.000  0.000  0.000  0.000  0.000
   10  0.000  0.002  0.002  0.000  0.000  0.000  0.000  0.000  0.000  0.000  0.000  0.000  0.000  0.000  0.000  0.000  0.005
   11  0.001  0.009  0.001  0.001  0.000  0.000  0.000  0.000  0.000  0.000  0.000  0.000  0.000  0.000  0.000  0.000  0.011
   12  0.000  0.000  0.000  0.000  0.000  0.000  0.000  0.000  0.000  0.000  0.000  0.000  0.000  0.000  0.000  0.000  0.000
   13  0.000  0.000  0.000  0.000  0.000  0.000  0.000  0.000  0.000  0.000  0.000  0.000  0.000  0.000  0.000  0.000  0.000
   14  0.000  0.000  0.000  0.002  0.000  0.000  0.000  0.000  0.000  0.000  0.000  0.000  0.000  0.000  0.000  0.000  0.002
   15  0.000  0.045  0.001  0.029  0.000  0.000  0.000  0.000  0.000  0.000  0.000  0.000  0.000  0.000  0.000  0.000  0.075
   16  0.000  0.001  0.000  0.001  0.000  0.000  0.000  0.000  0.000  0.000  0.000  0.000  0.000  0.000  0.000  0.000  0.002
   17  0.000  0.000  0.000  0.001  0.000  0.000  0.000  0.000  0.000  0.000  0.000  0.000  0.000  0.000  0.000  0.000  0.001
   18  0.003  0.000  0.006  0.020  0.000  0.000  0.000  0.000  0.000  0.000  0.000  0.000  0.000  0.000  0.000  0.000  0.029
   19  0.000  0.002  0.000  0.000  0.000  0.000  0.000  0.000  0.000  0.000  0.000  0.000  0.000  0.000  0.000  0.000  0.002
   20  0.000  0.000  0.000  0.000  0.000  0.000  0.000  0.000  0.000  0.000  0.000  0.000  0.000  0.000  0.000  0.000  0.000
   21  0.000  0.000  0.000  0.000  0.000  0.000  0.000  0.000  0.000  0.000  0.000  0.000  0.000  0.000  0.000  0.000  0.000
   22  0.000  0.001  0.002  0.000  0.000  0.000  0.000  0.000  0.000  0.000  0.000  0.000  0.000  0.000  0.000  0.000  0.004
   23  0.000  0.000  0.000  0.001  0.000  0.000  0.000  0.000  0.000  0.000  0.000  0.000  0.000  0.000  0.000  0.000  0.001
   24  0.000  0.000  0.000  0.000  0.000  0.000  0.000  0.000  0.000  0.000  0.000  0.000  0.000  0.000  0.000  0.000  0.000
   25  0.000  0.000  0.000  0.000  0.000  0.000  0.000  0.000  0.000  0.000  0.000  0.000  0.000  0.000  0.000  0.000  0.000
   26  0.000  0.000  0.000  0.000  0.000  0.000  0.000  0.000  0.000  0.000  0.000  0.000  0.000  0.000  0.000  0.000  0.000
   27  0.000  0.000  0.000  0.000  0.000  0.000  0.000  0.000  0.000  0.000  0.000  0.000  0.000  0.000  0.000  0.000  0.000
   28  0.000  0.000  0.000  0.000  0.000  0.000  0.000  0.000  0.000  0.000  0.000  0.000  0.000  0.000  0.000  0.000  0.000
   29  0.000  0.000  0.000  0.000  0.000  0.000  0.000  0.000  0.000  0.000  0.000  0.000  0.000  0.000  0.000  0.000  0.000
   30  0.000  0.008  0.000  0.000  0.000  0.000  0.000  0.000  0.000  0.000  0.000  0.000  0.000  0.000  0.000  0.000  0.009
   31  0.000  0.000  0.000  0.001  0.000  0.000  0.000  0.000  0.000  0.000  0.000  0.000  0.000  0.000  0.000  0.000  0.002
   32  0.000  0.000  0.000  0.000  0.000  0.000  0.000  0.000  0.000  0.000  0.000  0.000  0.000  0.000  0.000  0.000  0.000
   33  0.000  0.001  0.000  0.001  0.000  0.000  0.000  0.000  0.000  0.000  0.000  0.000  0.000  0.000  0.000  0.000  0.002
   34  0.000  0.037  0.002  0.034  0.000  0.000  0.000  0.000  0.000  0.000  0.000  0.000  0.000  0.000  0.000  0.000  0.073
   35  0.003  0.001  0.004  0.024  0.000  0.000  0.000  0.000  0.000  0.000  0.000  0.000  0.000  0.000  0.000  0.000  0.032
   36  0.000  0.000  0.000  0.001  0.000  0.000  0.000  0.000  0.000  0.000  0.000  0.000  0.000  0.000  0.000  0.000  0.001
   37  0.001  0.000  0.001  0.000  0.000  0.000  0.000  0.000  0.001  0.000  0.000  0.000  0.000  0.000  0.000  0.000  0.004
   38  0.000  0.000  0.000  0.000  0.000  0.000  0.000  0.000  0.000  0.000  0.000  0.000  0.000  0.000  0.000  0.000  0.000
   39  0.000  0.001  0.000  0.000  0.000  0.001  0.000  0.001  0.000  0.000  0.000  0.000  0.000  0.000  0.000  0.000  0.004
   40  0.000  0.000  0.000  0.000  0.000  0.000  0.000  0.000  0.000  0.000  0.000  0.000  0.000  0.000  0.000  0.000  0.000
   41  0.000  0.000  0.000  0.001  0.000  0.000  0.000  0.000  0.000  0.000  0.000  0.000  0.000  0.000  0.000  0.000  0.002
   42  0.000  0.000  0.000  0.000  0.000  0.000  0.000  0.000  0.000  0.000  0.000  0.000  0.000  0.000  0.000  0.000  0.000
   43  0.000  0.000  0.000  0.000  0.000  0.000  0.000  0.000  0.000  0.000  0.000  0.000  0.000  0.000  0.000  0.000  0.000
   44  0.000  0.000  0.000  0.000  0.000  0.000  0.000  0.000  0.000  0.000  0.000  0.000  0.000  0.000  0.000  0.000  0.000
   45  0.001  0.000  0.001  0.000  0.000  0.000  0.000  0.000  0.001  0.000  0.000  0.000  0.000  0.000  0.000  0.000  0.004
   46  0.000  0.000  0.000  0.000  0.000  0.000  0.000  0.000  0.000  0.000  0.000  0.000  0.000  0.000  0.000  0.000  0.000
   47  0.000  0.000  0.000  0.001  0.000  0.000  0.000  0.000  0.000  0.000  0.000  0.000  0.000  0.000  0.000  0.000  0.002
   48  0.000  0.000  0.000  0.000  0.000  0.000  0.000  0.000  0.000  0.000  0.000  0.000  0.000  0.000  0.000  0.000  0.000
   49  0.000  0.000  0.000  0.000  0.000  0.000  0.000  0.000  0.000  0.000  0.000  0.000  0.000  0.000  0.000  0.000  0.000
   50  0.000  0.000  0.000  0.000  0.000  0.001  0.000  0.001  0.000  0.000  0.000  0.000  0.000  0.000  0.000  0.000  0.003
   51  0.000  0.000  0.000  0.000  0.000  0.000  0.000  0.000  0.000  0.000  0.000  0.000  0.000  0.000  0.000  0.000  0.000
   52  0.000  0.000  0.000  0.000  0.000  0.000  0.000  0.000  0.000  0.000  0.000  0.000  0.000  0.000  0.000  0.000  0.000
   53  0.004  0.000  0.000  0.001  0.000  0.000  0.000  0.000  0.000  0.000  0.000  0.000  0.000  0.000  0.000  0.000  0.006
   54  0.123  0.004  0.006  0.044  0.000  0.000  0.000  0.000  0.000  0.000  0.001  0.000  0.000  0.000  0.000  0.000  0.179
   55  0.125  0.007  0.003  0.040  0.000  0.000  0.000  0.000  0.000  0.000  0.001  0.000  0.000  0.000  0.000  0.000  0.177
   56  0.004  0.000  0.000  0.001  0.000  0.000  0.000  0.000  0.000  0.000  0.000  0.000  0.000  0.000  0.000  0.000  0.005
tot    0.266  0.124  0.036  0.205  0.001  0.003  0.001  0.002  0.003  0.000  0.002  0.001  0.000  0.001  0.001  0.001  0.648
```

The filled states of r²SCAN, per eV and atom, summed from VASP's projections with a Gaussian of standard deviation 0.15 eV, and the two spectra in barns per eV and atom, are below. Rows with next to no filled states are left out.

| Binding energy (eV) | O s | O p | Si s | Si p | Si d | Si f | Ge s | Ge p | Ge d | Sn s | Sn p | Sn d | At 1.5 keV | At 6 keV |
| --- | --- | --- | --- | --- | --- | --- | --- | --- | --- | --- | --- | --- | --- | --- |
| -0.4 | 0.000 | 0.001 | 0.000 | 0.000 | 0.000 | 0.000 | 0.000 | 0.000 | 0.000 | 0.000 | 0.000 | 0.000 | 6.23 | 0.338 |
| -0.2 | 0.000 | 0.012 | 0.000 | 0.000 | 0.000 | 0.000 | 0.000 | 0.000 | 0.000 | 0.008 | 0.003 | 0.000 | 19.5 | 1.06 |
| 0.0 | 0.001 | 0.045 | 0.000 | 0.001 | 0.001 | 0.000 | 0.000 | 0.000 | 0.000 | 0.031 | 0.013 | 0.000 | 36 | 1.96 |
| 0.2 | 0.001 | 0.044 | 0.000 | 0.001 | 0.001 | 0.000 | 0.000 | 0.000 | 0.000 | 0.034 | 0.014 | 0.000 | 41.6 | 2.26 |
| 0.4 | 0.001 | 0.023 | 0.000 | 0.001 | 0.001 | 0.000 | 0.000 | 0.000 | 0.000 | 0.020 | 0.007 | 0.000 | 35.3 | 1.91 |
| 0.6 | 0.001 | 0.022 | 0.000 | 0.001 | 0.001 | 0.000 | 0.000 | 0.000 | 0.000 | 0.018 | 0.006 | 0.000 | 28.2 | 1.51 |
| 0.8 | 0.001 | 0.020 | 0.000 | 0.000 | 0.001 | 0.000 | 0.000 | 0.000 | 0.000 | 0.015 | 0.005 | 0.000 | 25 | 1.29 |
| 1.0 | 0.001 | 0.025 | 0.000 | 0.000 | 0.001 | 0.000 | 0.000 | 0.000 | 0.000 | 0.013 | 0.005 | 0.000 | 26 | 1.2 |
| 1.2 | 0.002 | 0.080 | 0.000 | 0.001 | 0.002 | 0.001 | 0.000 | 0.000 | 0.001 | 0.015 | 0.006 | 0.000 | 29.8 | 1.09 |
| 1.4 | 0.001 | 0.224 | 0.000 | 0.001 | 0.004 | 0.002 | 0.000 | 0.000 | 0.001 | 0.007 | 0.003 | 0.001 | 32.7 | 0.84 |
| 1.6 | 0.001 | 0.221 | 0.000 | 0.001 | 0.004 | 0.002 | 0.000 | 0.000 | 0.001 | 0.002 | 0.002 | 0.001 | 36.3 | 0.663 |
| 1.8 | 0.002 | 0.284 | 0.001 | 0.002 | 0.005 | 0.004 | 0.000 | 0.001 | 0.002 | 0.005 | 0.003 | 0.001 | 48 | 0.765 |
| 2.0 | 0.004 | 0.510 | 0.001 | 0.004 | 0.009 | 0.007 | 0.000 | 0.001 | 0.004 | 0.008 | 0.004 | 0.001 | 66.8 | 0.998 |
| 2.2 | 0.004 | 0.611 | 0.001 | 0.005 | 0.013 | 0.008 | 0.000 | 0.002 | 0.006 | 0.006 | 0.004 | 0.002 | 82.3 | 1.14 |
| 2.4 | 0.005 | 0.639 | 0.001 | 0.006 | 0.016 | 0.007 | 0.001 | 0.003 | 0.007 | 0.005 | 0.004 | 0.002 | 89.7 | 1.17 |
| 2.6 | 0.006 | 0.597 | 0.002 | 0.006 | 0.019 | 0.006 | 0.001 | 0.004 | 0.008 | 0.004 | 0.004 | 0.002 | 90.3 | 1.15 |
| 2.8 | 0.006 | 0.539 | 0.002 | 0.007 | 0.021 | 0.005 | 0.001 | 0.005 | 0.007 | 0.002 | 0.004 | 0.002 | 88 | 1.13 |
| 3.0 | 0.007 | 0.530 | 0.003 | 0.009 | 0.024 | 0.005 | 0.001 | 0.006 | 0.006 | 0.002 | 0.004 | 0.002 | 85 | 1.12 |
| 3.2 | 0.007 | 0.477 | 0.003 | 0.009 | 0.025 | 0.004 | 0.001 | 0.006 | 0.005 | 0.002 | 0.005 | 0.002 | 80.4 | 1.09 |
| 3.4 | 0.006 | 0.415 | 0.002 | 0.009 | 0.025 | 0.003 | 0.001 | 0.005 | 0.005 | 0.002 | 0.005 | 0.001 | 76.8 | 1.07 |
| 3.6 | 0.007 | 0.429 | 0.002 | 0.011 | 0.027 | 0.003 | 0.001 | 0.006 | 0.005 | 0.002 | 0.006 | 0.002 | 77.5 | 1.13 |
| 3.8 | 0.008 | 0.432 | 0.002 | 0.012 | 0.028 | 0.002 | 0.001 | 0.006 | 0.004 | 0.002 | 0.007 | 0.002 | 80.6 | 1.25 |
| 4.0 | 0.010 | 0.408 | 0.003 | 0.014 | 0.026 | 0.002 | 0.001 | 0.007 | 0.004 | 0.003 | 0.007 | 0.002 | 83.3 | 1.37 |
| 4.2 | 0.011 | 0.377 | 0.004 | 0.017 | 0.023 | 0.002 | 0.002 | 0.008 | 0.004 | 0.003 | 0.007 | 0.002 | 86 | 1.49 |
| 4.4 | 0.013 | 0.372 | 0.004 | 0.020 | 0.021 | 0.001 | 0.002 | 0.009 | 0.004 | 0.004 | 0.007 | 0.002 | 88.2 | 1.61 |
| 4.6 | 0.014 | 0.357 | 0.003 | 0.023 | 0.019 | 0.001 | 0.002 | 0.009 | 0.004 | 0.006 | 0.009 | 0.002 | 84.7 | 1.62 |
| 4.8 | 0.011 | 0.259 | 0.003 | 0.019 | 0.013 | 0.001 | 0.001 | 0.007 | 0.002 | 0.005 | 0.007 | 0.002 | 73.4 | 1.46 |
| 5.0 | 0.009 | 0.170 | 0.003 | 0.017 | 0.007 | 0.000 | 0.002 | 0.007 | 0.001 | 0.003 | 0.004 | 0.002 | 62.2 | 1.28 |
| 5.2 | 0.009 | 0.160 | 0.004 | 0.020 | 0.005 | 0.000 | 0.002 | 0.008 | 0.001 | 0.004 | 0.004 | 0.002 | 55.5 | 1.19 |
| 5.4 | 0.006 | 0.133 | 0.003 | 0.019 | 0.004 | 0.000 | 0.001 | 0.007 | 0.001 | 0.005 | 0.006 | 0.002 | 45.4 | 1.02 |
| 5.6 | 0.002 | 0.054 | 0.001 | 0.008 | 0.002 | 0.000 | 0.000 | 0.003 | 0.000 | 0.003 | 0.003 | 0.001 | 29.8 | 0.682 |
| 5.8 | 0.000 | 0.016 | 0.000 | 0.002 | 0.001 | 0.000 | 0.000 | 0.002 | 0.000 | 0.001 | 0.000 | 0.000 | 23.6 | 0.507 |
| 6.0 | 0.001 | 0.077 | 0.000 | 0.013 | 0.003 | 0.000 | 0.000 | 0.013 | 0.002 | 0.002 | 0.000 | 0.000 | 37.9 | 0.778 |
| 6.2 | 0.002 | 0.182 | 0.001 | 0.033 | 0.007 | 0.001 | 0.001 | 0.026 | 0.004 | 0.007 | 0.001 | 0.000 | 64 | 1.35 |
| 6.4 | 0.003 | 0.269 | 0.002 | 0.059 | 0.012 | 0.001 | 0.001 | 0.030 | 0.004 | 0.013 | 0.001 | 0.000 | 85.1 | 1.87 |
| 6.6 | 0.003 | 0.296 | 0.002 | 0.073 | 0.015 | 0.001 | 0.001 | 0.025 | 0.003 | 0.017 | 0.001 | 0.000 | 93.2 | 2.19 |
| 6.8 | 0.003 | 0.271 | 0.002 | 0.071 | 0.013 | 0.001 | 0.001 | 0.019 | 0.002 | 0.022 | 0.002 | 0.000 | 91.1 | 2.36 |
| 7.0 | 0.002 | 0.237 | 0.003 | 0.065 | 0.011 | 0.001 | 0.001 | 0.014 | 0.002 | 0.027 | 0.002 | 0.000 | 82.6 | 2.36 |
| 7.2 | 0.002 | 0.172 | 0.004 | 0.046 | 0.007 | 0.001 | 0.001 | 0.009 | 0.001 | 0.025 | 0.002 | 0.000 | 69.7 | 2.12 |
| 7.4 | 0.003 | 0.108 | 0.008 | 0.026 | 0.004 | 0.000 | 0.001 | 0.007 | 0.001 | 0.013 | 0.001 | 0.000 | 57.9 | 1.75 |
| 7.6 | 0.005 | 0.100 | 0.014 | 0.021 | 0.004 | 0.001 | 0.002 | 0.006 | 0.001 | 0.007 | 0.001 | 0.000 | 53.7 | 1.54 |
| 7.8 | 0.006 | 0.108 | 0.019 | 0.023 | 0.005 | 0.001 | 0.004 | 0.004 | 0.001 | 0.005 | 0.001 | 0.000 | 55.8 | 1.57 |
| 8.0 | 0.007 | 0.108 | 0.020 | 0.023 | 0.005 | 0.001 | 0.007 | 0.004 | 0.001 | 0.005 | 0.001 | 0.000 | 58.9 | 1.68 |
| 8.2 | 0.007 | 0.103 | 0.022 | 0.020 | 0.005 | 0.001 | 0.009 | 0.004 | 0.001 | 0.004 | 0.001 | 0.000 | 59 | 1.73 |
| 8.4 | 0.007 | 0.089 | 0.021 | 0.016 | 0.004 | 0.001 | 0.009 | 0.003 | 0.001 | 0.003 | 0.001 | 0.000 | 53.7 | 1.61 |
| 8.6 | 0.005 | 0.062 | 0.016 | 0.011 | 0.002 | 0.001 | 0.007 | 0.002 | 0.000 | 0.002 | 0.000 | 0.000 | 45.1 | 1.39 |
| 8.8 | 0.004 | 0.043 | 0.012 | 0.006 | 0.002 | 0.000 | 0.007 | 0.001 | 0.000 | 0.001 | 0.000 | 0.000 | 41.5 | 1.32 |
| 9.0 | 0.005 | 0.061 | 0.019 | 0.008 | 0.002 | 0.001 | 0.011 | 0.002 | 0.000 | 0.001 | 0.000 | 0.000 | 46.6 | 1.51 |
| 9.2 | 0.006 | 0.069 | 0.024 | 0.009 | 0.002 | 0.001 | 0.013 | 0.002 | 0.000 | 0.001 | 0.000 | 0.000 | 55.4 | 1.79 |
| 9.4 | 0.006 | 0.076 | 0.032 | 0.008 | 0.002 | 0.001 | 0.011 | 0.002 | 0.001 | 0.001 | 0.000 | 0.000 | 65.4 | 2.1 |
| 9.6 | 0.007 | 0.098 | 0.044 | 0.010 | 0.003 | 0.002 | 0.015 | 0.002 | 0.001 | 0.001 | 0.000 | 0.000 | 74.7 | 2.44 |
| 9.8 | 0.007 | 0.095 | 0.040 | 0.009 | 0.002 | 0.001 | 0.022 | 0.002 | 0.000 | 0.001 | 0.000 | 0.000 | 76.8 | 2.62 |
| 10.0 | 0.005 | 0.077 | 0.031 | 0.006 | 0.002 | 0.001 | 0.024 | 0.001 | 0.000 | 0.001 | 0.000 | 0.000 | 68.9 | 2.46 |
| 10.2 | 0.003 | 0.056 | 0.024 | 0.004 | 0.001 | 0.001 | 0.018 | 0.001 | 0.000 | 0.000 | 0.000 | 0.000 | 54.1 | 1.98 |
| 10.4 | 0.002 | 0.038 | 0.019 | 0.002 | 0.001 | 0.001 | 0.011 | 0.000 | 0.000 | 0.000 | 0.000 | 0.000 | 37.2 | 1.37 |
| 10.6 | 0.001 | 0.019 | 0.010 | 0.001 | 0.000 | 0.000 | 0.006 | 0.000 | 0.000 | 0.000 | 0.000 | 0.000 | 20.9 | 0.772 |
| 10.8 | 0.000 | 0.003 | 0.002 | 0.000 | 0.000 | 0.000 | 0.001 | 0.000 | 0.000 | 0.000 | 0.000 | 0.000 | 8.47 | 0.314 |
| 17.6 | 0.001 | 0.000 | 0.000 | 0.000 | 0.000 | 0.000 | 0.000 | 0.000 | 0.000 | 0.000 | 0.000 | 0.000 | 20.9 | 0.362 |
| 17.8 | 0.019 | 0.000 | 0.000 | 0.000 | 0.000 | 0.000 | 0.001 | 0.001 | 0.001 | 0.000 | 0.000 | 0.004 | 70 | 1.2 |
| 18.0 | 0.070 | 0.001 | 0.001 | 0.001 | 0.001 | 0.000 | 0.002 | 0.003 | 0.004 | 0.001 | 0.001 | 0.016 | 155 | 2.65 |
| 18.2 | 0.119 | 0.003 | 0.002 | 0.006 | 0.002 | 0.000 | 0.001 | 0.002 | 0.003 | 0.001 | 0.001 | 0.032 | 251 | 4.25 |
| 18.4 | 0.172 | 0.004 | 0.004 | 0.011 | 0.004 | 0.001 | 0.000 | 0.002 | 0.002 | 0.001 | 0.002 | 0.047 | 307 | 5.15 |
| 18.6 | 0.135 | 0.003 | 0.003 | 0.007 | 0.003 | 0.001 | 0.000 | 0.002 | 0.003 | 0.001 | 0.001 | 0.040 | 284 | 4.73 |
| 18.8 | 0.082 | 0.002 | 0.001 | 0.005 | 0.002 | 0.000 | 0.000 | 0.001 | 0.001 | 0.000 | 0.001 | 0.029 | 217 | 3.6 |
| 19.0 | 0.050 | 0.001 | 0.000 | 0.002 | 0.001 | 0.000 | 0.000 | 0.002 | 0.003 | 0.000 | 0.000 | 0.010 | 191 | 3.26 |
| 19.2 | 0.144 | 0.002 | 0.001 | 0.005 | 0.002 | 0.000 | 0.000 | 0.008 | 0.012 | 0.001 | 0.000 | 0.005 | 271 | 4.83 |
| 19.4 | 0.332 | 0.004 | 0.002 | 0.017 | 0.007 | 0.001 | 0.001 | 0.012 | 0.021 | 0.002 | 0.001 | 0.012 | 417 | 7.57 |
| 19.6 | 0.421 | 0.005 | 0.003 | 0.025 | 0.011 | 0.001 | 0.001 | 0.013 | 0.022 | 0.002 | 0.001 | 0.012 | 547 | 9.89 |
| 19.8 | 0.427 | 0.005 | 0.003 | 0.034 | 0.015 | 0.002 | 0.001 | 0.007 | 0.012 | 0.001 | 0.000 | 0.009 | 763 | 13 |
| 20.0 | 0.443 | 0.005 | 0.003 | 0.041 | 0.018 | 0.002 | 0.002 | 0.002 | 0.004 | 0.000 | 0.000 | 0.088 | 1420 | 21.6 |
| 20.2 | 0.305 | 0.004 | 0.006 | 0.025 | 0.011 | 0.002 | 0.006 | 0.002 | 0.003 | 0.000 | 0.000 | 0.620 | 2560 | 36.4 |
| 20.4 | 0.270 | 0.005 | 0.012 | 0.018 | 0.007 | 0.001 | 0.008 | 0.002 | 0.004 | 0.000 | 0.000 | 1.170 | 3310 | 46 |
| 20.6 | 0.249 | 0.004 | 0.015 | 0.014 | 0.006 | 0.001 | 0.007 | 0.001 | 0.003 | 0.000 | 0.000 | 0.743 | 2900 | 40.4 |
| 20.8 | 0.207 | 0.003 | 0.015 | 0.009 | 0.004 | 0.001 | 0.007 | 0.001 | 0.003 | 0.000 | 0.001 | 0.366 | 1910 | 27.3 |
| 21.0 | 0.198 | 0.003 | 0.018 | 0.006 | 0.003 | 0.002 | 0.009 | 0.001 | 0.002 | 0.000 | 0.001 | 0.202 | 1130 | 17 |
| 21.2 | 0.210 | 0.004 | 0.026 | 0.005 | 0.002 | 0.002 | 0.010 | 0.001 | 0.002 | 0.000 | 0.000 | 0.071 | 666 | 11.1 |
| 21.4 | 0.231 | 0.004 | 0.038 | 0.004 | 0.002 | 0.003 | 0.007 | 0.001 | 0.002 | 0.000 | 0.000 | 0.020 | 416 | 7.76 |
| 21.6 | 0.189 | 0.003 | 0.035 | 0.003 | 0.001 | 0.003 | 0.004 | 0.000 | 0.002 | 0.000 | 0.000 | 0.006 | 267 | 5.36 |
| 21.8 | 0.092 | 0.002 | 0.018 | 0.001 | 0.000 | 0.002 | 0.002 | 0.000 | 0.001 | 0.000 | 0.000 | 0.002 | 148 | 3.08 |
| 22.0 | 0.021 | 0.000 | 0.004 | 0.000 | 0.000 | 0.000 | 0.001 | 0.000 | 0.000 | 0.000 | 0.000 | 0.000 | 60.8 | 1.29 |
| 22.2 | 0.001 | 0.000 | 0.000 | 0.000 | 0.000 | 0.000 | 0.000 | 0.000 | 0.000 | 0.000 | 0.000 | 0.000 | 16.8 | 0.36 |
| 24.4 | 0.000 | 0.000 | 0.000 | 0.000 | 0.000 | 0.000 | 0.000 | 0.000 | 0.003 | 0.000 | 0.000 | 0.000 | 59.2 | 0.314 |
| 24.6 | 0.000 | 0.000 | 0.000 | 0.000 | 0.000 | 0.000 | 0.000 | 0.000 | 0.061 | 0.000 | 0.000 | 0.000 | 204 | 1.09 |
| 24.8 | 0.001 | 0.000 | 0.000 | 0.000 | 0.000 | 0.000 | 0.000 | 0.000 | 0.215 | 0.000 | 0.000 | 0.000 | 500 | 2.68 |
| 25.0 | 0.005 | 0.001 | 0.000 | 0.000 | 0.000 | 0.000 | 0.000 | 0.000 | 0.449 | 0.000 | 0.000 | 0.000 | 944 | 5.08 |
| 25.2 | 0.011 | 0.003 | 0.000 | 0.000 | 0.000 | 0.000 | 0.000 | 0.000 | 0.896 | 0.000 | 0.000 | 0.000 | 1340 | 7.26 |
| 25.4 | 0.015 | 0.004 | 0.000 | 0.000 | 0.000 | 0.000 | 0.000 | 0.001 | 0.800 | 0.000 | 0.000 | 0.000 | 1420 | 7.73 |
| 25.6 | 0.025 | 0.004 | 0.000 | 0.000 | 0.000 | 0.000 | 0.000 | 0.001 | 0.705 | 0.000 | 0.000 | 0.000 | 1130 | 6.27 |
| 25.8 | 0.012 | 0.002 | 0.000 | 0.000 | 0.000 | 0.000 | 0.000 | 0.001 | 0.282 | 0.000 | 0.000 | 0.000 | 651 | 3.63 |
| 26.0 | 0.001 | 0.000 | 0.000 | 0.000 | 0.000 | 0.000 | 0.000 | 0.000 | 0.025 | 0.000 | 0.000 | 0.000 | 239 | 1.34 |

The peaks at 1.5 keV are below. A peak's place in LAK is the energy that has the same share of the electrons above it.

| Phase | Binding energy (eV) | In LAK (eV) | Height (b/eV per atom) | Made of |
| --- | --- | --- | --- | --- |
| F1-28 | 0.2 ± <0.1 | 0.2 | 41.6 | Sn s 61%, Sn p 26% |
| F1-28 | 2.5 ± 0.1 | 2.6 | 90.6 | O p 54%, Ge d 15% |
| F1-28 | 4.4 ± 0.1 | 4.5 | 88.2 | O p 34%, O s 16% |
| F1-28 | 6.6 ± 0.1 | 6.7 | 93.2 | Ge p 26%, O p 24%, Si p 18%, Sn s 17% |
| F1-28 | 8.1 ± 0.2 | 8.3 | 59.5 | Si s 32%, Ge s 14%, O p 14%, O s 12% |
| F1-28 | 9.7 ± 0.2 | 9.9 | 77 | Si s 47%, Ge s 26% |
| F1-28 | 18.4 ± 0.6 | 19.0 | 307 | O s 49%, Sn d 46% |
| F1-28 | 20.4 ± 0.4 | 20.8 | 3310 | Sn d 90% |
| F1-28 | 25.3 ± 0.2 | 25.5 | 1430 | Ge d 99% |

### SiO2, a competing phase

In r²SCAN, on a 7×7×5 mesh, the highest filled level is at 1.4770 eV. The settings and the last cycles are below, and then, as a sample of VASP's projections, those of the highest filled band at the first k-point. The atoms are 6 O, 3 Si, in that order.

```
ENCUT = 500
ISMEAR = 0
SIGMA = 0.03
METAGGA = R2SCAN
LORBIT = 1
RWIGS = 0.85 1.11

       N       E                     dE             d eps       ncg     rms          rms(c)
DAV:   6    -0.895651233061E+02   -0.15700E-04   -0.25668E-05  2288   0.457E-02    0.306E-02
DAV:   7    -0.895651251530E+02   -0.18468E-05   -0.46701E-06  1920   0.276E-02
   1 F= -.89565125E+02 E0= -.89565125E+02  d E =-.120282E-17

band    24 # energy    1.21637801 # occ.  2.00000000
ion      s     py     pz     px    dxy    dyz    dz2    dxz  x2-y2    tot
    1  0.000  0.007  0.005  0.031  0.000  0.000  0.000  0.000  0.000  0.043
    2  0.000  0.064  0.097  0.040  0.000  0.000  0.000  0.000  0.000  0.201
    3  0.000  0.025  0.057  0.025  0.000  0.000  0.000  0.000  0.000  0.107
    4  0.000  0.007  0.069  0.051  0.000  0.000  0.000  0.000  0.000  0.127
    5  0.000  0.084  0.089  0.017  0.000  0.000  0.000  0.000  0.000  0.191
    6  0.000  0.015  0.001  0.017  0.000  0.000  0.000  0.000  0.000  0.034
    7  0.000  0.001  0.001  0.000  0.004  0.001  0.000  0.000  0.000  0.007
    8  0.000  0.000  0.000  0.001  0.001  0.000  0.000  0.000  0.004  0.007
    9  0.000  0.000  0.002  0.000  0.001  0.002  0.000  0.000  0.002  0.007
tot    0.001  0.203  0.321  0.183  0.006  0.003  0.000  0.001  0.006  0.725
```

In LAK, on a 7×7×5 mesh, the highest filled level is at 1.5102 eV. The settings and the last cycles are below, and then, as a sample of VASP's projections, those of the highest filled band at the first k-point. The atoms are 6 O, 3 Si, in that order.

```
ENCUT = 500
ISMEAR = 0
SIGMA = 0.03
METAGGA = LAK
LORBIT = 1
RWIGS = 0.85 1.11

       N       E                     dE             d eps       ncg     rms          rms(c)
DAV:   6    -0.687094066140E+02   -0.86991E-05   -0.16023E-04  3456   0.110E-01    0.325E-02
DAV:   7    -0.687094074409E+02   -0.82691E-06   -0.62573E-05  2712   0.869E-02
   1 F= -.68709407E+02 E0= -.68709407E+02  d E =-.192723E-11

band    24 # energy    1.25678211 # occ.  2.00000000
ion      s     py     pz     px    dxy    dyz    dz2    dxz  x2-y2    tot
    1  0.000  0.004  0.002  0.029  0.000  0.000  0.000  0.000  0.000  0.036
    2  0.000  0.067  0.091  0.035  0.000  0.000  0.000  0.000  0.000  0.195
    3  0.000  0.023  0.065  0.033  0.000  0.000  0.000  0.000  0.000  0.121
    4  0.000  0.005  0.060  0.047  0.000  0.000  0.000  0.000  0.000  0.111
    5  0.000  0.089  0.095  0.015  0.000  0.000  0.000  0.000  0.000  0.200
    6  0.000  0.013  0.004  0.024  0.000  0.000  0.000  0.000  0.000  0.040
    7  0.000  0.001  0.001  0.000  0.005  0.001  0.000  0.000  0.000  0.007
    8  0.000  0.000  0.001  0.000  0.001  0.000  0.000  0.001  0.004  0.007
    9  0.000  0.000  0.002  0.000  0.001  0.001  0.000  0.000  0.002  0.007
tot    0.001  0.201  0.321  0.184  0.006  0.003  0.000  0.001  0.006  0.723
```

The filled states of r²SCAN, per eV and atom, summed from VASP's projections with a Gaussian of standard deviation 0.15 eV, and the two spectra in barns per eV and atom, are below. Rows with next to no filled states are left out.

| Binding energy (eV) | O s | O p | Si s | Si p | Si d | At 1.5 keV | At 6 keV |
| --- | --- | --- | --- | --- | --- | --- | --- |
| -0.4 | 0.000 | 0.002 | 0.000 | 0.000 | 0.000 | 3.33 | 0.0206 |
| -0.2 | 0.000 | 0.057 | 0.000 | 0.000 | 0.001 | 12.4 | 0.0777 |
| 0.0 | 0.001 | 0.331 | 0.001 | 0.002 | 0.005 | 28 | 0.179 |
| 0.2 | 0.002 | 0.565 | 0.002 | 0.004 | 0.011 | 41.4 | 0.274 |
| 0.4 | 0.003 | 0.496 | 0.002 | 0.004 | 0.012 | 46.6 | 0.328 |
| 0.6 | 0.004 | 0.448 | 0.002 | 0.006 | 0.015 | 49.6 | 0.375 |
| 0.8 | 0.005 | 0.540 | 0.003 | 0.009 | 0.022 | 57.2 | 0.452 |
| 1.0 | 0.007 | 0.697 | 0.004 | 0.012 | 0.036 | 65.6 | 0.525 |
| 1.2 | 0.007 | 0.696 | 0.004 | 0.013 | 0.044 | 68 | 0.543 |
| 1.4 | 0.007 | 0.626 | 0.003 | 0.013 | 0.047 | 63.9 | 0.514 |
| 1.6 | 0.008 | 0.518 | 0.002 | 0.014 | 0.040 | 57.2 | 0.472 |
| 1.8 | 0.007 | 0.424 | 0.002 | 0.013 | 0.034 | 52.4 | 0.446 |
| 2.0 | 0.008 | 0.459 | 0.003 | 0.015 | 0.039 | 50.6 | 0.44 |
| 2.2 | 0.008 | 0.432 | 0.002 | 0.016 | 0.038 | 49 | 0.436 |
| 2.4 | 0.007 | 0.367 | 0.002 | 0.014 | 0.034 | 48.1 | 0.455 |
| 2.6 | 0.010 | 0.382 | 0.005 | 0.015 | 0.035 | 51 | 0.526 |
| 2.8 | 0.013 | 0.404 | 0.005 | 0.020 | 0.036 | 55.7 | 0.607 |
| 3.0 | 0.016 | 0.398 | 0.005 | 0.027 | 0.033 | 56.5 | 0.627 |
| 3.2 | 0.016 | 0.370 | 0.003 | 0.032 | 0.028 | 47 | 0.52 |
| 3.4 | 0.006 | 0.146 | 0.001 | 0.014 | 0.011 | 27.7 | 0.303 |
| 3.6 | 0.001 | 0.014 | 0.000 | 0.001 | 0.001 | 10.3 | 0.111 |
| 4.2 | 0.000 | 0.002 | 0.000 | 0.001 | 0.000 | 3.1 | 0.023 |
| 4.4 | 0.000 | 0.029 | 0.000 | 0.009 | 0.003 | 11.5 | 0.0868 |
| 4.6 | 0.001 | 0.141 | 0.001 | 0.046 | 0.012 | 28.2 | 0.218 |
| 4.8 | 0.002 | 0.295 | 0.002 | 0.098 | 0.024 | 49.2 | 0.389 |
| 5.0 | 0.003 | 0.379 | 0.003 | 0.130 | 0.028 | 67.7 | 0.542 |
| 5.2 | 0.003 | 0.457 | 0.004 | 0.165 | 0.030 | 77.9 | 0.629 |
| 5.4 | 0.002 | 0.474 | 0.003 | 0.176 | 0.028 | 72.1 | 0.6 |
| 5.6 | 0.002 | 0.213 | 0.004 | 0.079 | 0.012 | 52.6 | 0.508 |
| 5.8 | 0.002 | 0.092 | 0.008 | 0.031 | 0.005 | 39.1 | 0.524 |
| 6.0 | 0.004 | 0.118 | 0.017 | 0.036 | 0.007 | 40.8 | 0.7 |
| 6.2 | 0.006 | 0.148 | 0.025 | 0.044 | 0.009 | 47 | 0.878 |
| 6.4 | 0.006 | 0.136 | 0.026 | 0.039 | 0.008 | 45.5 | 0.884 |
| 6.6 | 0.004 | 0.074 | 0.017 | 0.021 | 0.004 | 37.9 | 0.774 |
| 6.8 | 0.003 | 0.054 | 0.016 | 0.013 | 0.003 | 37.8 | 0.828 |
| 7.0 | 0.005 | 0.086 | 0.030 | 0.019 | 0.005 | 52.1 | 1.2 |
| 7.2 | 0.010 | 0.149 | 0.058 | 0.030 | 0.008 | 68.7 | 1.61 |
| 7.4 | 0.010 | 0.149 | 0.061 | 0.028 | 0.008 | 65.8 | 1.56 |
| 7.6 | 0.003 | 0.052 | 0.022 | 0.009 | 0.003 | 45.2 | 1.09 |
| 7.8 | 0.002 | 0.025 | 0.013 | 0.004 | 0.001 | 35 | 0.876 |
| 8.0 | 0.003 | 0.052 | 0.030 | 0.006 | 0.002 | 52.1 | 1.35 |
| 8.2 | 0.007 | 0.134 | 0.081 | 0.015 | 0.004 | 82.2 | 2.14 |
| 8.4 | 0.008 | 0.166 | 0.103 | 0.017 | 0.005 | 92.4 | 2.42 |
| 8.6 | 0.004 | 0.087 | 0.058 | 0.007 | 0.002 | 72.4 | 1.92 |
| 8.8 | 0.002 | 0.048 | 0.034 | 0.003 | 0.001 | 44.4 | 1.19 |
| 9.0 | 0.001 | 0.024 | 0.018 | 0.001 | 0.000 | 24 | 0.653 |
| 9.2 | 0.000 | 0.010 | 0.008 | 0.000 | 0.000 | 11.3 | 0.312 |
| 9.4 | 0.000 | 0.002 | 0.001 | 0.000 | 0.000 | 4.12 | 0.114 |
| 17.8 | 0.018 | 0.000 | 0.000 | 0.002 | 0.001 | 189 | 3.64 |
| 18.0 | 0.346 | 0.003 | 0.000 | 0.036 | 0.016 | 547 | 10.5 |
| 18.2 | 1.216 | 0.012 | 0.001 | 0.128 | 0.057 | 882 | 17 |
| 18.4 | 0.855 | 0.009 | 0.003 | 0.090 | 0.039 | 833 | 16.1 |
| 18.6 | 0.283 | 0.004 | 0.012 | 0.025 | 0.011 | 552 | 10.8 |
| 18.8 | 0.315 | 0.005 | 0.025 | 0.023 | 0.010 | 370 | 7.35 |
| 19.0 | 0.215 | 0.003 | 0.020 | 0.015 | 0.006 | 303 | 6.12 |
| 19.2 | 0.212 | 0.004 | 0.029 | 0.011 | 0.005 | 296 | 6.06 |
| 19.4 | 0.289 | 0.005 | 0.044 | 0.013 | 0.006 | 313 | 6.48 |
| 19.6 | 0.222 | 0.004 | 0.039 | 0.007 | 0.003 | 321 | 6.7 |
| 19.8 | 0.278 | 0.005 | 0.056 | 0.006 | 0.003 | 316 | 6.65 |
| 20.0 | 0.239 | 0.004 | 0.051 | 0.004 | 0.002 | 267 | 5.65 |
| 20.2 | 0.117 | 0.002 | 0.026 | 0.001 | 0.001 | 170 | 3.61 |
| 20.4 | 0.037 | 0.001 | 0.009 | 0.000 | 0.000 | 78 | 1.66 |
| 20.6 | 0.004 | 0.000 | 0.001 | 0.000 | 0.000 | 24.9 | 0.53 |

The peaks at 1.5 keV are below. A peak's place in LAK is the energy that has the same share of the electrons above it.

| Phase | Binding energy (eV) | In LAK (eV) | Height (b/eV per atom) | Made of |
| --- | --- | --- | --- | --- |
| SiO2 | 1.2 ± <0.1 | 1.2 | 68 | O p 79%, O s 12% |
| SiO2 | 2.9 ± <0.1 | 2.9 | 57 | O p 56%, O s 26%, Si p 11% |
| SiO2 | 5.2 ± 0.1 | 5.3 | 77.9 | Si p 49%, O p 43% |
| SiO2 | 6.3 ± 0.1 | 6.4 | 47.5 | Si s 45%, O p 22%, Si p 20%, O s 13% |
| SiO2 | 7.3 ± 0.1 | 7.4 | 70.5 | Si s 65%, O p 14%, O s 12% |
| SiO2 | 8.4 ± 0.1 | 8.5 | 92.4 | Si s 79%, O p 11% |
| SiO2 | 18.3 ± 0.6 | 18.9 | 911 | O s 97% |
| SiO2 | 19.7 ± 0.5 | 20.2 | 321 | O s 86%, Si s 14% |

### GeO2, a competing phase

In r²SCAN, on a 9×6×6 mesh, the highest filled level is at 4.5385 eV. The settings and the last cycles are below, and then, as a sample of VASP's projections, those of the highest filled band at the first k-point. The atoms are 4 O, 2 Ge, in that order.

```
ENCUT = 500
ISMEAR = 0
SIGMA = 0.03
METAGGA = R2SCAN
LORBIT = 1
RWIGS = 0.85 1.2

       N       E                     dE             d eps       ncg     rms          rms(c)
DAV:   8    -0.626541269249E+02   -0.30793E-04   -0.29123E-05  3856   0.247E-01    0.130E-01
DAV:   9    -0.626541292223E+02   -0.22974E-05   -0.74645E-06  3056   0.345E-02
   1 F= -.62654129E+02 E0= -.62654129E+02  d E =-.397284E-18

band    26 # energy    4.53848214 # occ.  2.00000000
ion      s     py     pz     px    dxy    dyz    dz2    dxz  x2-y2    tot
    1  0.000  0.098  0.000  0.098  0.000  0.000  0.000  0.000  0.000  0.195
    2  0.000  0.098  0.000  0.098  0.000  0.000  0.000  0.000  0.000  0.195
    3  0.000  0.098  0.000  0.098  0.000  0.000  0.000  0.000  0.000  0.195
    4  0.000  0.098  0.000  0.098  0.000  0.000  0.000  0.000  0.000  0.195
    5  0.000  0.000  0.000  0.000  0.000  0.000  0.000  0.000  0.000  0.000
    6  0.000  0.000  0.000  0.000  0.000  0.000  0.000  0.000  0.000  0.000
tot    0.000  0.390  0.000  0.390  0.000  0.000  0.000  0.000  0.001  0.781
```

In LAK, on a 9×6×6 mesh, the highest filled level is at 4.7269 eV. The settings and the last cycles are below, and then, as a sample of VASP's projections, those of the highest filled band at the first k-point. The atoms are 4 O, 2 Ge, in that order.

```
ENCUT = 500
ISMEAR = 0
SIGMA = 0.03
METAGGA = LAK
LORBIT = 1
RWIGS = 0.85 1.2

       N       E                     dE             d eps       ncg     rms          rms(c)
DAV:  10    -0.517939103829E+01    0.72020E-05   -0.23441E-06  2760   0.257E-02    0.104E-02
DAV:  11    -0.517938941458E+01    0.16237E-05   -0.80396E-07  2696   0.154E-02
   1 F= -.51793894E+01 E0= -.51793894E+01  d E =-.259339E-19

band    26 # energy    4.72687000 # occ.  2.00000000
ion      s     py     pz     px    dxy    dyz    dz2    dxz  x2-y2    tot
    1  0.000  0.097  0.000  0.097  0.000  0.000  0.000  0.000  0.000  0.194
    2  0.000  0.097  0.000  0.097  0.000  0.000  0.000  0.000  0.000  0.194
    3  0.000  0.097  0.000  0.097  0.000  0.000  0.000  0.000  0.000  0.194
    4  0.000  0.097  0.000  0.097  0.000  0.000  0.000  0.000  0.000  0.194
    5  0.000  0.000  0.000  0.000  0.000  0.000  0.000  0.000  0.000  0.000
    6  0.000  0.000  0.000  0.000  0.000  0.000  0.000  0.000  0.000  0.000
tot    0.000  0.389  0.000  0.389  0.000  0.000  0.000  0.000  0.001  0.778
```

The filled states of r²SCAN, per eV and atom, summed from VASP's projections with a Gaussian of standard deviation 0.15 eV, and the two spectra in barns per eV and atom, are below. Rows with next to no filled states are left out.

| Binding energy (eV) | O s | O p | Ge s | Ge p | Ge d | At 1.5 keV | At 6 keV |
| --- | --- | --- | --- | --- | --- | --- | --- |
| -0.2 | 0.000 | 0.002 | 0.000 | 0.000 | 0.000 | 0.686 | 0.00425 |
| 0.0 | 0.000 | 0.015 | 0.000 | 0.000 | 0.000 | 2.23 | 0.0142 |
| 0.2 | 0.000 | 0.047 | 0.000 | 0.000 | 0.000 | 5.47 | 0.0355 |
| 0.4 | 0.000 | 0.085 | 0.000 | 0.000 | 0.000 | 11.7 | 0.0771 |
| 0.6 | 0.001 | 0.181 | 0.000 | 0.001 | 0.002 | 23.2 | 0.153 |
| 0.8 | 0.001 | 0.322 | 0.000 | 0.002 | 0.004 | 41.2 | 0.276 |
| 1.0 | 0.001 | 0.546 | 0.000 | 0.003 | 0.008 | 63.3 | 0.438 |
| 1.2 | 0.001 | 0.663 | 0.001 | 0.005 | 0.013 | 83.6 | 0.614 |
| 1.4 | 0.002 | 0.660 | 0.002 | 0.007 | 0.019 | 98.6 | 0.775 |
| 1.6 | 0.002 | 0.620 | 0.003 | 0.009 | 0.024 | 108 | 0.885 |
| 1.8 | 0.002 | 0.547 | 0.003 | 0.009 | 0.030 | 114 | 0.921 |
| 2.0 | 0.002 | 0.486 | 0.002 | 0.008 | 0.035 | 117 | 0.932 |
| 2.2 | 0.002 | 0.442 | 0.002 | 0.011 | 0.034 | 120 | 1 |
| 2.4 | 0.004 | 0.470 | 0.002 | 0.017 | 0.036 | 125 | 1.14 |
| 2.6 | 0.006 | 0.453 | 0.003 | 0.022 | 0.033 | 124 | 1.28 |
| 2.8 | 0.007 | 0.371 | 0.004 | 0.023 | 0.027 | 114 | 1.31 |
| 3.0 | 0.006 | 0.285 | 0.004 | 0.024 | 0.021 | 101 | 1.26 |
| 3.2 | 0.006 | 0.266 | 0.002 | 0.027 | 0.018 | 91.4 | 1.21 |
| 3.4 | 0.006 | 0.230 | 0.002 | 0.026 | 0.013 | 87.9 | 1.24 |
| 3.6 | 0.007 | 0.254 | 0.003 | 0.035 | 0.014 | 92.2 | 1.41 |
| 3.8 | 0.008 | 0.259 | 0.005 | 0.041 | 0.015 | 96.5 | 1.57 |
| 4.0 | 0.008 | 0.230 | 0.005 | 0.037 | 0.012 | 96 | 1.6 |
| 4.2 | 0.008 | 0.254 | 0.004 | 0.040 | 0.013 | 93.5 | 1.57 |
| 4.4 | 0.006 | 0.219 | 0.003 | 0.038 | 0.011 | 92.6 | 1.6 |
| 4.6 | 0.007 | 0.210 | 0.007 | 0.042 | 0.010 | 98.6 | 1.81 |
| 4.8 | 0.009 | 0.249 | 0.009 | 0.056 | 0.010 | 110 | 2.12 |
| 5.0 | 0.009 | 0.274 | 0.008 | 0.067 | 0.010 | 115 | 2.27 |
| 5.2 | 0.008 | 0.229 | 0.007 | 0.058 | 0.008 | 112 | 2.24 |
| 5.4 | 0.007 | 0.222 | 0.007 | 0.059 | 0.007 | 109 | 2.24 |
| 5.6 | 0.006 | 0.231 | 0.009 | 0.065 | 0.007 | 110 | 2.36 |
| 5.8 | 0.008 | 0.212 | 0.013 | 0.058 | 0.007 | 109 | 2.43 |
| 6.0 | 0.007 | 0.199 | 0.013 | 0.056 | 0.007 | 102 | 2.32 |
| 6.2 | 0.006 | 0.162 | 0.011 | 0.047 | 0.005 | 89.5 | 2.03 |
| 6.4 | 0.005 | 0.127 | 0.007 | 0.038 | 0.004 | 79.3 | 1.78 |
| 6.6 | 0.005 | 0.142 | 0.007 | 0.045 | 0.004 | 77.2 | 1.75 |
| 6.8 | 0.006 | 0.137 | 0.009 | 0.045 | 0.004 | 78.6 | 1.91 |
| 7.0 | 0.008 | 0.120 | 0.016 | 0.037 | 0.004 | 78.1 | 2.11 |
| 7.2 | 0.009 | 0.098 | 0.023 | 0.026 | 0.004 | 73 | 2.21 |
| 7.4 | 0.008 | 0.065 | 0.024 | 0.014 | 0.003 | 64.9 | 2.17 |
| 7.6 | 0.009 | 0.058 | 0.028 | 0.010 | 0.003 | 56.5 | 2.03 |
| 7.8 | 0.007 | 0.040 | 0.021 | 0.006 | 0.002 | 49.7 | 1.86 |
| 8.0 | 0.005 | 0.031 | 0.016 | 0.005 | 0.001 | 54.9 | 2.12 |
| 8.2 | 0.011 | 0.074 | 0.041 | 0.013 | 0.003 | 76.3 | 3.03 |
| 8.4 | 0.015 | 0.098 | 0.059 | 0.016 | 0.004 | 94.1 | 3.84 |
| 8.6 | 0.010 | 0.073 | 0.052 | 0.009 | 0.003 | 95.9 | 4.06 |
| 8.8 | 0.009 | 0.072 | 0.059 | 0.007 | 0.003 | 92.5 | 4.05 |
| 9.0 | 0.008 | 0.062 | 0.050 | 0.007 | 0.002 | 96.6 | 4.3 |
| 9.2 | 0.011 | 0.086 | 0.069 | 0.010 | 0.003 | 112 | 5.05 |
| 9.4 | 0.013 | 0.115 | 0.097 | 0.013 | 0.003 | 123 | 5.62 |
| 9.6 | 0.007 | 0.083 | 0.074 | 0.008 | 0.002 | 112 | 5.25 |
| 9.8 | 0.005 | 0.065 | 0.061 | 0.006 | 0.001 | 94.5 | 4.49 |
| 10.0 | 0.006 | 0.066 | 0.062 | 0.005 | 0.001 | 77 | 3.68 |
| 10.2 | 0.004 | 0.038 | 0.037 | 0.003 | 0.001 | 52.5 | 2.5 |
| 10.4 | 0.002 | 0.012 | 0.012 | 0.000 | 0.000 | 26.3 | 1.25 |
| 10.6 | 0.000 | 0.002 | 0.002 | 0.000 | 0.000 | 9.21 | 0.436 |
| 17.6 | 0.016 | 0.000 | 0.000 | 0.000 | 0.002 | 140 | 2.47 |
| 17.8 | 0.222 | 0.001 | 0.004 | 0.006 | 0.029 | 385 | 6.79 |
| 18.0 | 0.638 | 0.003 | 0.011 | 0.019 | 0.082 | 619 | 10.9 |
| 18.2 | 0.528 | 0.002 | 0.006 | 0.020 | 0.061 | 628 | 11.1 |
| 18.4 | 0.301 | 0.001 | 0.002 | 0.016 | 0.027 | 470 | 8.43 |
| 18.6 | 0.224 | 0.001 | 0.001 | 0.014 | 0.015 | 333 | 6.1 |
| 18.8 | 0.199 | 0.001 | 0.001 | 0.014 | 0.010 | 268 | 5.04 |
| 19.0 | 0.191 | 0.001 | 0.002 | 0.015 | 0.007 | 244 | 4.7 |
| 19.2 | 0.162 | 0.001 | 0.003 | 0.013 | 0.006 | 251 | 4.94 |
| 19.4 | 0.235 | 0.002 | 0.007 | 0.020 | 0.009 | 290 | 5.84 |
| 19.6 | 0.272 | 0.003 | 0.011 | 0.023 | 0.010 | 326 | 6.7 |
| 19.8 | 0.251 | 0.003 | 0.017 | 0.019 | 0.010 | 331 | 6.98 |
| 20.0 | 0.249 | 0.003 | 0.024 | 0.016 | 0.011 | 307 | 6.66 |
| 20.2 | 0.180 | 0.003 | 0.021 | 0.010 | 0.009 | 261 | 5.81 |
| 20.4 | 0.148 | 0.002 | 0.020 | 0.007 | 0.007 | 216 | 4.92 |
| 20.6 | 0.129 | 0.002 | 0.019 | 0.006 | 0.005 | 186 | 4.33 |
| 20.8 | 0.125 | 0.001 | 0.020 | 0.005 | 0.004 | 161 | 3.84 |
| 21.0 | 0.093 | 0.001 | 0.016 | 0.003 | 0.003 | 135 | 3.27 |
| 21.2 | 0.073 | 0.001 | 0.014 | 0.002 | 0.002 | 113 | 2.79 |
| 21.4 | 0.077 | 0.001 | 0.016 | 0.002 | 0.002 | 95.6 | 2.41 |
| 21.6 | 0.050 | 0.000 | 0.011 | 0.001 | 0.001 | 74.3 | 1.89 |
| 21.8 | 0.036 | 0.000 | 0.008 | 0.000 | 0.001 | 49.6 | 1.28 |
| 22.0 | 0.015 | 0.000 | 0.004 | 0.000 | 0.000 | 26.5 | 0.688 |
| 22.2 | 0.002 | 0.000 | 0.001 | 0.000 | 0.000 | 9.98 | 0.26 |
| 24.0 | 0.000 | 0.000 | 0.000 | 0.000 | 0.001 | 252 | 1.33 |
| 24.2 | 0.000 | 0.000 | 0.000 | 0.000 | 0.072 | 1370 | 7.24 |
| 24.4 | 0.000 | 0.001 | 0.000 | 0.000 | 1.444 | 4160 | 22 |
| 24.6 | 0.005 | 0.006 | 0.000 | 0.000 | 5.453 | 7250 | 38.5 |
| 24.8 | 0.028 | 0.013 | 0.001 | 0.001 | 5.022 | 7700 | 41.2 |
| 25.0 | 0.069 | 0.011 | 0.001 | 0.001 | 2.636 | 5520 | 30 |
| 25.2 | 0.062 | 0.004 | 0.001 | 0.001 | 1.329 | 2950 | 16.4 |
| 25.4 | 0.014 | 0.001 | 0.000 | 0.000 | 0.253 | 1170 | 6.58 |
| 25.6 | 0.001 | 0.000 | 0.000 | 0.000 | 0.011 | 308 | 1.75 |

The peaks at 1.5 keV are below. A peak's place in LAK is the energy that has the same share of the electrons above it.

| Phase | Binding energy (eV) | In LAK (eV) | Height (b/eV per atom) | Made of |
| --- | --- | --- | --- | --- |
| GeO2 | 2.5 ± <0.1 | 2.5 | 125 | Ge d 50%, O p 29%, Ge p 15% |
| GeO2 | 5.0 ± <0.1 | 5.0 | 115 | Ge p 51%, O p 18%, Ge d 15% |
| GeO2 | 9.4 ± 0.1 | 9.3 | 123 | Ge s 73% |
| GeO2 | 18.1 ± 0.5 | 18.6 | 656 | O s 80%, Ge d 16% |
| GeO2 | 19.7 ± 0.4 | 20.1 | 332 | O s 84% |
| GeO2 | 24.7 ± 0.1 | 24.8 | 7910 | Ge d 100% |

### SnO2, a competing phase

In r²SCAN, on a 9×6×6 mesh, the highest filled level is at 4.4772 eV. The settings and the last cycles are below, and then, as a sample of VASP's projections, those of the highest filled band at the first k-point. The atoms are 4 O, 2 Sn, in that order.

```
ENCUT = 500
ISMEAR = 0
SIGMA = 0.03
METAGGA = R2SCAN
LORBIT = 1
RWIGS = 0.85 1.39

       N       E                     dE             d eps       ncg     rms          rms(c)
DAV:  22    -0.847732483353E+02    0.31884E-04   -0.69832E-05  5246   0.271E-01    0.990E-03
DAV:  23    -0.847732495273E+02   -0.11921E-05   -0.25908E-05  3192   0.494E-02
   1 F= -.84773250E+02 E0= -.84773250E+02  d E =-.108724E-19

band    26 # energy    4.47724116 # occ.  2.00000000
ion      s     py     pz     px    dxy    dyz    dz2    dxz  x2-y2  fy3x2   fxyz   fyz2    fz3   fxz2   fzx2    fx3    tot
    1  0.000  0.093  0.000  0.093  0.000  0.000  0.000  0.000  0.000  0.000  0.000  0.000  0.000  0.000  0.000  0.000  0.186
    2  0.000  0.093  0.000  0.093  0.000  0.000  0.000  0.000  0.000  0.000  0.000  0.000  0.000  0.000  0.000  0.000  0.186
    3  0.000  0.093  0.000  0.093  0.000  0.000  0.000  0.000  0.000  0.000  0.000  0.000  0.000  0.000  0.000  0.000  0.186
    4  0.000  0.093  0.000  0.093  0.000  0.000  0.000  0.000  0.000  0.000  0.000  0.000  0.000  0.000  0.000  0.000  0.186
    5  0.000  0.000  0.000  0.000  0.000  0.000  0.000  0.000  0.000  0.000  0.000  0.000  0.000  0.000  0.000  0.000  0.000
    6  0.000  0.000  0.000  0.000  0.000  0.000  0.000  0.000  0.000  0.000  0.000  0.000  0.000  0.000  0.000  0.000  0.000
tot    0.000  0.372  0.000  0.372  0.000  0.000  0.000  0.000  0.000  0.000  0.000  0.000  0.000  0.000  0.000  0.000  0.745
```

In LAK, on a 9×6×6 mesh, the highest filled level is at 4.6724 eV. The settings and the last cycles are below, and then, as a sample of VASP's projections, those of the highest filled band at the first k-point. The atoms are 4 O, 2 Sn, in that order.

```
ENCUT = 500
ISMEAR = 0
SIGMA = 0.03
METAGGA = LAK
LORBIT = 1
RWIGS = 0.85 1.39

       N       E                     dE             d eps       ncg     rms          rms(c)
DAV:  13     0.255726779506E+02    0.14172E-04   -0.80815E-07  2672   0.594E-02    0.188E-02
DAV:  14     0.255726791227E+02    0.11721E-05   -0.16529E-06  2680   0.413E-02
   1 F= 0.25572679E+02 E0= 0.25572679E+02  d E =-.328873E-26

band    26 # energy    4.67235085 # occ.  2.00000000
ion      s     py     pz     px    dxy    dyz    dz2    dxz  x2-y2  fy3x2   fxyz   fyz2    fz3   fxz2   fzx2    fx3    tot
    1  0.000  0.093  0.000  0.093  0.000  0.000  0.000  0.000  0.000  0.000  0.000  0.000  0.000  0.000  0.000  0.000  0.186
    2  0.000  0.093  0.000  0.093  0.000  0.000  0.000  0.000  0.000  0.000  0.000  0.000  0.000  0.000  0.000  0.000  0.186
    3  0.000  0.093  0.000  0.093  0.000  0.000  0.000  0.000  0.000  0.000  0.000  0.000  0.000  0.000  0.000  0.000  0.186
    4  0.000  0.093  0.000  0.093  0.000  0.000  0.000  0.000  0.000  0.000  0.000  0.000  0.000  0.000  0.000  0.000  0.186
    5  0.000  0.000  0.000  0.000  0.000  0.000  0.000  0.000  0.000  0.000  0.000  0.000  0.000  0.000  0.000  0.000  0.000
    6  0.000  0.000  0.000  0.000  0.000  0.000  0.000  0.000  0.000  0.000  0.000  0.000  0.000  0.000  0.000  0.000  0.000
tot    0.000  0.371  0.000  0.371  0.000  0.000  0.000  0.000  0.000  0.000  0.000  0.000  0.000  0.000  0.000  0.000  0.742
```

The filled states of r²SCAN, per eV and atom, summed from VASP's projections with a Gaussian of standard deviation 0.15 eV, and the two spectra in barns per eV and atom, are below. Rows with next to no filled states are left out.

| Binding energy (eV) | O s | O p | Sn s | Sn p | Sn d | Sn f | At 1.5 keV | At 6 keV |
| --- | --- | --- | --- | --- | --- | --- | --- | --- |
| -0.2 | 0.000 | 0.003 | 0.000 | 0.000 | 0.000 | 0.000 | 1.38 | 0.0109 |
| 0.0 | 0.000 | 0.024 | 0.000 | 0.000 | 0.000 | 0.000 | 5.58 | 0.0485 |
| 0.2 | 0.000 | 0.083 | 0.000 | 0.000 | 0.001 | 0.001 | 18.7 | 0.179 |
| 0.4 | 0.000 | 0.215 | 0.000 | 0.001 | 0.003 | 0.003 | 52.4 | 0.542 |
| 0.6 | 0.001 | 0.535 | 0.000 | 0.002 | 0.015 | 0.012 | 115 | 1.26 |
| 0.8 | 0.001 | 0.970 | 0.001 | 0.006 | 0.033 | 0.024 | 191 | 2.19 |
| 1.0 | 0.001 | 1.006 | 0.002 | 0.008 | 0.046 | 0.024 | 252 | 3.06 |
| 1.2 | 0.002 | 0.911 | 0.003 | 0.010 | 0.061 | 0.020 | 282 | 3.6 |
| 1.4 | 0.003 | 0.703 | 0.003 | 0.013 | 0.056 | 0.014 | 278 | 3.78 |
| 1.6 | 0.004 | 0.615 | 0.003 | 0.020 | 0.052 | 0.012 | 254 | 3.69 |
| 1.8 | 0.004 | 0.480 | 0.003 | 0.022 | 0.040 | 0.010 | 218 | 3.42 |
| 2.0 | 0.006 | 0.377 | 0.003 | 0.027 | 0.030 | 0.009 | 181 | 3.11 |
| 2.2 | 0.006 | 0.306 | 0.003 | 0.028 | 0.022 | 0.008 | 153 | 2.9 |
| 2.4 | 0.006 | 0.282 | 0.004 | 0.031 | 0.018 | 0.008 | 141 | 2.89 |
| 2.6 | 0.006 | 0.310 | 0.004 | 0.041 | 0.020 | 0.008 | 141 | 3.05 |
| 2.8 | 0.006 | 0.276 | 0.004 | 0.039 | 0.017 | 0.007 | 144 | 3.25 |
| 3.0 | 0.008 | 0.334 | 0.005 | 0.051 | 0.019 | 0.008 | 147 | 3.46 |
| 3.2 | 0.006 | 0.272 | 0.005 | 0.047 | 0.016 | 0.007 | 146 | 3.64 |
| 3.4 | 0.007 | 0.267 | 0.007 | 0.056 | 0.013 | 0.007 | 152 | 4.06 |
| 3.6 | 0.008 | 0.351 | 0.010 | 0.080 | 0.015 | 0.010 | 163 | 4.59 |
| 3.8 | 0.007 | 0.325 | 0.008 | 0.079 | 0.012 | 0.010 | 165 | 4.81 |
| 4.0 | 0.006 | 0.315 | 0.007 | 0.083 | 0.011 | 0.009 | 159 | 4.79 |
| 4.2 | 0.005 | 0.274 | 0.010 | 0.075 | 0.010 | 0.007 | 153 | 4.74 |
| 4.4 | 0.007 | 0.262 | 0.017 | 0.072 | 0.011 | 0.006 | 144 | 4.6 |
| 4.6 | 0.006 | 0.211 | 0.015 | 0.061 | 0.008 | 0.005 | 128 | 4.15 |
| 4.8 | 0.004 | 0.170 | 0.009 | 0.053 | 0.007 | 0.003 | 109 | 3.58 |
| 5.0 | 0.003 | 0.148 | 0.008 | 0.049 | 0.006 | 0.003 | 98 | 3.32 |
| 5.2 | 0.005 | 0.141 | 0.016 | 0.046 | 0.005 | 0.003 | 93.7 | 3.37 |
| 5.4 | 0.007 | 0.122 | 0.028 | 0.034 | 0.005 | 0.003 | 88.1 | 3.38 |
| 5.6 | 0.007 | 0.078 | 0.029 | 0.018 | 0.004 | 0.002 | 77.8 | 3.16 |
| 5.8 | 0.007 | 0.063 | 0.034 | 0.010 | 0.004 | 0.001 | 69 | 2.93 |
| 6.0 | 0.006 | 0.052 | 0.031 | 0.007 | 0.004 | 0.001 | 66.6 | 2.94 |
| 6.2 | 0.006 | 0.054 | 0.032 | 0.008 | 0.003 | 0.001 | 78.4 | 3.62 |
| 6.4 | 0.010 | 0.102 | 0.067 | 0.015 | 0.004 | 0.003 | 103 | 4.93 |
| 6.6 | 0.012 | 0.119 | 0.089 | 0.014 | 0.005 | 0.003 | 117 | 5.79 |
| 6.8 | 0.008 | 0.088 | 0.072 | 0.008 | 0.004 | 0.001 | 116 | 5.88 |
| 7.0 | 0.007 | 0.084 | 0.070 | 0.009 | 0.003 | 0.001 | 122 | 6.35 |
| 7.2 | 0.010 | 0.138 | 0.119 | 0.014 | 0.005 | 0.002 | 136 | 7.27 |
| 7.4 | 0.007 | 0.125 | 0.111 | 0.013 | 0.003 | 0.002 | 131 | 7.13 |
| 7.6 | 0.003 | 0.081 | 0.076 | 0.007 | 0.002 | 0.001 | 104 | 5.76 |
| 7.8 | 0.003 | 0.064 | 0.063 | 0.005 | 0.002 | 0.001 | 72.8 | 4.04 |
| 8.0 | 0.002 | 0.027 | 0.028 | 0.001 | 0.001 | 0.000 | 41.6 | 2.3 |
| 8.2 | 0.000 | 0.006 | 0.006 | 0.000 | 0.000 | 0.000 | 17.2 | 0.942 |
| 8.4 | 0.000 | 0.000 | 0.001 | 0.000 | 0.000 | 0.000 | 4.81 | 0.26 |
| 15.8 | 0.003 | 0.000 | 0.000 | 0.000 | 0.002 | 0.000 | 89.3 | 1.46 |
| 16.0 | 0.053 | 0.000 | 0.002 | 0.001 | 0.026 | 0.000 | 306 | 4.99 |
| 16.2 | 0.248 | 0.002 | 0.006 | 0.005 | 0.116 | 0.001 | 646 | 10.6 |
| 16.4 | 0.421 | 0.003 | 0.007 | 0.012 | 0.184 | 0.003 | 878 | 14.4 |
| 16.6 | 0.335 | 0.003 | 0.003 | 0.012 | 0.136 | 0.004 | 833 | 13.7 |
| 16.8 | 0.237 | 0.002 | 0.002 | 0.011 | 0.087 | 0.003 | 636 | 10.6 |
| 17.0 | 0.174 | 0.002 | 0.002 | 0.009 | 0.058 | 0.003 | 467 | 7.9 |
| 17.2 | 0.148 | 0.001 | 0.002 | 0.008 | 0.043 | 0.003 | 387 | 6.7 |
| 17.4 | 0.180 | 0.002 | 0.003 | 0.011 | 0.049 | 0.003 | 384 | 6.8 |
| 17.6 | 0.169 | 0.002 | 0.005 | 0.011 | 0.045 | 0.003 | 434 | 7.84 |
| 17.8 | 0.263 | 0.003 | 0.011 | 0.017 | 0.066 | 0.004 | 518 | 9.54 |
| 18.0 | 0.322 | 0.003 | 0.012 | 0.023 | 0.071 | 0.005 | 560 | 10.5 |
| 18.2 | 0.268 | 0.002 | 0.011 | 0.019 | 0.046 | 0.004 | 528 | 10.2 |
| 18.4 | 0.293 | 0.002 | 0.014 | 0.021 | 0.039 | 0.004 | 470 | 9.32 |
| 18.6 | 0.236 | 0.002 | 0.015 | 0.016 | 0.031 | 0.003 | 399 | 8.09 |
| 18.8 | 0.170 | 0.001 | 0.016 | 0.009 | 0.024 | 0.002 | 325 | 6.72 |
| 19.0 | 0.151 | 0.001 | 0.017 | 0.007 | 0.023 | 0.001 | 269 | 5.62 |
| 19.2 | 0.113 | 0.000 | 0.016 | 0.004 | 0.021 | 0.001 | 223 | 4.67 |
| 19.4 | 0.089 | 0.000 | 0.014 | 0.002 | 0.020 | 0.000 | 182 | 3.72 |
| 19.6 | 0.051 | 0.000 | 0.009 | 0.001 | 0.015 | 0.000 | 221 | 3.77 |
| 19.8 | 0.014 | 0.000 | 0.003 | 0.000 | 0.009 | 0.000 | 887 | 12.1 |
| 20.0 | 0.001 | 0.000 | 0.000 | 0.000 | 0.235 | 0.000 | 3610 | 47.6 |
| 20.2 | 0.003 | 0.002 | 0.000 | 0.000 | 2.391 | 0.000 | 8710 | 115 |
| 20.4 | 0.014 | 0.010 | 0.002 | 0.001 | 4.985 | 0.000 | 12200 | 161 |
| 20.6 | 0.044 | 0.016 | 0.004 | 0.002 | 3.030 | 0.000 | 10600 | 140 |
| 20.8 | 0.077 | 0.013 | 0.004 | 0.003 | 1.310 | 0.001 | 6580 | 87.3 |
| 21.0 | 0.090 | 0.007 | 0.003 | 0.003 | 0.766 | 0.001 | 3870 | 51.9 |
| 21.2 | 0.110 | 0.005 | 0.003 | 0.003 | 0.634 | 0.001 | 3000 | 40.6 |
| 21.4 | 0.183 | 0.004 | 0.004 | 0.003 | 0.857 | 0.001 | 2880 | 39.2 |
| 21.6 | 0.179 | 0.003 | 0.003 | 0.002 | 0.776 | 0.001 | 2400 | 32.7 |
| 21.8 | 0.063 | 0.001 | 0.001 | 0.000 | 0.260 | 0.000 | 1370 | 18.6 |
| 22.0 | 0.006 | 0.000 | 0.000 | 0.000 | 0.025 | 0.000 | 484 | 6.61 |
| 22.2 | 0.000 | 0.000 | 0.000 | 0.000 | 0.001 | 0.000 | 103 | 1.4 |

The peaks at 1.5 keV are below. A peak's place in LAK is the energy that has the same share of the electrons above it.

| Phase | Binding energy (eV) | In LAK (eV) | Height (b/eV per atom) | Made of |
| --- | --- | --- | --- | --- |
| SnO2 | 1.3 ± <0.1 | 1.3 | 283 | Sn d 71%, O p 23% |
| SnO2 | 3.7 ± <0.1 | 3.7 | 165 | Sn p 45%, Sn d 29%, O p 16% |
| SnO2 | 7.3 ± 0.1 | 7.2 | 137 | Sn s 69% |
| SnO2 | 16.5 ± 0.5 | 17.0 | 888 | Sn d 57%, O s 41% |
| SnO2 | 18.0 ± 0.4 | 18.4 | 560 | O s 55%, Sn d 39% |
| SnO2 | 20.4 ± 0.2 | 20.6 | 12200 | Sn d 100% |

### Sn, a competing phase

In r²SCAN, on a 10×10×10 mesh, the Fermi level is at 3.4972 eV. The settings and the last cycles are below, and then, as a sample of VASP's projections, those of the highest filled band at the first k-point. The atoms are 2 Sn, in that order.

```
ENCUT = 500
ISMEAR = 0
SIGMA = 0.1
METAGGA = R2SCAN
LORBIT = 1
RWIGS = 1.39

       N       E                     dE             d eps       ncg     rms          rms(c)
DAV:   8    -0.495012926045E+02    0.36661E-05   -0.37316E-07  1568   0.235E-02    0.842E-04
DAV:   9    -0.495012940086E+02   -0.14041E-05   -0.24846E-07  1552   0.198E-02
   1 F= -.49501294E+02 E0= -.49501108E+02  d E =-.371490E-03

band    12 # energy    2.94914081 # occ.  2.00000000
ion      s     py     pz     px    dxy    dyz    dz2    dxz  x2-y2  fy3x2   fxyz   fyz2    fz3   fxz2   fzx2    fx3    tot
    1  0.392  0.000  0.000  0.000  0.000  0.000  0.000  0.000  0.000  0.000  0.005  0.000  0.000  0.000  0.000  0.000  0.397
    2  0.392  0.000  0.000  0.000  0.000  0.000  0.000  0.000  0.000  0.000  0.005  0.000  0.000  0.000  0.000  0.000  0.397
tot    0.784  0.000  0.000  0.000  0.000  0.000  0.000  0.000  0.000  0.000  0.011  0.000  0.000  0.000  0.000  0.000  0.795
```

In LAK, on a 10×10×10 mesh, the Fermi level is at 3.8296 eV. The settings and the last cycles are below, and then, as a sample of VASP's projections, those of the highest filled band at the first k-point. The atoms are 2 Sn, in that order.

```
ENCUT = 500
ISMEAR = 0
SIGMA = 0.1
METAGGA = LAK
LORBIT = 1
RWIGS = 1.39

       N       E                     dE             d eps       ncg     rms          rms(c)
DAV:  10     0.557989053994E+02    0.79587E-04   -0.11638E-05  2432   0.337E-02    0.112E-03
DAV:  11     0.557989061676E+02    0.76822E-06   -0.44813E-07  1584   0.307E-02
   1 F= 0.55798906E+02 E0= 0.55799006E+02  d E =-.200660E-03

band    15 # energy    3.80431409 # occ.  1.27900516
ion      s     py     pz     px    dxy    dyz    dz2    dxz  x2-y2  fy3x2   fxyz   fyz2    fz3   fxz2   fzx2    fx3    tot
    1  0.000  0.063  0.148  0.034  0.013  0.003 -0.000  0.006  0.000  0.000  0.000  0.000  0.001  0.000  0.000  0.000  0.268
    2  0.000  0.063  0.148  0.034  0.013  0.003 -0.000  0.006  0.000  0.000  0.000  0.000  0.001  0.000  0.000  0.000  0.268
tot    0.000  0.125  0.297  0.068  0.026  0.006 -0.000  0.011  0.000  0.000  0.000  0.000  0.002  0.000  0.000  0.000  0.536
```

The filled states of r²SCAN, per eV and atom, summed from VASP's projections with a Gaussian of standard deviation 0.15 eV, and the two spectra in barns per eV and atom, are below. Rows with next to no filled states are left out.

| Binding energy (eV) | Sn s | Sn p | Sn d | At 1.5 keV | At 6 keV |
| --- | --- | --- | --- | --- | --- |
| -0.2 | 0.000 | 0.002 | 0.000 | 10.1 | 0.381 |
| 0.0 | 0.001 | 0.017 | 0.001 | 26.7 | 1 |
| 0.2 | 0.000 | 0.041 | 0.003 | 49.3 | 1.86 |
| 0.4 | 0.001 | 0.055 | 0.004 | 74.9 | 2.86 |
| 0.6 | 0.002 | 0.077 | 0.005 | 110 | 4.24 |
| 0.8 | 0.003 | 0.124 | 0.008 | 162 | 6.31 |
| 1.0 | 0.004 | 0.192 | 0.011 | 223 | 8.76 |
| 1.2 | 0.004 | 0.239 | 0.012 | 279 | 11.1 |
| 1.4 | 0.007 | 0.276 | 0.013 | 326 | 13.1 |
| 1.6 | 0.012 | 0.309 | 0.014 | 369 | 15.1 |
| 1.8 | 0.028 | 0.353 | 0.015 | 401 | 16.6 |
| 2.0 | 0.027 | 0.349 | 0.014 | 403 | 16.8 |
| 2.2 | 0.012 | 0.323 | 0.011 | 389 | 16.2 |
| 2.4 | 0.012 | 0.340 | 0.010 | 382 | 16.1 |
| 2.6 | 0.024 | 0.341 | 0.010 | 372 | 15.8 |
| 2.8 | 0.032 | 0.281 | 0.008 | 345 | 14.9 |
| 3.0 | 0.037 | 0.245 | 0.008 | 317 | 13.9 |
| 3.2 | 0.037 | 0.260 | 0.007 | 286 | 12.6 |
| 3.4 | 0.024 | 0.213 | 0.005 | 221 | 9.77 |
| 3.6 | 0.013 | 0.081 | 0.002 | 134 | 6.08 |
| 3.8 | 0.020 | 0.017 | 0.001 | 78.4 | 3.87 |
| 4.0 | 0.053 | 0.021 | 0.002 | 64.4 | 3.5 |
| 4.2 | 0.035 | 0.014 | 0.002 | 63.2 | 3.54 |
| 4.4 | 0.048 | 0.018 | 0.002 | 64.2 | 3.62 |
| 4.6 | 0.046 | 0.017 | 0.002 | 65.1 | 3.69 |
| 4.8 | 0.034 | 0.013 | 0.001 | 73 | 4.16 |
| 5.0 | 0.073 | 0.026 | 0.003 | 95.1 | 5.45 |
| 5.2 | 0.095 | 0.032 | 0.003 | 112 | 6.42 |
| 5.4 | 0.073 | 0.025 | 0.003 | 114 | 6.58 |
| 5.6 | 0.075 | 0.025 | 0.002 | 126 | 7.33 |
| 5.8 | 0.123 | 0.038 | 0.004 | 158 | 9.23 |
| 6.0 | 0.148 | 0.045 | 0.004 | 192 | 11.3 |
| 6.2 | 0.157 | 0.049 | 0.004 | 225 | 13.3 |
| 6.4 | 0.197 | 0.060 | 0.005 | 264 | 15.6 |
| 6.6 | 0.269 | 0.073 | 0.007 | 279 | 16.6 |
| 6.8 | 0.184 | 0.044 | 0.005 | 246 | 14.7 |
| 7.0 | 0.147 | 0.029 | 0.004 | 201 | 12.1 |
| 7.2 | 0.167 | 0.030 | 0.004 | 161 | 9.77 |
| 7.4 | 0.070 | 0.012 | 0.002 | 115 | 6.97 |
| 7.6 | 0.057 | 0.009 | 0.001 | 84.9 | 5.2 |
| 7.8 | 0.075 | 0.011 | 0.002 | 82.7 | 5.11 |
| 8.0 | 0.059 | 0.007 | 0.001 | 104 | 6.44 |
| 8.2 | 0.146 | 0.016 | 0.003 | 147 | 9.17 |
| 8.4 | 0.179 | 0.019 | 0.004 | 189 | 11.8 |
| 8.6 | 0.187 | 0.017 | 0.003 | 224 | 14.1 |
| 8.8 | 0.263 | 0.022 | 0.005 | 258 | 16.4 |
| 9.0 | 0.258 | 0.019 | 0.004 | 279 | 17.8 |
| 9.2 | 0.284 | 0.019 | 0.004 | 282 | 18.1 |
| 9.4 | 0.270 | 0.017 | 0.004 | 259 | 16.7 |
| 9.6 | 0.191 | 0.011 | 0.002 | 219 | 14.2 |
| 9.8 | 0.186 | 0.009 | 0.002 | 183 | 12 |
| 10.0 | 0.148 | 0.006 | 0.001 | 154 | 10.2 |
| 10.2 | 0.129 | 0.004 | 0.001 | 129 | 8.55 |
| 10.4 | 0.110 | 0.003 | 0.001 | 105 | 7.01 |
| 10.6 | 0.083 | 0.002 | 0.000 | 78.9 | 5.3 |
| 10.8 | 0.053 | 0.001 | 0.000 | 50.6 | 3.42 |
| 11.0 | 0.018 | 0.000 | 0.000 | 24.9 | 1.69 |
| 11.2 | 0.002 | 0.000 | 0.000 | 8.47 | 0.576 |
| 21.4 | 0.000 | 0.000 | 0.007 | 1620 | 21.3 |
| 21.6 | 0.000 | 0.000 | 0.403 | 7710 | 102 |
| 21.8 | 0.001 | 0.001 | 4.530 | 21900 | 288 |
| 22.0 | 0.003 | 0.003 | 13.014 | 38800 | 511 |
| 22.2 | 0.005 | 0.003 | 15.518 | 45500 | 599 |
| 22.4 | 0.003 | 0.005 | 11.471 | 36300 | 478 |
| 22.6 | 0.001 | 0.002 | 3.785 | 19400 | 256 |
| 22.8 | 0.000 | 0.000 | 0.311 | 6590 | 86.8 |
| 23.0 | 0.000 | 0.000 | 0.005 | 1340 | 17.7 |

The peaks at 1.5 keV are below. A peak's place in LAK is the energy that has the same share of the electrons above it.

| Phase | Binding energy (eV) | In LAK (eV) | Height (b/eV per atom) | Made of |
| --- | --- | --- | --- | --- |
| Sn | 1.9 ± <0.1 | 1.9 | 406 | Sn p 82%, Sn d 12% |
| Sn | 6.6 ± 0.1 | 6.7 | 279 | Sn s 72%, Sn p 21% |
| Sn | 9.1 ± 0.1 | 9.2 | 283 | Sn s 88% |
| Sn | 22.2 ± 0.2 | 22.4 | 45500 | Sn d 100% |

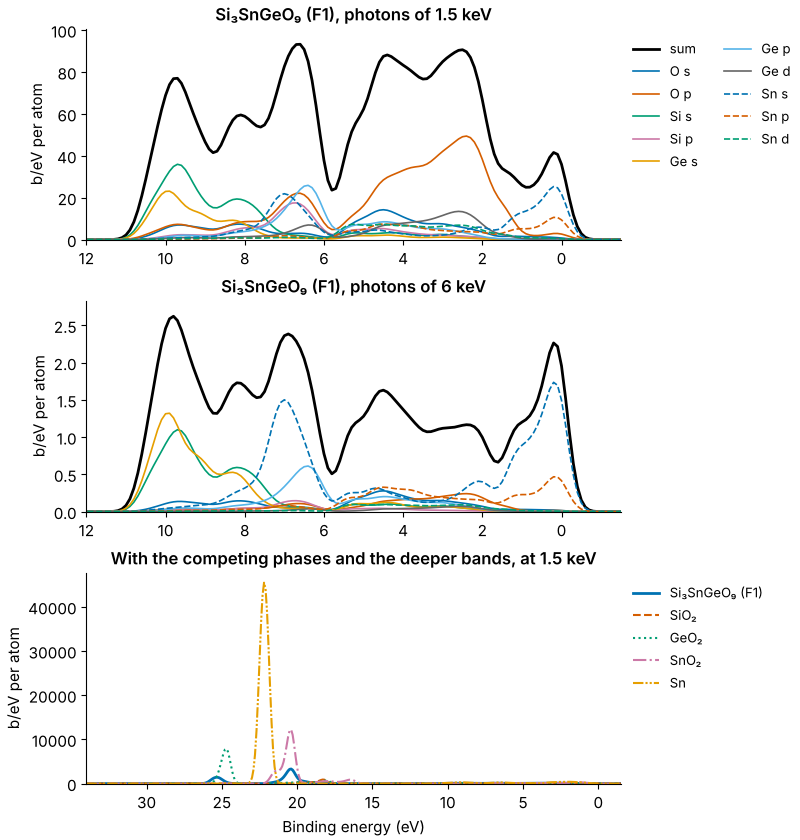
The valence photoemission of Si3SnGeO9 (F1) in r²SCAN without spin–orbit coupling, by orbital at two photon energies, and beside its competing phases. Each crystal's energies are counted from its own valence top, or Fermi level if it has no gap, and lines are drawn 0.6 eV wide. The first two panels are scaled to the upper band, so a deeper peak may run off them.

### Wall times

Each is the whole time from the start to the converged result. Like runs can differ several times over from one machine to another.

```
VASP, r²SCAN, valence states, Si3SnGeO9 (F1-28), 56 atoms, 500 eV, 6×4×2 k-points: 16.8 min on 16 virtual CPU cores (AMD EPYC)
VASP, LAK, valence states, Si3SnGeO9 (F1-28), 56 atoms, 500 eV, 6×4×2 k-points: 23.4 min on 16 virtual CPU cores (AMD EPYC)
VASP, r²SCAN, valence states, SiO2, 9 atoms, 500 eV, 7×7×5 k-points: 0.23 min on 16 virtual CPU cores (AMD EPYC)
VASP, LAK, valence states, SiO2, 9 atoms, 500 eV, 7×7×5 k-points: 0.48 min on 16 virtual CPU cores (Intel(R) Xeon(R) Processor @ 2.80GHz)
VASP, r²SCAN, valence states, GeO2, 6 atoms, 500 eV, 9×6×6 k-points: 0.23 min on 16 virtual CPU cores (Intel(R) Xeon(R) Processor)
VASP, LAK, valence states, GeO2, 6 atoms, 500 eV, 9×6×6 k-points: 0.50 min on 16 virtual CPU cores (AMD EPYC)
VASP, r²SCAN, valence states, SnO2, 6 atoms, 500 eV, 9×6×6 k-points: 1.2 min on 16 virtual CPU cores (AMD EPYC)
VASP, LAK, valence states, SnO2, 6 atoms, 500 eV, 9×6×6 k-points: 0.70 min on 16 virtual CPU cores (AMD EPYC)
VASP, r²SCAN, valence states, Sn, 2 atoms, 500 eV, 10×10×10 k-points: 0.42 min on 16 virtual CPU cores (AMD EPYC)
VASP, LAK, valence states, Sn, 2 atoms, 500 eV, 10×10×10 k-points: 0.23 min on 16 virtual CPU cores (AMD EPYC)
```

## X-ray absorption at the K edges of Si3SnGeO9, polymorph F1

At a K edge an X-ray lifts a 1s electron into the empty states that have p character at the same atom. The edge's place follows the atom's charge, and its shape the neighbours' arrangement, so it is a fingerprint of the site that needs no long-range order. An electron-loss spectrum at small angles has the same shape.

The hole pulls those states down, so it is put in. For each absorbing site a supercell is converged in r²SCAN at a cutoff of 450 eV, with the atoms held and one electron taken from that atom's 1s shell. With that density held, many more bands are found on a mesh at least as fine, and VASP sums the dipole transitions into the imaginary permittivity ε₂. It prints that multiplied by the factor CH_AMPLIFICATION, and the cross-section is σ = ωε₂V/c, with V the supercell's volume.

A transition's energy is the cost of making the hole, plus the empty level's own energy, which in a metal is counted from the Fermi level. That holds a constant of the absorber's PAW file, so only differences between crystals have meaning. The absorbing atom can have a fuller PAW file than the others, with its hole or without, so one supercell's energy and count of electrons can differ from one absorbing element to the next. The holes are made on sites that are picked to differ in the ground state's core levels and in neighbours, and each stands for the sites that are most like it in both. Quadrupole transitions, spin–orbit coupling, vibrations, multiplets and the hole's lifetime are left out.

Ordering of polymorph F1: F1-28, P1, 56 atoms, standing for orderings with 66% of the polymorph's weight at 300 K. Taken as metals: Sn.

For reference, SiO2, GeO2, SnO2 and Sn are relaxed in the same way and put through the same calculation. They made up the lowest mixture of competing phases at 0 K in the learned potential of the structure search. DFT may favour another mixture, so a sample that split could hold other phases, with other spectra.

### Si3SnGeO9, polymorph F1, ordering F1-28

Within 0.02 Å its space group is P1, and its cell of 56 atoms has these vectors in Å, which fix x, y and z: a₁ = (4.9751, -0.0128, -0.0237); a₂ = (-0.3901, 8.2200, -0.0142); a₃ = (-1.0105, -1.7981, 19.3652). Each atom's number in VASP's tables for this cell (a supercell has its own), its site and its fractional coordinates are:

(This output is printed above, under “NMR shieldings of Si3SnGeO9, polymorph F1”.)

(This table is printed above, under “NMR shieldings of Si3SnGeO9, polymorph F1”.)

Its holes are made in a supercell of 112 atoms, in which a hole's images lie at least 9.4 Å away. The electron leaves the cell, whose charge a uniform background cancels.

With this electronic permittivity, from r²SCAN for independent particles, the images' energy is 0.462 eV.

```
  frequency dependent      REAL DIELECTRIC FUNCTION (independent particle, no local field effects) density-density
     E(ev)        X           Y           Z
  ------------------------------------------------
    0.000000    2.860397    2.931243    2.906842
```

Only the diagonal is shown and used.

A hole in O13's 1s shell, on a 2×2×1 mesh. The settings with the hole are below, and then the last cycles without it and with it.

(This output is printed above, under “Core-level photoemission of Si3SnGeO9, polymorph F1”.)

The transitions use 1200 bands on a 3×3×2 mesh, and are amplified 10000 times. These are VASP's rows round the strongest, with the energy in eV on its own scale and ε₂ along xx, yy and zz, cut of the off-diagonal columns, which aren't used:

```
    523.424777994589      0.760089821728      0.432707780688      0.358040596259
    523.446610135418      0.720444777824      0.479979084115      0.390807239982
    523.468442276248      0.728058043789      0.605964655206      0.390611306937
    523.490274417077      0.748138945450      0.816858092305      0.400628377097
    523.512106557906      0.728068833327      1.094026798497      0.458442405669
    523.533938698735      0.682472308222      1.347333384815      0.532904161771
    523.555770839565      0.639769478830      1.455375513989      0.552050201741
    523.577602980394      0.581021487009      1.380050001467      0.493371788346
    523.599435121223      0.487147806286      1.187118371034      0.414543006230
    523.621267262052      0.382570941873      0.989465257485      0.388533650901
    523.643099402881      0.300024843088      0.874720267369      0.416234745043
    523.664931543711      0.253224207781      0.867097824161      0.430322461357
    523.686763684540      0.257113236542      0.955648496686      0.393582686089
```

In the strongest row the mean of xx, yy and zz is 0.882, so before any further broadening σ = 523.6 eV × (0.882/10000) × 1583 Å³/(ħc = 1973.3 eV Å) = 3.71 Mb, as 1 Å² is 100 Mb. The table's scale differs from the bands' by a constant, and on theirs that row is at 8.85 eV.

With the PAW file's arbitrary constant, the hole changes the energy by (-1356.648) − (-1229.175) = -127.473 eV, and the lowest empty level is at 5.023 eV. So on the scale with that constant, which isn't the photon's energy, the transitions begin at -122.450 eV. This site stands for O1, O2, O3, O4, O5, O6, O7, O8, O9, O10, O11, O12, O13, O14, O20, O21, O22, O23, O24, O27, O28, O29, O30, O32.

A hole in O18's 1s shell, on a 2×2×1 mesh. The settings with the hole are below, and then the last cycles without it and with it.

(This output is printed above, under “Core-level photoemission of Si3SnGeO9, polymorph F1”.)

The transitions use 1200 bands on a 3×3×2 mesh, and are amplified 10000 times. These are VASP's rows round the strongest, with the energy in eV on its own scale and ε₂ along xx, yy and zz, cut of the off-diagonal columns, which aren't used:

```
    523.558050893429      0.588723888864      0.710500916781      0.264208812668
    523.579351912202      0.552348648820      0.750737765028      0.288471845847
    523.600652930974      0.561453510143      0.882172557907      0.329186824920
    523.621953949747      0.593646259393      1.139375563600      0.416356133892
    523.643254968520      0.581744266432      1.491708231804      0.552455794309
    523.664555987293      0.510438846077      1.831717766111      0.695960009895
    523.685857006066      0.417847795108      2.027766070021      0.777649448166
    523.707158024839      0.329458717172      1.976384013071      0.746812953820
    523.728459043612      0.257944729098      1.656118410273      0.619936269229
    523.749760062385      0.242726167697      1.196485278140      0.491565582019
    523.771061081158      0.325097043417      0.825908118563      0.482504124489
    523.792362099931      0.467542327886      0.657292133029      0.628487201707
    523.813663118704      0.546045388282      0.597080060036      0.810544839111
```

In the strongest row the mean of xx, yy and zz is 1.07, so before any further broadening σ = 523.7 eV × (1.07/10000) × 1583 Å³/(ħc = 1973.3 eV Å) = 4.51 Mb, as 1 Å² is 100 Mb. The table's scale differs from the bands' by a constant, and on theirs that row is at 8.98 eV.

With the PAW file's arbitrary constant, the hole changes the energy by (-1358.412) − (-1229.176) = -129.236 eV, and the lowest empty level is at 4.659 eV. So on the scale with that constant, which isn't the photon's energy, the transitions begin at -124.577 eV. This site stands for O17, O18, O35, O36.

A hole in O19's 1s shell, on a 2×2×1 mesh. The settings with the hole are below, and then the last cycles without it and with it.

(This output is printed above, under “Core-level photoemission of Si3SnGeO9, polymorph F1”.)

The transitions use 1200 bands on a 3×3×2 mesh, and are amplified 10000 times. These are VASP's rows round the strongest, with the energy in eV on its own scale and ε₂ along xx, yy and zz, cut of the off-diagonal columns, which aren't used:

```
    519.591719247640      0.025224006961      0.004975892985      0.003616691905
    519.613172674940      0.133507828134      0.026080286712      0.019124470073
    519.634626102241      0.500417065585      0.096483161053      0.071589085035
    519.656079529542      1.340996775305      0.254029284502      0.191492781759
    519.677532956843      2.605819477032      0.482008743941      0.371162190418
    519.698986384144      3.745156660548      0.671280016418      0.531593312449
    519.720439811444      4.075229162926      0.702466147529      0.575896904656
    519.741893238745      3.422688379354      0.565128380815      0.481305590740
    519.763346666046      2.229058551404      0.353462422463      0.312003247575
    519.784800093347      1.110763879151      0.170611450259      0.154950717571
    519.806253520648      0.419064815198      0.063363086626      0.058805081274
    519.827706947949      0.155639961766      0.025897316151      0.025013514236
    519.849160375249      0.224166741273      0.046247746667      0.046629078453
```

In the strongest row the mean of xx, yy and zz is 1.78, so before any further broadening σ = 519.7 eV × (1.78/10000) × 1583 Å³/(ħc = 1973.3 eV Å) = 7.44 Mb, as 1 Å² is 100 Mb. The table's scale differs from the bands' by a constant, and on theirs that row is at 5.02 eV.

With the PAW file's arbitrary constant, the hole changes the energy by (-1357.036) − (-1229.176) = -127.860 eV, and the lowest empty level is at 3.762 eV. So on the scale with that constant, which isn't the photon's energy, the transitions begin at -124.098 eV. This site stands for O19, O25, O26, O31.

A hole in O34's 1s shell, on a 2×2×1 mesh. The settings with the hole are below, and then the last cycles without it and with it.

(This output is printed above, under “Core-level photoemission of Si3SnGeO9, polymorph F1”.)

The transitions use 1200 bands on a 3×3×2 mesh, and are amplified 10000 times. These are VASP's rows round the strongest, with the energy in eV on its own scale and ε₂ along xx, yy and zz, cut of the off-diagonal columns, which aren't used:

```
    519.967019195537      0.171511139741      0.019640148604      1.165718720928
    519.988251775427      0.175726988178      0.025231804929      1.087668465743
    520.009484355317      0.201486589453      0.033846969542      0.968384770742
    520.030716935208      0.323166949176      0.056348650514      1.032744095378
    520.051949515098      0.587510329305      0.098612966044      1.399005612662
    520.073182094989      0.921061178712      0.143489255699      1.877952940806
    520.094414674879      1.141235377014      0.158868367490      2.098362382315
    520.115647254769      1.106266429814      0.132203811910      1.866007285150
    520.136879834660      0.838054914926      0.083529450154      1.311340849214
    520.158112414550      0.491725445066      0.041402892526      0.721266975262
    520.179344994440      0.226683834479      0.022943345290      0.305893723683
    520.200577574331      0.120148192117      0.046661517295      0.104621670161
    520.221810154221      0.198114042046      0.159753160142      0.054061205638
```

In the strongest row the mean of xx, yy and zz is 1.13, so before any further broadening σ = 520.1 eV × (1.13/10000) × 1583 Å³/(ħc = 1973.3 eV Å) = 4.73 Mb, as 1 Å² is 100 Mb. The table's scale differs from the bands' by a constant, and on theirs that row is at 5.39 eV.

With the PAW file's arbitrary constant, the hole changes the energy by (-1357.771) − (-1229.166) = -128.605 eV, and the lowest empty level is at 4.047 eV. So on the scale with that constant, which isn't the photon's energy, the transitions begin at -124.558 eV. This site stands for O15, O16, O33, O34.

A hole in Si1's 1s shell, on a 2×2×1 mesh. The settings with the hole are below, and then the last cycles without it and with it.

```
ENCUT = 450
LREAL = Auto
NBANDS = 317
ISMEAR = 0
SIGMA = 0.03
NELECT = 600.0
METAGGA = R2SCAN
ICORELEVEL = 2
CLNT = 2
CLN = 1
CLL = 0
CLZ = 1

       N       E                     dE             d eps       ncg     rms          rms(c)
DAV:   7    -0.122839976947E+04   -0.29925E-04   -0.11903E-03  2685   0.863E-02    0.393E-02
DAV:   8    -0.122839979198E+04   -0.22513E-04   -0.10160E-04  1530   0.302E-02
   1 F= -.12283998E+04 E0= -.12283998E+04  d E =-.161487E-46
the core state eigenenergies are
  73-  1s  -1805.0099

       N       E                     dE             d eps       ncg     rms          rms(c)
DAV:  17    -0.167287481081E+04    0.77496E-04   -0.14794E-03  2985   0.114E-01    0.500E-02
DAV:  18    -0.167287485312E+04   -0.42311E-04   -0.85745E-04  2865   0.643E-02
   1 F= -.16728749E+04 E0= -.16728749E+04  d E =-.167716E-60
```

The transitions use 1200 bands on a 3×3×2 mesh, and are amplified 100000 times. These are VASP's rows round the strongest, with the energy in eV on its own scale and ε₂ along xx, yy and zz, cut of the off-diagonal columns, which aren't used:

```
   1794.103825158213      1.451164606090      0.616336160136      0.556929404213
   1794.142123495485      1.338451401228      0.804372748594      0.624364494994
   1794.180421832757      1.213800970479      0.868946458180      0.706889336922
   1794.218720170028      1.092146830388      0.622130975281      0.638532128629
   1794.257018507300      1.054680103103      0.620227770558      0.804993718470
   1794.295316844572      1.007571085756      1.157311603218      1.161790809567
   1794.333615181843      1.053089475524      2.090271330248      1.597744443864
   1794.371913519115      0.794234582905      1.897403380842      1.525625405250
   1794.410211856386      0.362201574068      0.878467012054      0.848204174676
   1794.448510193658      0.212411262991      0.464950313132      0.357206062097
   1794.486808530930      0.216031208050      0.474662715635      0.174984674244
   1794.525106868201      0.186233883181      0.405046458138      0.157764765631
   1794.563405205473      0.104424946574      0.220454891136      0.199864954661
```

In the strongest row the mean of xx, yy and zz is 1.58, so before any further broadening σ = 1794.3 eV × (1.58/100000) × 1583 Å³/(ħc = 1973.3 eV Å) = 2.27 Mb, as 1 Å² is 100 Mb. The table's scale differs from the bands' by a constant, and on theirs that row is at 7.65 eV.

With the PAW file's arbitrary constant, the hole changes the energy by (-1672.875) − (-1228.400) = -444.475 eV, and the lowest empty level is at 4.937 eV. So on the scale with that constant, which isn't the photon's energy, the transitions begin at -439.538 eV. This site stands for Si1, Si8, Si9.

A hole in Si6's 1s shell, on a 2×2×1 mesh. The settings with the hole are below, and then the last cycles without it and with it.

```
ENCUT = 450
LREAL = Auto
NBANDS = 317
ISMEAR = 0
SIGMA = 0.03
NELECT = 600.0
METAGGA = R2SCAN
ICORELEVEL = 2
CLNT = 2
CLN = 1
CLL = 0
CLZ = 1

       N       E                     dE             d eps       ncg     rms          rms(c)
DAV:   6    -0.122839883996E+04    0.22732E-03   -0.23090E-03  3435   0.135E-01    0.888E-02
DAV:   7    -0.122839887817E+04   -0.38208E-04   -0.10413E-03  2685   0.816E-02
   1 F= -.12283989E+04 E0= -.12283989E+04  d E =-.141313E-59
the core state eigenenergies are
  73-  1s  -1805.4949

       N       E                     dE             d eps       ncg     rms          rms(c)
DAV:  18    -0.167228966230E+04    0.11306E-03   -0.18957E-04  1710   0.282E-02    0.723E-02
DAV:  19    -0.167228961276E+04    0.49536E-04   -0.33812E-04  1890   0.396E-02
   1 F= -.16722896E+04 E0= -.16722896E+04  d E =-.272150-138
```

The transitions use 1200 bands on a 3×3×2 mesh, and are amplified 100000 times. These are VASP's rows round the strongest, with the energy in eV on its own scale and ε₂ along xx, yy and zz, cut of the off-diagonal columns, which aren't used:

```
   1793.869060128718      1.191539053936      0.318991750574      1.777835321224
   1793.907412760945      0.858910237493      0.341841338875      1.552037468842
   1793.945765393173      0.602291229996      0.333667823064      0.879949821404
   1793.984118025400      1.230373347468      0.563553327184      0.999985127724
   1794.022470657627      3.070958063646      0.845197689403      1.391603385016
   1794.060823289854      4.573271997512      1.005248949074      1.420269242693
   1794.099175922082      4.376590595682      1.380507986353      1.536437778218
   1794.137528554309      2.609517613416      1.176836399612      1.300424088799
   1794.175881186536      1.045148926467      0.596235907191      0.865455094392
   1794.214233818764      0.611715386649      0.314323284488      0.541809434509
   1794.252586450991      0.381843375873      0.253730136666      0.373447133305
   1794.290939083218      0.244205347558      0.397083659194      0.511587467420
   1794.329291715445      0.171485061574      0.485573712809      0.642108615563
```

In the strongest row the mean of xx, yy and zz is 2.43, so before any further broadening σ = 1794.1 eV × (2.43/100000) × 1583 Å³/(ħc = 1973.3 eV Å) = 3.5 Mb, as 1 Å² is 100 Mb. The table's scale differs from the bands' by a constant, and on theirs that row is at 7.42 eV.

With the PAW file's arbitrary constant, the hole changes the energy by (-1672.290) − (-1228.399) = -443.891 eV, and the lowest empty level is at 5.174 eV. So on the scale with that constant, which isn't the photon's energy, the transitions begin at -438.717 eV. This site stands for Si2, Si3, Si4, Si5, Si6, Si7, Si10, Si11, Si12.

A hole in Ge1's 1s shell, on a 2×2×1 mesh. The settings with the hole are below, and then the last cycles without it and with it.

```
ENCUT = 450
LREAL = Auto
NBANDS = 313
ISMEAR = 0
SIGMA = 0.03
METAGGA = R2SCAN
ICORELEVEL = 2
CLNT = 3
CLN = 1
CLL = 0
CLZ = 1
NELECT = 592.0

       N       E                     dE             d eps       ncg     rms          rms(c)
DAV:   7    -0.122919214451E+04   -0.38083E-04   -0.15188E-03  2610   0.972E-02    0.444E-02
DAV:   8    -0.122919216370E+04   -0.19186E-04   -0.11059E-04  1455   0.291E-02
   1 F= -.12291922E+04 E0= -.12291922E+04  d E =-.627107E-18
the core state eigenenergies are
  97-  1s -11020.9854  2s  -1386.3297  2p  -1214.5762  3s   -170.6784  3p   -117.0436
       3d    -28.6786

       N       E                     dE             d eps       ncg     rms          rms(c)
DAV:  17    -0.905932353789E+03    0.29171E-04   -0.32094E-03  2775   0.167E-01    0.472E-02
DAV:  18    -0.905932436205E+03   -0.82416E-04   -0.75298E-04  2655   0.556E-02
   1 F= -.90593244E+03 E0= -.90593244E+03  d E =-.552690E-22
```

The transitions use 1200 bands on a 3×3×2 mesh, and are amplified 5e+06 times. These are VASP's rows round the strongest, with the energy in eV on its own scale and ε₂ along xx, yy and zz, cut of the off-diagonal columns, which aren't used:

```
  10965.616241176154      3.624488706519      0.522029206414      0.439614656284
  10965.640559686421      4.167378408954      0.911566422818      0.512094661729
  10965.664878196687      4.624326215407      1.515846296786      0.587487260337
  10965.689196706953      4.773634466603      2.274270859022      0.755769048027
  10965.713515217218      4.263249305436      3.268107969243      1.166512931251
  10965.737833727484      3.717218925048      4.528857303199      2.002230366679
  10965.762152237750      3.390054505752      5.250024512874      3.025393299219
  10965.786470748017      2.905770496927      4.867114966119      3.616203816155
  10965.810789258281      2.607406043833      4.373043164114      3.595708450749
  10965.835107768547      2.861732032162      4.712431925761      3.327013934249
  10965.859426278814      2.946540086482      5.319009474067      2.899789937487
  10965.883744789080      2.253823817543      5.211856137769      2.204622385869
  10965.908063299345      1.315714258465      4.154974108486      1.508995592841
```

In the strongest row the mean of xx, yy and zz is 3.89, so before any further broadening σ = 10965.8 eV × (3.89/5e+06) × 1583 Å³/(ħc = 1973.3 eV Å) = 0.684 Mb, as 1 Å² is 100 Mb. The table's scale differs from the bands' by a constant, and on theirs that row is at 5.86 eV.

With the PAW file's arbitrary constant, the hole changes the energy by (-905.932) − (-1229.192) = 323.260 eV, and the lowest empty level is at 3.236 eV. So on the scale with that constant, which isn't the photon's energy, the transitions begin at 326.496 eV. This site stands for Ge1.

A hole in Ge3's 1s shell, on a 2×2×1 mesh. The settings with the hole are below, and then the last cycles without it and with it.

```
ENCUT = 450
LREAL = Auto
NBANDS = 313
ISMEAR = 0
SIGMA = 0.03
METAGGA = R2SCAN
ICORELEVEL = 2
CLNT = 3
CLN = 1
CLL = 0
CLZ = 1
NELECT = 592.0

       N       E                     dE             d eps       ncg     rms          rms(c)
DAV:   7    -0.122919221162E+04   -0.35044E-04   -0.15708E-03  2670   0.991E-02    0.452E-02
DAV:   8    -0.122919223193E+04   -0.20307E-04   -0.11353E-04  1470   0.295E-02
   1 F= -.12291922E+04 E0= -.12291922E+04  d E =-.185017E-18
the core state eigenenergies are
  97-  1s -11021.5564  2s  -1386.8775  2p  -1215.1269  3s   -171.1867  3p   -117.5495
       3d    -29.1727

       N       E                     dE             d eps       ncg     rms          rms(c)
DAV:  15    -0.905295652528E+03    0.38154E-04   -0.92649E-03  2700   0.192E-01    0.159E-01
DAV:  16    -0.905295601627E+03    0.50901E-04   -0.10197E-03  3045   0.102E-01
   1 F= -.90529560E+03 E0= -.90529560E+03  d E =-.280738E-24
```

The transitions use 1200 bands on a 3×3×2 mesh, and are amplified 5e+06 times. These are VASP's rows round the strongest, with the energy in eV on its own scale and ε₂ along xx, yy and zz, cut of the off-diagonal columns, which aren't used:

```
  10965.562845427386      0.010399615377      0.224173681672      0.203316451323
  10965.587170276131      0.019478677256      0.126690449872      0.396292667883
  10965.611495124876      0.051690202188      0.456793236711      1.223369773478
  10965.635819973622      0.101717626441      1.667790114927      3.145248835208
  10965.660144822366      0.172115645422      4.391013891519      6.799970476292
  10965.684469671112      0.303840385273      7.841214196051     11.651512651437
  10965.708794519858      0.572827244943      9.361378703309     14.782624234424
  10965.733119368602      1.035639260126      7.744790225279     13.906027857284
  10965.757444217348      1.582711565607      5.053172526450     10.513877846048
  10965.781769066094      1.914450598726      3.311909221710      7.321651725034
  10965.806093914838      1.934965469388      2.477028558300      5.132559352321
  10965.830418763584      1.973368040352      1.927538244868      3.474539891906
  10965.854743612330      2.223869823092      1.572413764121      2.192601010653
```

In the strongest row the mean of xx, yy and zz is 8.24, so before any further broadening σ = 10965.7 eV × (8.24/5e+06) × 1583 Å³/(ħc = 1973.3 eV Å) = 1.45 Mb, as 1 Å² is 100 Mb. The table's scale differs from the bands' by a constant, and on theirs that row is at 5.80 eV.

With the PAW file's arbitrary constant, the hole changes the energy by (-905.296) − (-1229.192) = 323.897 eV, and the lowest empty level is at 2.921 eV. So on the scale with that constant, which isn't the photon's energy, the transitions begin at 326.818 eV. This site stands for Ge2, Ge3, Ge4.

A hole in Sn4's 1s shell, on a 2×2×1 mesh. The settings with the hole are below, and then the last cycles without it and with it.

```
ENCUT = 450
LREAL = Auto
NBANDS = 318
ISMEAR = 0
SIGMA = 0.03
NELECT = 602.0
METAGGA = R2SCAN
ICORELEVEL = 2
CLNT = 4
CLN = 1
CLL = 0
CLZ = 1

       N       E                     dE             d eps       ncg     rms          rms(c)
DAV:   6    -0.122915352353E+04    0.47280E-04   -0.19653E-03  3975   0.129E-01    0.902E-02
DAV:   7    -0.122915358540E+04   -0.61873E-04   -0.11051E-03  3255   0.992E-02
   1 F= -.12291536E+04 E0= -.12291536E+04  d E =-.282928E-12
the core state eigenenergies are
 105-  1s -29117.6009  2s  -4414.2882  2p  -3968.0997  3s   -856.4896  3p   -709.4654
       3d   -483.1957  4s   -133.7444  4p    -88.8354

       N       E                     dE             d eps       ncg     rms          rms(c)
DAV:  19    -0.973125500098E+03    0.17163E-03   -0.27935E-03  3840   0.177E-01    0.497E-02
DAV:  20    -0.973125534707E+03   -0.34609E-04   -0.45402E-04  2595   0.420E-02
   1 F= -.97312553E+03 E0= -.97312553E+03  d E =-.305127E-27
```

The transitions use 1200 bands on a 3×3×2 mesh, and are amplified 3e+07 times. These are VASP's rows round the strongest, with the energy in eV on its own scale and ε₂ along xx, yy and zz, cut of the off-diagonal columns, which aren't used:

```
  29010.505952214815      0.000245981708      0.000080121542      0.003451539213
  29010.530741508097      0.002917699788      0.000955876417      0.040928092078
  29010.555530801383      0.022588985424      0.007459904391      0.316793218694
  29010.580320094665      0.115930342909      0.038671731448      1.625688901006
  29010.605109387951      0.397780242700      0.134196882066      5.578630614637
  29010.629898681233      0.911230171372      0.310952288911     12.782869874082
  29010.654687974518      1.380324395856      0.476070962658     19.370184826253
  29010.679477267800      1.364481576838      0.475025184829     19.154501555940
  29010.704266561086      0.868965167309      0.304909472074     12.201945766666
  29010.729055854368      0.352702715489      0.124557276538      4.953619006605
  29010.753845147654      0.090465617204      0.032111150261      1.270720063054
  29010.778634440936      0.014564943674      0.005190134215      0.204597664829
  29010.803423734222      0.001464063685      0.000523222485      0.020566442640
```

In the strongest row the mean of xx, yy and zz is 7.08, so before any further broadening σ = 29010.7 eV × (7.08/3e+07) × 1583 Å³/(ħc = 1973.3 eV Å) = 0.549 Mb, as 1 Å² is 100 Mb. The table's scale differs from the bands' by a constant, and on theirs that row is at 3.25 eV.

With the PAW file's arbitrary constant, the hole changes the energy by (-973.126) − (-1229.154) = 256.028 eV, and the lowest empty level is at 3.232 eV. So on the scale with that constant, which isn't the photon's energy, the transitions begin at 259.260 eV. This site stands for Sn1, Sn2, Sn3, Sn4.

### SiO2, a competing phase

Within 0.02 Å its space group is P3121, and its cell of 9 atoms has these vectors in Å, which fix x, y and z: a₁ = (4.8643, 0.0000, 0.0000); a₂ = (-2.4322, 4.2126, 0.0000); a₃ = (0.0000, 0.0000, 5.3741). Each atom's number in VASP's tables for this cell (a supercell has its own), its site and its fractional coordinates are:

(This output is printed above, under “NMR shieldings of Si3SnGeO9, polymorph F1”.)

| Site | Atoms in the cell | Neighbours (within 1.2 times either atom's nearest, as they are or scaled by covalent radii, with no atom but hydrogen between; a cation among anions lists only those) |
| --- | --- | --- |
| O1 | 6 | 2 Si at 1.61–1.62 Å |
| Si1 | 3 | 4 O at 1.61–1.62 Å |

Its holes are made in a supercell of 54 atoms, in which a hole's images lie at least 8.4 Å away. The electron leaves the cell, whose charge a uniform background cancels.

With this electronic permittivity, from r²SCAN for independent particles, the images' energy is 0.936 eV.

```
  frequency dependent      REAL DIELECTRIC FUNCTION (independent particle, no local field effects) density-density
     E(ev)        X           Y           Z
  ------------------------------------------------
    0.000000    2.435801    2.435801    2.448394
```

Only the diagonal is shown and used.

A hole in O1's 1s shell, on a 3×3×2 mesh. The settings with the hole are below, and then the last cycles without it and with it.

(This output is printed above, under “Core-level photoemission of Si3SnGeO9, polymorph F1”.)

The transitions use 528 bands on a 4×4×3 mesh, and are amplified 10000 times. These are VASP's rows round the strongest, with the energy in eV on its own scale and ε₂ along xx, yy and zz, cut of the off-diagonal columns, which aren't used:

```
    524.375509042600      1.526449517481      0.956635206083      0.414491796674
    524.397298758678      2.450445120302      1.373924663335      0.558118691202
    524.419088474755      3.220326683661      1.741727891256      0.845463561304
    524.440878190833      3.678798893946      2.206021126219      1.192026079199
    524.462667906911      3.907012516145      2.831147469368      1.436492117792
    524.484457622989      3.910691192749      3.409359896403      1.546130987615
    524.506247339066      3.576889884128      3.736619285704      1.738853742454
    524.528037055144      2.942071624016      3.803159351746      2.148236386874
    524.549826771222      2.281790935260      3.651485135794      2.524356131870
    524.571616487300      1.886356624223      3.365056703883      2.539277270276
    524.593406203378      1.801988544579      3.051225495098      2.239545915705
    524.615195919455      1.761648739122      2.665618269246      1.893121347247
    524.636985635533      1.491886416798      2.124749429057      1.591367917146
```

In the strongest row the mean of xx, yy and zz is 3.02, so before any further broadening σ = 524.5 eV × (3.02/10000) × 661 Å³/(ħc = 1973.3 eV Å) = 5.3 Mb, as 1 Å² is 100 Mb. The table's scale differs from the bands' by a constant, and on theirs that row is at 9.80 eV.

With the PAW file's arbitrary constant, the hole changes the energy by (-665.235) − (-536.676) = -128.559 eV, and the lowest empty level is at 7.107 eV. So on the scale with that constant, which isn't the photon's energy, the transitions begin at -121.452 eV. This site stands for O1.

A hole in Si1's 1s shell, on a 3×3×2 mesh. The settings with the hole are below, and then the last cycles without it and with it.

```
ENCUT = 450
LREAL = Auto
NBANDS = 157
ISMEAR = 0
SIGMA = 0.03
NELECT = 296.0
METAGGA = R2SCAN
ICORELEVEL = 2
CLNT = 2
CLN = 1
CLL = 0
CLZ = 1

       N       E                     dE             d eps       ncg     rms          rms(c)
DAV:   6    -0.535899189916E+03    0.93954E-05   -0.55773E-04  3968   0.103E-01    0.429E-02
DAV:   7    -0.535899224357E+03   -0.34441E-04   -0.80011E-05  1952   0.331E-02
   1 F= -.53589922E+03 E0= -.53589922E+03  d E =-.165867-133
the core state eigenenergies are
  37-  1s  -1804.7926

       N       E                     dE             d eps       ncg     rms          rms(c)
DAV:  14    -0.980778098725E+03    0.11703E-03   -0.67802E-04  3272   0.961E-02    0.530E-02
DAV:  15    -0.980778094604E+03    0.41205E-05   -0.56949E-05  1840   0.278E-02
   1 F= -.98077809E+03 E0= -.98077809E+03  d E =-.279521E-29
```

The transitions use 528 bands on a 4×4×3 mesh, and are amplified 100000 times. These are VASP's rows round the strongest, with the energy in eV on its own scale and ε₂ along xx, yy and zz, cut of the off-diagonal columns, which aren't used:

```
   1794.894306475630      0.059446551771      0.025751116903      0.056445195691
   1794.932633403874      0.682414440012      0.312879482080      0.226767866297
   1794.970960332119      3.668419192524      1.872477445857      0.573676744255
   1795.009287260363      8.820989390892      5.269967432861      1.159061023691
   1795.047614188608     10.147663048242      7.151222289107      1.327566124454
   1795.085941116852      9.571079206688      8.929739414812      1.124154654863
   1795.124268045097     11.395302610173     14.747002911507      1.244793945595
   1795.162594973341      8.532182210289     14.069443044939      1.347833717606
   1795.200921901586      3.783894339648      6.761000054212      2.361892531642
   1795.239248829831      2.125315678066      3.055715038082      5.944300362425
   1795.277575758075      1.924467028230      1.889822076569     12.474036229482
   1795.315902686320      1.395023772051      1.048577070760     14.839402390395
   1795.354229614564      0.829926956524      0.559056560655      9.586140872308
```

In the strongest row the mean of xx, yy and zz is 9.13, so before any further broadening σ = 1795.1 eV × (9.13/100000) × 661 Å³/(ħc = 1973.3 eV Å) = 5.49 Mb, as 1 Å² is 100 Mb. The table's scale differs from the bands' by a constant, and on theirs that row is at 8.44 eV.

With the PAW file's arbitrary constant, the hole changes the energy by (-980.778) − (-535.899) = -444.879 eV, and the lowest empty level is at 6.781 eV. So on the scale with that constant, which isn't the photon's energy, the transitions begin at -438.098 eV. This site stands for Si1.

### GeO2, a competing phase

Within 0.02 Å its space group is P42/mnm, and its cell of 6 atoms has these vectors in Å, which fix x, y and z: a₁ = (0.0000, 0.0000, 2.8756); a₂ = (4.4023, 0.0000, 0.0000); a₃ = (0.0000, 4.4023, 0.0000). Each atom's number in VASP's tables for this cell (a supercell has its own), its site and its fractional coordinates are:

```
  1 O1    0.50000 0.30570 0.69430
  2 O1    0.50000 0.69430 0.30570
  3 O1    0.00000 0.19430 0.19430
  4 O1    0.00000 0.80570 0.80570
  5 Ge1   0.50000 0.00000 0.00000
  6 Ge1   0.00000 0.50000 0.50000
```

| Site | Atoms in the cell | Neighbours (within 1.2 times either atom's nearest, as they are or scaled by covalent radii, with no atom but hydrogen between; a cation among anions lists only those) |
| --- | --- | --- |
| O1 | 4 | 3 Ge at 1.88–1.90 Å |
| Ge1 | 2 | 6 O at 1.88–1.90 Å |

Its holes are made in a supercell of 48 atoms, in which a hole's images lie at least 8.5 Å away. The electron leaves the cell, whose charge a uniform background cancels.

With this electronic permittivity, from r²SCAN for independent particles, the images' energy is 0.702 eV.

(This output is printed above, under “Core-level photoemission of Si3SnGeO9, polymorph F1”.)

A hole in O1's 1s shell, on a 3×3×3 mesh. The settings with the hole are below, and then the last cycles without it and with it.

(This output is printed above, under “Core-level photoemission of Si3SnGeO9, polymorph F1”.)

The transitions use 384 bands on a 4×4×4 mesh, and are amplified 10000 times. These are VASP's rows round the strongest, with the energy in eV on its own scale and ε₂ along xx, yy and zz, cut of the off-diagonal columns, which aren't used:

```
    524.200184409711      1.623763881161      1.623763881161      3.641797448214
    524.221034826496      1.440923766945      1.440923766945      3.277567495137
    524.241885243282      1.288291763094      1.288291763094      3.220548773409
    524.262735660068      1.513996085641      1.513996085641      3.856916544500
    524.283586076853      2.158755422139      2.158755422139      5.042720785832
    524.304436493639      2.793744715546      2.793744715546      5.936753592106
    524.325286910425      2.957674718222      2.957674718222      5.796444186363
    524.346137327210      2.650986841624      2.650986841624      4.729159591962
    524.366987743996      2.151605884571      2.151605884571      3.322326251045
    524.387838160782      1.616521997861      1.616521997861      1.997707095743
    524.408688577567      1.124753967129      1.124753967129      0.989002778646
    524.429538994353      0.836394343915      0.836394343915      0.429481470681
    524.450389411139      0.879300179605      0.879300179605      0.333478183183
```

In the strongest row the mean of xx, yy and zz is 3.9, so before any further broadening σ = 524.3 eV × (3.9/10000) × 446 Å³/(ħc = 1973.3 eV Å) = 4.62 Mb, as 1 Å² is 100 Mb. The table's scale differs from the bands' by a constant, and on theirs that row is at 9.62 eV.

With the PAW file's arbitrary constant, the hole changes the energy by (-632.670) − (-500.785) = -131.885 eV, and the lowest empty level is at 6.758 eV. So on the scale with that constant, which isn't the photon's energy, the transitions begin at -125.126 eV. This site stands for O1.

A hole in Ge1's 1s shell, on a 3×3×3 mesh. The settings with the hole are below, and then the last cycles without it and with it.

```
ENCUT = 450
LREAL = Auto
NBANDS = 136
ISMEAR = 0
SIGMA = 0.03
METAGGA = R2SCAN
ICORELEVEL = 2
CLNT = 2
CLN = 1
CLL = 0
CLZ = 1
NELECT = 256.0

       N       E                     dE             d eps       ncg     rms          rms(c)
DAV:   6    -0.500811456615E+03    0.72396E-04   -0.69855E-04  2744   0.638E-02    0.239E-02
DAV:   7    -0.500811473988E+03   -0.17373E-04   -0.31409E-05  1280   0.227E-02
   1 F= -.50081147E+03 E0= -.50081147E+03  d E =-.586420E-21
the core state eigenenergies are
  33-  1s -11019.0968  2s  -1384.2899  2p  -1212.5585  3s   -168.2868  3p   -114.6341
       3d    -26.1888

       N       E                     dE             d eps       ncg     rms          rms(c)
DAV:  14    -0.180073412737E+03    0.17857E-03   -0.71025E-04  2232   0.983E-02    0.197E-02
DAV:  15    -0.180073414726E+03   -0.19891E-05   -0.11841E-04  1480   0.371E-02
   1 F= -.18007341E+03 E0= -.18007341E+03  d E =-.124407E-13
```

The transitions use 384 bands on a 4×4×4 mesh, and are amplified 5e+06 times. These are VASP's rows round the strongest, with the energy in eV on its own scale and ε₂ along xx, yy and zz, cut of the off-diagonal columns, which aren't used:

```
  10973.027748331851      2.271936971412      2.271936971412     19.381762492026
  10973.052002371469      2.664442795886      2.664442795886     21.006862599905
  10973.076256411088      2.761013532785      2.761013532785     22.012783517638
  10973.100510450708      2.641073574158      2.641073574158     22.622028293616
  10973.124764490325      2.415334150728      2.415334150728     27.473374343096
  10973.149018529944      2.093205627680      2.093205627680     37.912002500466
  10973.173272569564      1.808720969659      1.808720969659     44.885068311179
  10973.197526609183      1.560483914549      1.560483914549     39.309084928469
  10973.221780648801      1.213641430199      1.213641430199     25.435797834299
  10973.246034688420      0.857224006130      0.857224006130     14.675715614131
  10973.270288728039      0.614721508242      0.614721508242     10.671714561328
  10973.294542767659      0.447378172028      0.447378172028      8.666317088111
  10973.318796807276      0.321239628276      0.321239628276      5.453767109253
```

In the strongest row the mean of xx, yy and zz is 16.2, so before any further broadening σ = 10973.2 eV × (16.2/5e+06) × 446 Å³/(ħc = 1973.3 eV Å) = 0.802 Mb, as 1 Å² is 100 Mb. The table's scale differs from the bands' by a constant, and on theirs that row is at 13.27 eV.

With the PAW file's arbitrary constant, the hole changes the energy by (-180.073) − (-500.811) = 320.738 eV, and the lowest empty level is at 6.055 eV. So on the scale with that constant, which isn't the photon's energy, the transitions begin at 326.793 eV. This site stands for Ge1.

### SnO2, a competing phase

Within 0.02 Å its space group is P42/mnm, and its cell of 6 atoms has these vectors in Å, which fix x, y and z: a₁ = (0.0000, 0.0000, 3.2006); a₂ = (4.7473, 0.0000, 0.0000); a₃ = (0.0000, 4.7473, 0.0000). Each atom's number in VASP's tables for this cell (a supercell has its own), its site and its fractional coordinates are:

```
  1 O1    0.50000 0.69419 0.30580
  2 O1    0.50000 0.30580 0.69419
  3 O1    0.00000 0.80580 0.80580
  4 O1    0.00000 0.19419 0.19419
  5 Sn1   0.50000 0.00000 0.00000
  6 Sn1   0.00000 0.50000 0.50000
```

| Site | Atoms in the cell | Neighbours (within 1.2 times either atom's nearest, as they are or scaled by covalent radii, with no atom but hydrogen between; a cation among anions lists only those) |
| --- | --- | --- |
| O1 | 4 | 3 Sn at 2.05–2.06 Å |
| Sn1 | 2 | 6 O at 2.05–2.06 Å |

Its holes are made in a supercell of 48 atoms, in which a hole's images lie at least 9.3 Å away. The electron leaves the cell, whose charge a uniform background cancels.

With this electronic permittivity, from r²SCAN for independent particles, the images' energy is 0.648 eV.

(This output is printed above, under “Core-level photoemission of Si3SnGeO9, polymorph F1”.)

A hole in O1's 1s shell, on a 3×3×3 mesh. The settings with the hole are below, and then the last cycles without it and with it.

(This output is printed above, under “Core-level photoemission of Si3SnGeO9, polymorph F1”.)

The transitions use 464 bands on a 4×4×4 mesh, and are amplified 10000 times. These are VASP's rows round the strongest, with the energy in eV on its own scale and ε₂ along xx, yy and zz, cut of the off-diagonal columns, which aren't used:

```
    523.249814080965      1.248357008180      1.248357008180      2.296505652396
    523.270566587311      1.364622169836      1.364622169836      2.453782050236
    523.291319093657      1.432626071653      1.432626071653      2.223213332677
    523.312071600003      1.636936119862      1.636936119862      1.942389361527
    523.332824106349      2.013224541173      2.013224541173      1.915786472241
    523.353576612695      2.325686328208      2.325686328208      2.184823131417
    523.374329119041      2.228335995662      2.228335995662      2.481442071822
    523.395081625387      1.666274017935      1.666274017935      2.444450726464
    523.415834131733      0.968579930531      0.968579930531      1.963719695869
    523.436586638079      0.480073312813      0.480073312813      1.312160843083
    523.457339144425      0.280290249776      0.280290249776      0.937686403386
    523.478091650771      0.267211198145      0.267211198145      1.137304460395
    523.498844157117      0.331596798924      0.331596798924      1.884551702976
```

In the strongest row the mean of xx, yy and zz is 2.31, so before any further broadening σ = 523.4 eV × (2.31/10000) × 577 Å³/(ħc = 1973.3 eV Å) = 3.54 Mb, as 1 Å² is 100 Mb. The table's scale differs from the bands' by a constant, and on theirs that row is at 8.67 eV.

With the PAW file's arbitrary constant, the hole changes the energy by (-811.839) − (-679.902) = -131.937 eV, and the lowest empty level is at 5.359 eV. So on the scale with that constant, which isn't the photon's energy, the transitions begin at -126.578 eV. This site stands for O1.

A hole in Sn1's 1s shell, on a 3×3×3 mesh. The settings with the hole are below, and then the last cycles without it and with it.

```
ENCUT = 450
LREAL = Auto
NBANDS = 141
ISMEAR = 0
SIGMA = 0.03
NELECT = 266.0
METAGGA = R2SCAN
ICORELEVEL = 2
CLNT = 2
CLN = 1
CLL = 0
CLZ = 1

       N       E                     dE             d eps       ncg     rms          rms(c)
DAV:   7    -0.679794692503E+03    0.93705E-03   -0.43971E-03  3628   0.328E-01    0.866E-02
DAV:   8    -0.679794701598E+03   -0.90956E-05   -0.25702E-04  2520   0.817E-02
   1 F= -.67979470E+03 E0= -.67979470E+03  d E =-.751406E-12
the core state eigenenergies are
  33-  1s -29115.5546  2s  -4412.1509  2p  -3965.9596  3s   -854.4423  3p   -707.4172
       3d   -481.1350  4s   -131.8557  4p    -86.9540

       N       E                     dE             d eps       ncg     rms          rms(c)
DAV:  16    -0.426381691033E+03    0.12783E-03   -0.24235E-04  2564   0.126E-01    0.600E-02
DAV:  17    -0.426381677133E+03    0.13899E-04   -0.62038E-05  1448   0.446E-02
   1 F= -.42638168E+03 E0= -.42638168E+03  d E =-.129000E-18
```

The transitions use 464 bands on a 4×4×4 mesh, and are amplified 3e+07 times. These are VASP's rows round the strongest, with the energy in eV on its own scale and ε₂ along xx, yy and zz, cut of the off-diagonal columns, which aren't used:

```
  29019.780286652473      3.734295076325      3.734295076325      1.171155573323
  29019.805055527580      3.304018747823      3.304018747823      0.676561579122
  29019.829824402688      2.248754491460      2.248754491460      1.516231096152
  29019.854593277792      1.675341575651      1.675341575651      4.414197871636
  29019.879362152900      1.889214003229      1.889214003229      9.557714313033
  29019.904131028004      2.136854845717      2.136854845717     15.117782057234
  29019.928899903112      1.871297897444      1.871297897444     17.905612843705
  29019.953668778217      1.402978075772      1.402978075772     15.889254218104
  29019.978437653324      1.077568359320      1.077568359320     10.345827220414
  29020.003206528432      0.792160873786      0.792160873786      4.816668000637
  29020.027975403536      0.483422432418      0.483422432418      1.578396627886
  29020.052744278644      0.276111818172      0.276111818172      0.391761479125
  29020.077513153748      0.211948922016      0.211948922016      0.151341236161
```

In the strongest row the mean of xx, yy and zz is 7.22, so before any further broadening σ = 29019.9 eV × (7.22/3e+07) × 577 Å³/(ħc = 1973.3 eV Å) = 0.204 Mb, as 1 Å² is 100 Mb. The table's scale differs from the bands' by a constant, and on theirs that row is at 12.53 eV.

With the PAW file's arbitrary constant, the hole changes the energy by (-426.382) − (-679.795) = 253.413 eV, and the lowest empty level is at 5.120 eV. So on the scale with that constant, which isn't the photon's energy, the transitions begin at 258.534 eV. This site stands for Sn1.

### Sn, a competing phase

Within 0.02 Å its space group is Fd-3m, and its cell of 2 atoms has these vectors in Å, which fix x, y and z: a₁ = (0.0000, 3.2705, 3.2705); a₂ = (3.2705, 0.0000, 3.2705); a₃ = (3.2705, 3.2705, 0.0000). Each atom's number in VASP's tables for this cell (a supercell has its own), its site and its fractional coordinates are:

```
  1 Sn1   0.50000 0.50000 0.50000
  2 Sn1   0.75000 0.75000 0.75000
```

| Site | Atoms in the cell | Neighbours (within 1.2 times either atom's nearest, as they are or scaled by covalent radii, with no atom but hydrogen between; a cation among anions lists only those) |
| --- | --- | --- |
| Sn1 | 2 | 4 Sn at 2.83 Å |

Its holes are made in a supercell of 26 atoms, in which a hole's images lie at least 10.3 Å away. It has no gap, so the electron stays in the cell, at the Fermi level.

A hole in Sn1's 1s shell, on a 4×4×4 mesh. The settings with the hole are below, and then the last cycles without it and with it.

```
ENCUT = 450
LREAL = Auto
NBANDS = 69
ISMEAR = 0
SIGMA = 0.1
NELECT = 115.0
METAGGA = R2SCAN
ICORELEVEL = 2
CLNT = 1
CLN = 1
CLL = 0
CLZ = 1

       N       E                     dE             d eps       ncg     rms          rms(c)
DAV:   5    -0.643461324758E+03    0.26182E-04   -0.89275E-05  2430   0.116E-01    0.118E-02
DAV:   6    -0.643461307533E+03    0.17226E-04   -0.13788E-05  1920   0.341E-02
   1 F= -.64346131E+03 E0= -.64345900E+03  d E =-.461152E-02
the core state eigenenergies are
   1-  1s -29118.1298  2s  -4414.8585  2p  -3968.6682  3s   -857.0311  3p   -710.0073
       3d   -483.7445  4s   -134.1896  4p    -89.2624

       N       E                     dE             d eps       ncg     rms          rms(c)
DAV:  12    -0.385226998647E+03   -0.10360E-03   -0.14590E-04  2655   0.559E-02    0.178E-02
DAV:  13    -0.385227013999E+03   -0.15352E-04   -0.92814E-06  1725   0.182E-02
   1 F= -.38522701E+03 E0= -.38522022E+03  d E =-.135814E-01
```

The transitions use 600 bands on a 4×4×4 mesh, and are amplified 3e+07 times. These are VASP's rows round the strongest, with the energy in eV on its own scale and ε₂ along xx, yy and zz, cut of the off-diagonal columns, which aren't used:

```
  29011.799444456781      0.540519329119      0.540519329119      0.540519329119
  29011.824206953344      0.565511808400      0.565511808400      0.565511808400
  29011.848969449908      0.554233696078      0.554233696078      0.554233696078
  29011.873731946474      0.555868914784      0.555868914784      0.555868914784
  29011.898494443038      0.647249258940      0.647249258940      0.647249258940
  29011.923256939601      0.770621840230      0.770621840230      0.770621840230
  29011.948019436164      0.800937923225      0.800937923225      0.800937923225
  29011.972781932727      0.731304856384      0.731304856384      0.731304856384
  29011.997544429290      0.651085328031      0.651085328031      0.651085328031
  29012.022306925854      0.614953468025      0.614953468025      0.614953468025
  29012.047069422417      0.614929307173      0.614929307173      0.614929307173
  29012.071831918980      0.611904678100      0.611904678100      0.611904678100
  29012.096594415543      0.588756582077      0.588756582077      0.588756582077
```

In the strongest row the mean of xx, yy and zz is 0.801, so before any further broadening σ = 29011.9 eV × (0.801/3e+07) × 910 Å³/(ħc = 1973.3 eV Å) = 0.0357 Mb, as 1 Å² is 100 Mb. The table's scale differs from the bands' by a constant, and on theirs that row is at 4.54 eV.

With the PAW file's arbitrary constant, the hole changes the energy by (-385.220) − (-643.459) = 258.239 eV, and the lowest empty level is at 3.882 eV, with the Fermi level at 3.823. So on the scale with that constant, which isn't the photon's energy, the transitions begin at 258.298 eV. This site stands for Sn1.

### The spectra

Each is the mean over directions and sites, broadened by a Gaussian of 0.7 eV and a Lorentzian of 0.4 eV. Energies are counted from where the reference's curve first reaches half its greatest height. Two crystals' maxima need not be the same features. So the reference's whole curve is moved, in steps of 0.01 eV up to 4 either way, and scaled, until it fits the other best by least squares, leaving out the last 4 eV. The misfit is the root mean square of what is left, as a share of the curve's own, and the shift is given only where that is under 15%. Transitions are kept up to 20 eV above the lowest empty level, or until bands run out, so an edge with weak low states ends soon after its main peak. A charged cell's images would raise a tightly bound final state by their energy and lower a free one by as much, so they aren't corrected for. The error bar is the largest of the difference between two crystals' image energies, the fit's own uncertainty, taken as half the range of shifts whose misfit is within a tenth of the best, and the spectra's step of 0.05 eV. In F1-28 these sites' edges stand in for their element's other sites: O13, O18, O19 and O34 (of 36 sites); Si1 and Si6 (of 12 sites); Ge1 and Ge3 (of 4 sites); Sn4 (of 4 sites).

#### O

The curves' zero, the half height of SiO2's, lies at -119.51 eV on the scale with the file's constant. The cross-sections are in Mb per atom.

| Energy (eV) | Si3SnGeO9 (F1) | SiO2 | GeO2 | SnO2 |
| --- | --- | --- | --- | --- |
| -10.05 | 0 | 0 | 0 | 0 |
| -9.80 | 0 | 0 | 0 | 0.00214 |
| -9.55 | 0 | 0 | 0 | 0.00329 |
| -9.30 | 0 | 0 | 0 | 0.00427 |
| -9.05 | 0 | 0 | 0 | 0.00526 |
| -8.80 | 0.00161 | 0 | 0.00225 | 0.0062 |
| -8.55 | 0.00204 | 0 | 0.00374 | 0.00715 |
| -8.30 | 0.00245 | 0 | 0.00506 | 0.00828 |
| -8.05 | 0.00301 | 0 | 0.00595 | 0.00964 |
| -7.80 | 0.00361 | 0 | 0.0069 | 0.0113 |
| -7.55 | 0.00433 | 0 | 0.00797 | 0.0134 |
| -7.30 | 0.00525 | 0 | 0.00918 | 0.0162 |
| -7.05 | 0.00641 | 0 | 0.0106 | 0.0204 |
| -6.80 | 0.00798 | 0 | 0.0123 | 0.0268 |
| -6.55 | 0.0101 | 0 | 0.0143 | 0.0359 |
| -6.30 | 0.013 | 0 | 0.0169 | 0.0476 |
| -6.05 | 0.0177 | 0 | 0.0203 | 0.0648 |
| -5.80 | 0.0265 | 0 | 0.0253 | 0.0911 |
| -5.55 | 0.0451 | 0.00257 | 0.033 | 0.128 |
| -5.30 | 0.0789 | 0.00371 | 0.0448 | 0.183 |
| -5.05 | 0.123 | 0.00585 | 0.0613 | 0.271 |
| -4.80 | 0.157 | 0.00764 | 0.0845 | 0.412 |
| -4.55 | 0.173 | 0.00968 | 0.121 | 0.609 |
| -4.30 | 0.181 | 0.0117 | 0.178 | 0.855 |
| -4.05 | 0.21 | 0.014 | 0.267 | 1.11 |
| -3.80 | 0.272 | 0.0166 | 0.42 | 1.26 |
| -3.55 | 0.348 | 0.0196 | 0.685 | 1.21 |
| -3.30 | 0.4 | 0.0234 | 1.06 | 1.02 |
| -3.05 | 0.417 | 0.0282 | 1.43 | 0.814 |
| -2.80 | 0.423 | 0.0348 | 1.59 | 0.649 |
| -2.55 | 0.434 | 0.0451 | 1.42 | 0.547 |
| -2.30 | 0.451 | 0.064 | 1.09 | 0.498 |
| -2.05 | 0.471 | 0.0992 | 0.797 | 0.47 |
| -1.80 | 0.504 | 0.152 | 0.628 | 0.442 |
| -1.55 | 0.559 | 0.205 | 0.533 | 0.419 |
| -1.30 | 0.641 | 0.231 | 0.468 | 0.417 |
| -1.05 | 0.739 | 0.246 | 0.418 | 0.454 |
| -0.80 | 0.834 | 0.311 | 0.376 | 0.525 |
| -0.55 | 0.922 | 0.477 | 0.338 | 0.601 |
| -0.30 | 1.02 | 0.738 | 0.305 | 0.673 |
| -0.05 | 1.16 | 1.07 | 0.276 | 0.755 |
| +0.20 | 1.32 | 1.46 | 0.259 | 0.838 |
| +0.45 | 1.45 | 1.86 | 0.276 | 0.901 |
| +0.70 | 1.49 | 2.16 | 0.344 | 0.936 |
| +0.95 | 1.44 | 2.22 | 0.459 | 0.941 |
| +1.20 | 1.33 | 2.09 | 0.597 | 0.936 |
| +1.45 | 1.24 | 1.88 | 0.735 | 0.965 |
| +1.70 | 1.19 | 1.69 | 0.866 | 1.06 |
| +1.95 | 1.16 | 1.53 | 0.99 | 1.22 |
| +2.20 | 1.11 | 1.42 | 1.1 | 1.38 |
| +2.45 | 1.03 | 1.33 | 1.18 | 1.46 |
| +2.70 | 0.933 | 1.22 | 1.27 | 1.41 |
| +2.95 | 0.851 | 1.09 | 1.35 | 1.24 |
| +3.20 | 0.786 | 0.941 | 1.39 | 1.04 |
| +3.45 | 0.728 | 0.83 | 1.4 | 0.94 |
| +3.70 | 0.675 | 0.776 | 1.4 | 0.913 |
| +3.95 | 0.634 | 0.756 | 1.38 | 0.862 |
| +4.20 | 0.603 | 0.739 | 1.35 | 0.725 |
| +4.45 | 0.58 | 0.709 | 1.33 | 0.546 |
| +4.70 | 0.565 | 0.671 | 1.32 | 0.392 |
| +4.95 | 0.552 | 0.628 | 1.31 | 0.29 |
| +5.20 | 0.533 | 0.57 | 1.28 | 0.233 |
| +5.45 | 0.509 | 0.497 | 1.25 | 0.203 |
| +5.70 | 0.49 | 0.433 | 1.22 | 0.185 |
| +5.95 | 0.484 | 0.395 | 1.15 | 0.174 |
| +6.20 | 0.486 | 0.379 | 1.03 | 0.173 |
| +6.45 | 0.489 | 0.376 | 0.871 | 0.179 |
| +6.70 | 0.485 | 0.386 | 0.721 | 0.187 |
| +6.95 | 0.474 | 0.421 | 0.587 | 0.185 |
| +7.20 | 0.459 | 0.492 | 0.463 | 0.17 |
| +7.45 | 0.446 | 0.58 | 0.35 | 0.151 |
| +7.70 | 0.438 | 0.646 | 0.259 | 0.144 |
| +7.95 | 0.438 | 0.652 | 0.201 | 0.153 |
| +8.20 | 0.445 | 0.598 | 0.174 | 0.167 |
| +8.45 | 0.45 | 0.521 | 0.161 | 0.179 |
| +8.70 | 0.447 | 0.455 | 0.149 | 0.191 |
| +8.95 | 0.441 | 0.418 | 0.134 | 0.207 |
| +9.20 | 0.437 | 0.413 | 0.121 | 0.227 |
| +9.45 | 0.435 | 0.429 | 0.116 | 0.242 |
| +9.70 | 0.432 | 0.446 | 0.119 | 0.245 |
| +9.95 | 0.424 | 0.447 | 0.126 | 0.242 |
| +10.20 | 0.411 | 0.436 | 0.13 | 0.243 |
| +10.45 | 0.397 | 0.428 | 0.136 | 0.252 |
| +10.70 | 0.383 | 0.425 | 0.151 | 0.268 |
| +10.95 | 0.37 | 0.419 | 0.169 | 0.286 |
| +11.20 | 0.36 | 0.4 | 0.177 | 0.301 |
| +11.45 | 0.358 | 0.371 | 0.176 | 0.321 |
| +11.70 | 0.361 | 0.344 | 0.18 | 0.352 |
| +11.95 | 0.366 | 0.33 | 0.194 |  |
| +12.20 | 0.369 | 0.327 | 0.2 |  |
| +12.45 | 0.371 | 0.328 | 0.197 |  |
| +12.70 | 0.374 | 0.331 | 0.195 |  |
| +12.95 | 0.376 | 0.342 | 0.193 |  |
| +13.20 | 0.378 | 0.364 | 0.179 |  |
| +13.45 | 0.381 | 0.386 |  |  |
| +13.70 | 0.386 | 0.394 |  |  |
| +13.95 |  | 0.388 |  |  |
| +14.20 |  | 0.386 |  |  |
| +14.45 |  | 0.386 |  |  |
| +14.70 |  | 0.38 |  |  |
| +14.95 |  | 0.37 |  |  |
| +15.20 |  | 0.363 |  |  |
| +15.45 |  | 0.36 |  |  |
| +15.70 |  | 0.356 |  |  |
| +15.95 |  | 0.349 |  |  |
| +16.20 |  | 0.348 |  |  |
| +16.45 |  | 0.354 |  |  |
| +16.70 |  | 0.367 |  |  |
| +16.95 |  | 0.384 |  |  |

#### Si

The curves' zero, the half height of SiO2's, lies at -436.85 eV on the scale with the file's constant. The cross-sections are in Mb per atom.

| Energy (eV) | Si3SnGeO9 (F1) | SiO2 |
| --- | --- | --- |
| -5.70 | 0.00192 | 0 |
| -5.45 | 0.00284 | 0.00163 |
| -5.20 | 0.00345 | 0.0027 |
| -4.95 | 0.00397 | 0.00339 |
| -4.70 | 0.00449 | 0.00386 |
| -4.45 | 0.00507 | 0.00433 |
| -4.20 | 0.00575 | 0.00484 |
| -3.95 | 0.00656 | 0.00544 |
| -3.70 | 0.00757 | 0.00614 |
| -3.45 | 0.00886 | 0.00696 |
| -3.20 | 0.0106 | 0.00797 |
| -2.95 | 0.013 | 0.00921 |
| -2.70 | 0.0166 | 0.0108 |
| -2.45 | 0.0217 | 0.0128 |
| -2.20 | 0.0285 | 0.0154 |
| -1.95 | 0.0384 | 0.0189 |
| -1.70 | 0.0538 | 0.0237 |
| -1.45 | 0.0783 | 0.0308 |
| -1.20 | 0.12 | 0.0417 |
| -0.95 | 0.196 | 0.0604 |
| -0.70 | 0.338 | 0.0974 |
| -0.45 | 0.562 | 0.184 |
| -0.20 | 0.813 | 0.389 |
| +0.05 | 0.969 | 0.763 |
| +0.30 | 0.934 | 1.16 |
| +0.55 | 0.73 | 1.25 |
| +0.80 | 0.482 | 0.975 |
| +1.05 | 0.297 | 0.594 |
| +1.30 | 0.192 | 0.329 |
| +1.55 | 0.138 | 0.195 |
| +1.80 | 0.113 | 0.131 |
| +2.05 | 0.103 | 0.0972 |
| +2.30 | 0.101 | 0.0773 |
| +2.55 | 0.1 | 0.0674 |
| +2.80 | 0.101 | 0.0669 |
| +3.05 | 0.104 | 0.074 |
| +3.30 | 0.109 | 0.0841 |
| +3.55 | 0.113 | 0.0917 |
| +3.80 | 0.115 | 0.0946 |
| +4.05 | 0.114 | 0.0942 |
| +4.30 | 0.113 | 0.094 |
| +4.55 | 0.114 | 0.0958 |
| +4.80 | 0.118 | 0.0978 |
| +5.05 | 0.123 | 0.0963 |
| +5.30 | 0.129 | 0.0909 |
| +5.55 | 0.137 | 0.0861 |
| +5.80 | 0.144 | 0.0853 |
| +6.05 | 0.151 | 0.088 |
| +6.30 | 0.157 | 0.0925 |
| +6.55 | 0.161 | 0.0996 |
| +6.80 | 0.162 | 0.111 |
| +7.05 | 0.159 | 0.124 |
| +7.30 | 0.152 | 0.139 |
| +7.55 | 0.144 | 0.157 |
| +7.80 | 0.137 | 0.179 |
| +8.05 | 0.132 | 0.198 |
| +8.30 | 0.131 | 0.202 |
| +8.55 | 0.132 | 0.189 |
| +8.80 | 0.132 | 0.166 |
| +9.05 | 0.128 | 0.145 |
| +9.30 | 0.122 | 0.128 |
| +9.55 | 0.114 | 0.117 |
| +9.80 | 0.108 | 0.111 |
| +10.05 | 0.104 | 0.114 |
| +10.30 | 0.101 | 0.129 |
| +10.55 | 0.0988 | 0.148 |
| +10.80 | 0.0972 | 0.161 |
| +11.05 | 0.096 | 0.162 |
| +11.30 | 0.094 | 0.154 |
| +11.55 | 0.0913 | 0.145 |
| +11.80 | 0.0896 | 0.137 |
| +12.05 | 0.0905 | 0.129 |
| +12.30 | 0.0949 | 0.121 |
| +12.55 | 0.103 | 0.117 |
| +12.80 | 0.113 | 0.115 |
| +13.05 | 0.121 | 0.114 |
| +13.30 | 0.126 | 0.112 |
| +13.55 | 0.129 | 0.112 |
| +13.80 | 0.132 | 0.118 |
| +14.05 | 0.139 | 0.126 |
| +14.30 | 0.149 | 0.133 |
| +14.55 | 0.156 | 0.137 |
| +14.80 | 0.162 | 0.139 |
| +15.05 | 0.164 | 0.141 |
| +15.30 | 0.164 | 0.143 |
| +15.55 | 0.164 | 0.145 |
| +15.80 | 0.163 | 0.147 |
| +16.05 | 0.165 | 0.149 |
| +16.30 |  | 0.149 |
| +16.55 |  | 0.146 |
| +16.80 |  | 0.142 |
| +17.05 |  | 0.139 |
| +17.30 |  | 0.141 |
| +17.55 |  | 0.147 |

#### Ge

The curves' zero, the half height of GeO2's, lies at 331.53 eV on the scale with the file's constant. The cross-sections are in Mb per atom.

| Energy (eV) | Si3SnGeO9 (F1) | GeO2 |
| --- | --- | --- |
| -8.05 | 0 | 0 |
| -7.80 | 0.000451 | 0 |
| -7.55 | 0.000692 | 0 |
| -7.30 | 0.000924 | 0 |
| -7.05 | 0.00111 | 0 |
| -6.80 | 0.00127 | 0 |
| -6.55 | 0.00142 | 0 |
| -6.30 | 0.0016 | 0 |
| -6.05 | 0.00182 | 0 |
| -5.80 | 0.00209 | 0 |
| -5.55 | 0.00244 | 0.000301 |
| -5.30 | 0.00291 | 0.000516 |
| -5.05 | 0.00354 | 0.00068 |
| -4.80 | 0.00428 | 0.000814 |
| -4.55 | 0.00507 | 0.000965 |
| -4.30 | 0.00608 | 0.00121 |
| -4.05 | 0.00766 | 0.00146 |
| -3.80 | 0.0104 | 0.00172 |
| -3.55 | 0.0156 | 0.00213 |
| -3.30 | 0.0256 | 0.00265 |
| -3.05 | 0.0446 | 0.00329 |
| -2.80 | 0.0789 | 0.00427 |
| -2.55 | 0.135 | 0.00575 |
| -2.30 | 0.207 | 0.00765 |
| -2.05 | 0.268 | 0.0098 |
| -1.80 | 0.288 | 0.0126 |
| -1.55 | 0.256 | 0.0173 |
| -1.30 | 0.194 | 0.0253 |
| -1.05 | 0.127 | 0.0377 |
| -0.80 | 0.0743 | 0.0531 |
| -0.55 | 0.0441 | 0.0692 |
| -0.30 | 0.0292 | 0.0863 |
| -0.05 | 0.0216 | 0.111 |
| +0.20 | 0.0174 | 0.146 |
| +0.45 | 0.0152 | 0.178 |
| +0.70 | 0.0145 | 0.179 |
| +0.95 | 0.0149 | 0.154 |
| +1.20 | 0.0157 | 0.14 |
| +1.45 | 0.0167 | 0.154 |
| +1.70 | 0.0176 | 0.181 |
| +1.95 | 0.0185 | 0.207 |
| +2.20 | 0.0195 | 0.222 |
| +2.45 | 0.021 | 0.206 |
| +2.70 | 0.0226 | 0.154 |
| +2.95 | 0.0242 | 0.0986 |
| +3.20 | 0.0259 | 0.0655 |
| +3.45 | 0.0278 | 0.0532 |
| +3.70 | 0.0293 | 0.051 |
| +3.95 | 0.0303 | 0.0523 |
| +4.20 | 0.0315 | 0.0549 |
| +4.45 | 0.0335 | 0.0588 |
| +4.70 | 0.0359 | 0.0627 |
| +4.95 | 0.0382 | 0.0627 |
| +5.20 | 0.04 | 0.0573 |
| +5.45 | 0.0415 | 0.05 |
| +5.70 | 0.0426 | 0.0456 |
| +5.95 | 0.043 | 0.0446 |
| +6.20 | 0.0432 | 0.0434 |
| +6.45 | 0.0434 | 0.0386 |
| +6.70 | 0.0439 | 0.031 |
| +6.95 | 0.0445 | 0.0241 |
| +7.20 | 0.0453 | 0.0197 |
| +7.45 | 0.0462 | 0.0172 |
| +7.70 | 0.0469 | 0.0162 |
| +7.95 | 0.047 | 0.0163 |
| +8.20 | 0.0454 | 0.0172 |
| +8.45 | 0.0425 | 0.0178 |
| +8.70 | 0.0397 | 0.0178 |
| +8.95 | 0.038 | 0.0169 |
| +9.20 | 0.0368 | 0.0157 |
| +9.45 | 0.0359 | 0.015 |
| +9.70 | 0.0355 | 0.0148 |
| +9.95 | 0.0354 | 0.0145 |
| +10.20 | 0.0352 | 0.014 |
| +10.45 | 0.0349 | 0.0138 |
| +10.70 | 0.0349 | 0.0141 |
| +10.95 | 0.0354 | 0.0149 |
| +11.20 | 0.0365 | 0.0157 |
| +11.45 | 0.0381 | 0.0154 |
| +11.70 | 0.0402 | 0.0145 |
| +11.95 | 0.0419 | 0.0144 |
| +12.20 | 0.0428 | 0.0152 |
| +12.45 | 0.0432 | 0.0159 |
| +12.70 | 0.0434 | 0.0158 |
| +12.95 | 0.0431 | 0.016 |
| +13.20 | 0.0425 | 0.0175 |
| +13.45 | 0.0416 | 0.0189 |
| +13.70 | 0.0402 | 0.0187 |
| +13.95 |  | 0.0181 |

#### Sn

The curves' zero, the half height of SnO2's, lies at 263.24 eV on the scale with the file's constant. The cross-sections are in Mb per atom.

| Energy (eV) | Si3SnGeO9 (F1) | SnO2 | Sn |
| --- | --- | --- | --- |
| -7.95 | 0.000422 | 0 | 0.000188 |
| -7.70 | 0.00049 | 0 | 0.000222 |
| -7.45 | 0.000565 | 0 | 0.000264 |
| -7.20 | 0.000651 | 0 | 0.000316 |
| -6.95 | 0.000756 | 0 | 0.000381 |
| -6.70 | 0.000889 | 0 | 0.000467 |
| -6.45 | 0.00106 | 0 | 0.000587 |
| -6.20 | 0.00128 | 0 | 0.000775 |
| -5.95 | 0.0016 | 0 | 0.00109 |
| -5.70 | 0.00205 | 0 | 0.00164 |
| -5.45 | 0.00274 | 0.0000893 | 0.00268 |
| -5.20 | 0.00393 | 0.00013 | 0.00463 |
| -4.95 | 0.00635 | 0.000159 | 0.00786 |
| -4.70 | 0.0121 | 0.000187 | 0.0121 |
| -4.45 | 0.0246 | 0.000219 | 0.0158 |
| -4.20 | 0.0438 | 0.000263 | 0.0175 |
| -3.95 | 0.0599 | 0.000321 | 0.017 |
| -3.70 | 0.065 | 0.000389 | 0.0158 |
| -3.45 | 0.0621 | 0.00049 | 0.0154 |
| -3.20 | 0.0523 | 0.000637 | 0.0157 |
| -2.95 | 0.0372 | 0.000832 | 0.0163 |
| -2.70 | 0.0278 | 0.00112 | 0.0168 |
| -2.45 | 0.0303 | 0.00147 | 0.0167 |
| -2.20 | 0.037 | 0.00181 | 0.0162 |
| -1.95 | 0.036 | 0.00221 | 0.0156 |
| -1.70 | 0.0266 | 0.0028 | 0.0153 |
| -1.45 | 0.0175 | 0.00378 | 0.0149 |
| -1.20 | 0.0125 | 0.0054 | 0.0143 |
| -0.95 | 0.0105 | 0.00792 | 0.0133 |
| -0.70 | 0.0101 | 0.0116 | 0.0126 |
| -0.45 | 0.0108 | 0.0165 | 0.0122 |
| -0.20 | 0.0117 | 0.0228 | 0.012 |
| +0.05 | 0.0118 | 0.0305 | 0.0115 |
| +0.30 | 0.0108 | 0.0374 | 0.0107 |
| +0.55 | 0.00892 | 0.0387 | 0.00991 |
| +0.80 | 0.00684 | 0.0325 | 0.00963 |
| +1.05 | 0.00546 | 0.0239 | 0.00994 |
| +1.30 | 0.00497 | 0.0196 | 0.0105 |
| +1.55 | 0.00504 | 0.0222 | 0.011 |
| +1.80 | 0.0053 | 0.0306 | 0.011 |
| +2.05 | 0.00563 | 0.0424 | 0.0108 |
| +2.30 | 0.0061 | 0.0533 | 0.0109 |
| +2.55 | 0.00675 | 0.0561 | 0.0113 |
| +2.80 | 0.00729 | 0.0468 | 0.0116 |
| +3.05 | 0.00762 | 0.033 | 0.0117 |
| +3.30 | 0.0077 | 0.0244 | 0.0118 |
| +3.55 | 0.00777 | 0.0226 | 0.0119 |
| +3.80 | 0.00808 | 0.0239 | 0.0119 |
| +4.05 | 0.00864 | 0.0261 | 0.0118 |
| +4.30 | 0.00934 | 0.0286 | 0.0118 |
| +4.55 | 0.0099 | 0.0298 | 0.0116 |
| +4.80 | 0.0101 | 0.0286 | 0.011 |
| +5.05 | 0.00997 | 0.0263 | 0.00999 |
| +5.30 | 0.00967 | 0.0237 | 0.00904 |
| +5.55 | 0.00951 | 0.0204 | 0.00807 |
| +5.80 | 0.00966 | 0.0169 | 0.00704 |
| +6.05 | 0.0101 | 0.0144 | 0.00611 |
| +6.30 | 0.0106 | 0.0132 | 0.00561 |
| +6.55 | 0.0108 | 0.0126 | 0.00567 |
| +6.80 | 0.0106 | 0.0117 | 0.00607 |
| +7.05 | 0.0104 | 0.0105 | 0.00652 |
| +7.30 | 0.0105 | 0.00946 | 0.00679 |
| +7.55 | 0.0112 | 0.0088 | 0.00682 |
| +7.80 | 0.0121 | 0.00854 | 0.00671 |
| +8.05 | 0.0126 | 0.00838 | 0.00664 |
| +8.30 | 0.0124 | 0.00808 | 0.0068 |
| +8.55 | 0.0119 | 0.00785 | 0.00715 |
| +8.80 | 0.0114 | 0.00808 | 0.00753 |
| +9.05 | 0.0109 | 0.00865 | 0.0079 |
| +9.30 | 0.0104 | 0.00889 | 0.00816 |
| +9.55 | 0.00989 | 0.00843 | 0.00819 |
| +9.80 | 0.00956 | 0.00768 | 0.00791 |
| +10.05 | 0.00936 | 0.0073 | 0.00751 |
| +10.30 | 0.00915 | 0.00747 | 0.00733 |
| +10.55 | 0.00895 | 0.00759 | 0.00753 |
| +10.80 | 0.0089 | 0.00718 | 0.00789 |
| +11.05 | 0.00899 | 0.00662 | 0.00812 |
| +11.30 | 0.00905 | 0.00657 | 0.00816 |
| +11.55 | 0.00895 | 0.00708 | 0.00822 |
| +11.80 | 0.0087 | 0.00772 | 0.00844 |
| +12.05 | 0.00847 | 0.008 | 0.00876 |
| +12.30 | 0.00847 | 0.00813 | 0.00908 |
| +12.55 | 0.00875 | 0.00864 | 0.00932 |
| +12.80 | 0.00914 | 0.0095 | 0.00948 |
| +13.05 | 0.00939 | 0.0102 | 0.00972 |
| +13.30 | 0.00939 | 0.0106 | 0.01 |
| +13.55 | 0.00916 | 0.0103 | 0.0102 |
| +13.80 | 0.00877 | 0.00956 | 0.0103 |
| +14.05 | 0.0083 | 0.00919 |  |
| +14.30 | 0.00782 |  |  |
| +14.55 | 0.0074 |  |  |
| +14.80 | 0.0071 |  |  |

| Element | Phase | Reference | Up to five most prominent maxima, in eV (height in Mb) | Misfit to the reference (%) | Shift that aligns them (eV) |
| --- | --- | --- | --- | --- | --- |
| O | Si3SnGeO9 (F1) | SiO2 | +0.7 (1.49) | 27.8 | shapes differ |
| O | SiO2 | SiO2 | +0.9 (2.23), +7.8 (0.658) | the reference |  |
| O | GeO2 | SiO2 | -2.8 (1.59), +3.5 (1.4) | 58.7 | shapes differ |
| O | SnO2 | SiO2 | -3.7 (1.26), +2.5 (1.46) | 60.9 | shapes differ |
| Si | Si3SnGeO9 (F1) | SiO2 | +0.1 (0.979), +6.7 (0.162) | 17.0 | shapes differ |
| Si | SiO2 | SiO2 | +0.5 (1.27), +8.2 (0.203), +10.9 (0.163) | the reference |  |
| Ge | Si3SnGeO9 (F1) | GeO2 | -1.8 (0.288), +7.8 (0.0471) | 55.4 | shapes differ |
| Ge | GeO2 | GeO2 | +0.6 (0.183), +2.2 (0.222), +4.9 (0.0634) | the reference |  |
| Sn | Si3SnGeO9 (F1) | SnO2 | -3.7 (0.065), -2.1 (0.0379), +8.1 (0.0126) | 58.5 | shapes differ |
| Sn | SnO2 | SnO2 | +0.4 (0.0391), +2.5 (0.0565), +4.5 (0.0298) | the reference |  |
| Sn | Sn | SnO2 | -4.1 (0.0175), -2.6 (0.0168), +3.6 (0.0119), +9.4 (0.00822) | 43.3 | shapes differ |

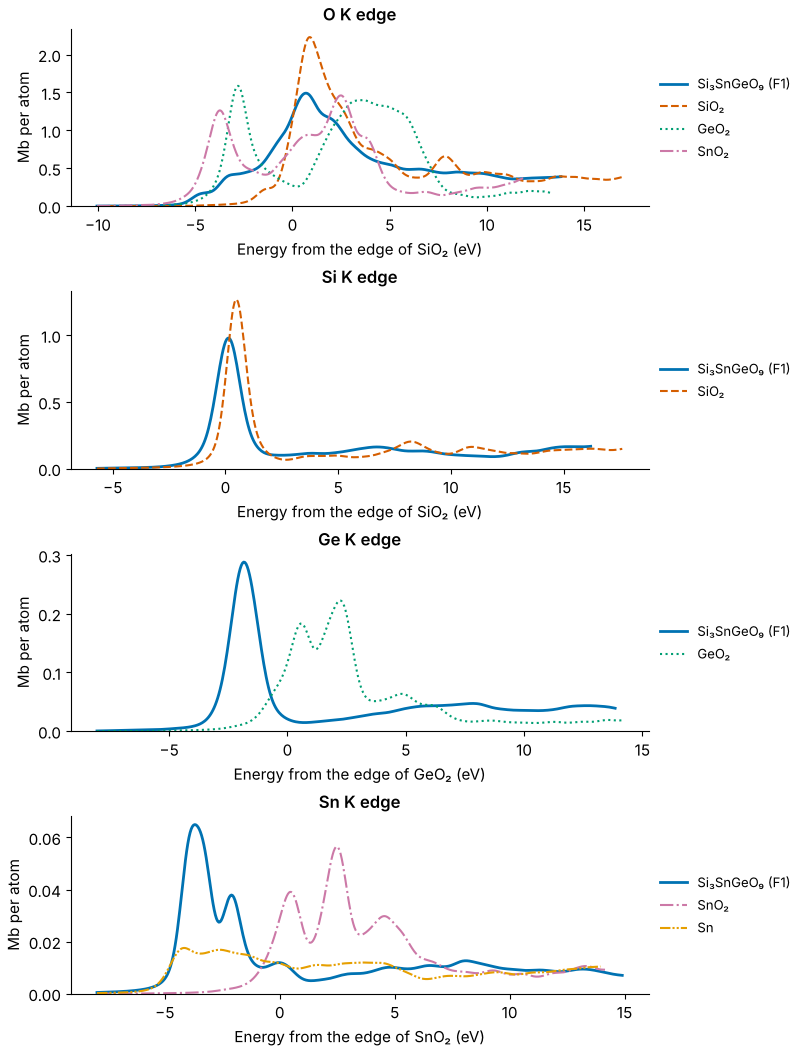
The K edges of a powder of Si3SnGeO9 (F1) and of its competing phases, with a whole core hole, in r²SCAN. Lines are broadened by a Gaussian of 0.7 eV and a Lorentzian of 0.4 eV. The hole's lifetime isn't included, and would blur a heavy element's edge much more.

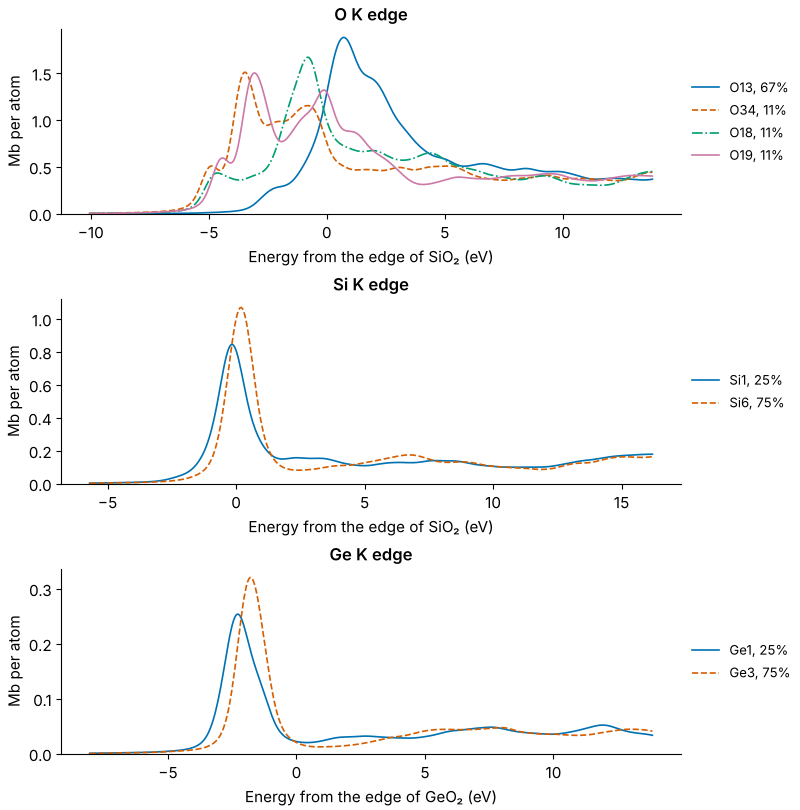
The K edges of single sites of Si3SnGeO9 (F1-28), each with the share of the element's atoms that it stands for.

### Wall times

Each is the whole time from the start to the converged result. Like runs can differ several times over from one machine to another.

```
VASP, r²SCAN, ground state, a hole in O13's 1s and its K edge, Si3SnGeO9 (F1-28), 112 atoms, 450 eV, 2×2×1 k-points, then 1200 bands on 3×3×2: 10.9 min on 60 virtual CPU cores (AMD EPYC)
VASP, r²SCAN, ground state, a hole in O18's 1s and its K edge, Si3SnGeO9 (F1-28), 112 atoms, 450 eV, 2×2×1 k-points, then 1200 bands on 3×3×2: 26.4 min on 60 virtual CPU cores (AMD EPYC)
VASP, r²SCAN, ground state, a hole in O19's 1s and its K edge, Si3SnGeO9 (F1-28), 112 atoms, 450 eV, 2×2×1 k-points, then 1200 bands on 3×3×2: 11.4 min on 60 virtual CPU cores (AMD EPYC)
VASP, r²SCAN, ground state, a hole in O34's 1s and its K edge, Si3SnGeO9 (F1-28), 112 atoms, 450 eV, 2×2×1 k-points, then 1200 bands on 3×3×2: 12.4 min on 60 virtual CPU cores (AMD EPYC)
VASP, r²SCAN, ground state, a hole in Si1's 1s and its K edge, Si3SnGeO9 (F1-28), 112 atoms, 450 eV, 2×2×1 k-points, then 1200 bands on 3×3×2: 11.2 min on 60 virtual CPU cores (AMD EPYC)
VASP, r²SCAN, ground state, a hole in Si6's 1s and its K edge, Si3SnGeO9 (F1-28), 112 atoms, 450 eV, 2×2×1 k-points, then 1200 bands on 3×3×2: 37.3 min on 60 virtual CPU cores (AMD EPYC)
VASP, r²SCAN, ground state, a hole in Ge1's 1s and its K edge, Si3SnGeO9 (F1-28), 112 atoms, 450 eV, 2×2×1 k-points, then 1200 bands on 3×3×2: 26.9 min on 60 virtual CPU cores (AMD EPYC)
VASP, r²SCAN, ground state, a hole in Ge3's 1s and its K edge, Si3SnGeO9 (F1-28), 112 atoms, 450 eV, 2×2×1 k-points, then 1200 bands on 3×3×2: 10.7 min on 60 virtual CPU cores (AMD EPYC)
VASP, r²SCAN, ground state, a hole in Sn4's 1s and its K edge, Si3SnGeO9 (F1-28), 112 atoms, 450 eV, 2×2×1 k-points, then 1200 bands on 3×3×2: 15.7 min on 60 virtual CPU cores (AMD EPYC)
VASP, r²SCAN, ground state, a hole in O1's 1s and its K edge, SiO2, 54 atoms, 450 eV, 3×3×2 k-points, then 528 bands on 4×4×3: 25.4 min on 16 virtual CPU cores (AMD EPYC)
VASP, r²SCAN, ground state, a hole in Si1's 1s and its K edge, SiO2, 54 atoms, 450 eV, 3×3×2 k-points, then 528 bands on 4×4×3: 10.7 min on 16 virtual CPU cores (AMD EPYC)
VASP, r²SCAN, ground state, a hole in O1's 1s and its K edge, GeO2, 48 atoms, 450 eV, 3×3×3 k-points, then 384 bands on 4×4×4: 7.4 min on 16 virtual CPU cores (Intel(R) Xeon(R) Processor @ 2.80GHz)
VASP, r²SCAN, ground state, a hole in Ge1's 1s and its K edge, GeO2, 48 atoms, 450 eV, 3×3×3 k-points, then 384 bands on 4×4×4: 6.8 min on 16 virtual CPU cores (Intel(R) Xeon(R) Processor)
VASP, r²SCAN, ground state, a hole in O1's 1s and its K edge, SnO2, 48 atoms, 450 eV, 3×3×3 k-points, then 464 bands on 4×4×4: 14.3 min on 16 virtual CPU cores (Intel(R) Xeon(R) Processor @ 2.80GHz)
VASP, r²SCAN, ground state, a hole in Sn1's 1s and its K edge, SnO2, 48 atoms, 450 eV, 3×3×3 k-points, then 464 bands on 4×4×4: 14.5 min on 16 virtual CPU cores (AMD EPYC)
VASP, r²SCAN, ground state, a hole in Sn1's 1s and its K edge, Sn, 26 atoms, 450 eV, 4×4×4 k-points, then 600 bands on 4×4×4: 3.7 min on 60 virtual CPU cores (AMD EPYC)
```

Further known sources of error: forms, sites, paths or phases that the search missed; a numerical error that none of the above covers.

## Surface energies, cleavage and equilibrium shape of Si₃SnGeO₉, polymorph F1

### Set-up

The slabs are cut from F1-28, the ordering of polymorph F1 that stands for the most weight at 300 K, 66%. Miller indices refer to the conventional P1 cell with a = 4.975, b = 8.229 and c = 19.475 Å, α = 95.2°, β = 93.2° and γ = 92.9°.

A face's energy γ is what it costs to make a unit of its area, found from a slab with two faces: γ = (E_slab − N e_crystal)/2A, where the slab has N atoms and A is the area of one side. It sets which faces a crystal shows, where it cleaves, and how much small particles or thin films pay for their surface.

The many faces and cuts are ranked first in PET-MAD, an open machine-learned potential trained on r²SCAN, with the D3 dispersion correction added. The faces tried are the lattice's densest planes and those whose planes of atoms lie furthest apart. Each is cut between every two planes of atoms, through a plane whose atoms can be shared between the two sides, and along the path that breaks the weakest bonds, which needn't be flat. Every slab has the crystal's own composition. The lowest cuts are relaxed with their middle held, first in their own symmetry and then after a random shake of 0.1 Å.

### The ranking in PET-MAD

| Face | Spacing of lattice planes (Å) | Widest empty space between planes of atoms (Å) | Faces of its kind, with their opposites |
| --- | --- | --- | --- |
| (001) | 19.36 | 1.25 | 2 |
| (010) | 8.18 | 0.57 | 2 |
| (0 1 −1) | 7.81 | 0.70 | 2 |
| (011) | 7.29 | 1.15 | 2 |
| (0 1 −2) | 6.56 | 0.41 | 2 |
| (012) | 5.98 | 0.40 | 2 |
| (0 1 −3) | 5.32 | 0.30 | 2 |
| (100) | 4.96 | 0.48 | 2 |
| (1 0 −1) | 4.88 | 0.41 | 2 |
| (013) | 4.85 | 0.70 | 2 |
| (1 −1 1) | 4.24 | 1.08 | 2 |
| (1 −3 1) | 2.44 | 0.88 | 2 |

(1 −3 1) gave no usable slab, being too large or rejected as below.

For the cuts that were relaxed the program returned the following, with energies in J/m². Each relaxation has at most 90 steps, and a shake is kept only if it gains over 0.02 J/m² and 4%. A result is rejected if an atom moves over 3 Å, atoms come too close, the slab swells by 2.4 Å or its surface energy falls below −0.03 J/m², which may also drop a real reconstruction. Broken bonds are counted for one surface cell, whose area is given. A bond's cutoff is put in the widest gap among that pair's distances in the crystal, between 1.15 and 1.4 times the shortest, which gives 2.17 Å for Ge–O, 2.02 Å for Si–O and 2.59 Å for Sn–O.

| Face | Atoms | Area (Å²) | Like sides | Broken bonds | Largest move (Å) | As cut | Relaxed | Shaken |
| --- | --- | --- | --- | --- | --- | --- | --- | --- |
| (001) | 56 | 40.9 | no | 2 Sn–O | 0.42 | 0.590 | 0.427 | 0.427 |
| (011) | 112 | 108.5 | no | 1 Si–O, 3 Ge–O, 4 Sn–O | 2.65 | 2.079 | 1.255 | 0.857 |
| (0 1 −1) | 112 | 101.4 | no | 1 Ge–O, 4 Sn–O, 3 Si–O | 1.81 | 2.223 | 1.017 | 0.902 |
| (010) | 112 | 96.7 | no | 2 Si–O, 2 Ge–O, 2 Sn–O | 1.55 | 2.469 | 1.226 | 1.191 |
| (010) | 112 | 96.7 | no | 3 Si–O, 2 Sn–O, 1 Ge–O | 2.44 | 2.396 | 1.408 | 1.267 |
| (1 −1 1) | 168 | 186.7 | no | 6 Si–O, 2 Ge–O | 1.30 | 2.184 | 1.272 | 1.272 |
| (1 −1 1) | 168 | 186.7 | no | 3 Ge–O, 5 Si–O | 1.38 | 2.063 | 1.388 | 1.387 |
| (011) | 112 | 108.5 | no | 4 Si–O | 1.66 | 2.077 | 1.477 | 1.396 |
| (0 1 −1) | 112 | 101.4 | no | 3 Si–O, 4 Sn–O, 2 Ge–O | 1.62 | 2.574 | 1.401 | 1.400 |
| (013) | 112 | 163.3 | no | 3 Ge–O, 5 Si–O | 1.60 | 2.326 | 1.512 | 1.508 |
| (100) | 112 | 159.6 | no | 4 Sn–O, 5 Si–O, 3 Ge–O | 2.76 | 2.599 | 1.560 | 1.504 |
| (1 0 −1) | 112 | 162.3 | no | 2 Sn–O, 5 Si–O, 3 Ge–O | 2.10 | 2.565 | 1.681 | 1.592 |
| (0 1 −3) | 112 | 148.9 | no | 6 Si–O, 2 Ge–O, 4 Sn–O | 1.18 | 2.469 | 1.624 (cut to 40 steps, as more were rejected) | rejected |
| (100) | 112 | 159.6 | no | 5 Si–O, 3 Ge–O | 1.36 | 2.486 | 1.640 | 1.640 |
| (012) | 112 | 132.4 | no | 3 Si–O, 2 Sn–O, 1 Ge–O | 1.57 | 1.888 | 1.682 | 1.681 |
| (0 1 −2) | 112 | 120.6 | no | 3 Si–O, 5 Ge–O, 2 Sn–O | 1.88 | 2.852 | 1.794 | 1.708 |
| (1 0 −1) | 112 | 162.3 | no | 3 Ge–O, 7 Si–O | 2.31 | 2.899 | 1.740 | 1.704 |
| (100) | 112 | 159.6 | no | 5 Si–O, 3 Ge–O | 1.99 | 2.574 | 1.743 | 1.722 |
| (0 1 −3) | 112 | 148.9 | no | 6 Si–O, 2 Ge–O, 4 Sn–O | 1.05 | 2.473 | 1.780 (cut to 40 steps, as more were rejected) | rejected |
| (012) | 112 | 132.4 | no | 2 Si–O, 4 Sn–O, 2 Ge–O | 1.57 | 2.301 | 1.962 | 1.839 |
| (013) | 112 | 163.3 | no | 6 Sn–O, 2 Si–O, 2 Ge–O | 1.69 | 1.995 | 1.850 | 1.850 |
| (0 1 −1) | 112 | 101.4 | no | 3 Ge–O, 4 Sn–O, 1 Si–O | 2.79 | 2.741 | 1.920 | 1.906 |
| (0 1 −2) | 112 | 120.6 | no | 3 Ge–O, 5 Si–O, 2 Sn–O | 1.88 | 2.926 | 1.921 (cut to 40 steps, as more were rejected) | rejected |
| (012) | 112 | 132.4 | no | 1 Si–O, 6 Sn–O, 3 Ge–O | 0.78 | 2.211 | 2.017 | 2.017 |
| (1 0 −1) | 112 | 162.3 | no | 5 Si–O, 3 Ge–O, 2 Sn–O | 1.84 | 2.622 | 2.097 | 2.097 |

A face's best cut is its lowest, though a tie within 5% goes to one with like sides, and then to the one with fewest atoms. The whole ranking took 14 minutes on a machine with 16 CPU cores.

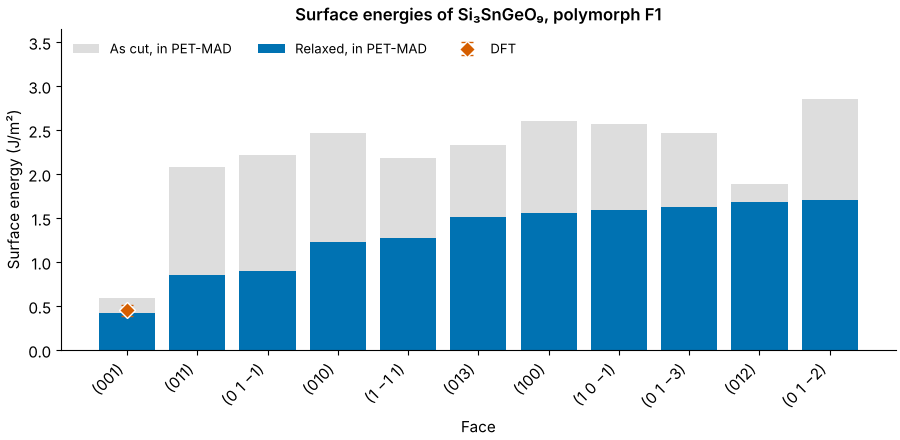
The energy of each face's best cut, before and after relaxing in PET-MAD, and in DFT for the faces that were run there, with their numerical errors where those are larger than the markers.

### The equilibrium shape

By Wulff's construction, the shape of least surface energy for its volume has each face at a distance from the centre in proportion to its γ. A face whose plane lies outside the others' doesn't appear. Where a slab's sides differ, both get their mean energy.

| Face | γ (J/m²) | Share of the area |
| --- | --- | --- |
| (001) | 0.427 | 52% |
| (011) | 0.857 | 14% |
| (0 1 −1) | 0.902 | 14% |
| (010) | 1.226 | none |
| (1 −1 1) | 1.272 | 12% |
| (013) | 1.512 | none |
| (100) | 1.560 | 6% |
| (1 0 −1) | 1.592 | 2% |
| (0 1 −3) | 1.624 | none |
| (012) | 1.682 | none |
| (0 1 −2) | 1.708 | none |

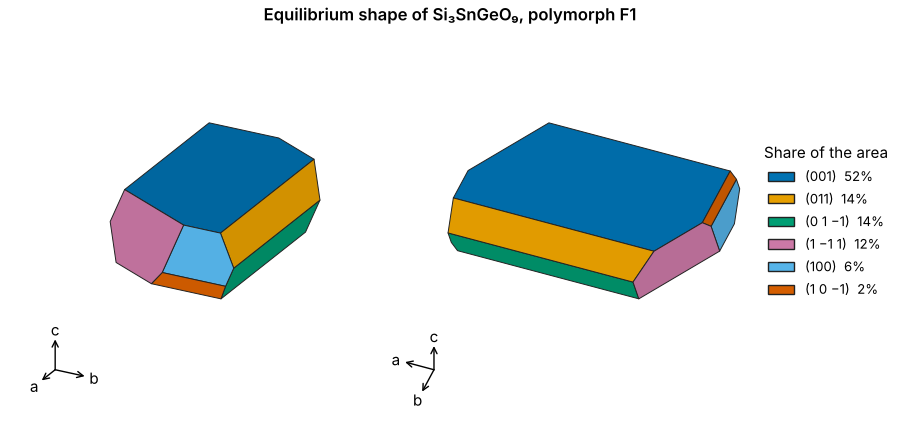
The equilibrium shape by Wulff's construction from PET-MAD's surface energies, seen from two directions. Faces that symmetry makes equal share a colour with their opposites, and the arrows are the cell's edges. It lacks (1 −3 1), which gave no usable slab.

The mean over the area is Σ share × γ = 0.745 J/m², and the faces' spread about it is 51% of that. With the distances in units of γ, the shape has an area of 16.59 and a volume of 4.12, so its shape factor A/V^(2/3) is 6.46, against (36π)^(1/3) = 4.84 for a sphere. The crystal has 14.13 Å³ an atom, so a particle whose volume is that of a cube of side L has a surface energy per atom of 46.50 meV/Å² × 6.46 × 14.13 Å³/L, which is 85 meV for 5 nm, 21 meV for 20 nm and 4 meV for 100 nm.

### Slabs in DFT

The face (001) is calculated in r²SCAN+rVV10, in VASP with a 600 eV cutoff. Each run starts from PET-MAD's slab. After each DFT point, the next geometry is the least of PET-MAD's energy with its slope corrected to DFT's forces, within 0.2 Å.

#### The (001) face

The slab has 56 atoms in 1 repeat of the crystal, and as cut is 19.6 Å thick between its outermost atoms, with 14.3 Å of vacuum. Its surface cell is 4.975 by 8.229 Å at 92.9°, with an area of 40.89 Å², and its k-mesh is 4×2×1. The cut breaks 2 Sn–O bonds in each surface cell. For speed the projectors are applied in real space, here and in the crystal's run. Its two sides differ, so a dipole correction is applied, and the energy is the mean of the two. The 27 atoms nearest the middle are held.

The crystal itself is calculated first, in a cell with the same surface vectors and a 4×2×1 mesh, so that errors of the mesh cancel. VASP printed:

```
  FREE ENERGIE OF THE ION-ELECTRON SYSTEM (eV)
  ---------------------------------------------------
  free  energy   TOTEN  =      -603.88412925 eV

  energy  without entropy=     -603.88412925  energy(sigma->0) =     -603.88412925

 POSITION                                       TOTAL-FORCE (eV/Angst)
 -----------------------------------------------------------------------------------
      2.92670      3.47701     11.66183         0.000469      0.000389      0.001579
      0.84905     -0.14673      8.63981        -0.003507     -0.004086     -0.000482
     -0.29192      5.56107      8.24903        -0.002114     -0.000506     -0.001261
      0.79544     -0.47732     12.28885        -0.000473      0.002470     -0.024093
      3.70750      6.96739     10.28517         0.001899      0.004822     -0.003688
      2.20641      3.94878      9.18959        -0.002536     -0.002433      0.000925
      2.92727      7.44776      7.81940        -0.000558     -0.001307     -0.000007
      0.44694      2.82898     10.79615         0.001626      0.003764      0.000766
      1.13602      5.34072     11.16193         0.011387     -0.000793     -0.000043
      0.59130      3.35815      7.15291        -0.000797      0.002514     -0.001473
      3.08953      4.07069      6.73976        -0.001428     -0.003353      0.003569
      2.97281      6.82522     12.78430        -0.018935     -0.002290      0.013740
      3.72103      0.99533     11.59083        -0.001027     -0.000972     -0.001148
      2.52617      1.71532      7.85050         0.000945      0.002462      0.000791
      1.53154     -0.02903      6.08605         0.001289      0.001534     -0.001507
     -0.21075      2.73599     13.35390        -0.002198      0.000436     -0.003571
      0.87283      5.41486     14.04292         0.003624     -0.009979     -0.006898
      0.03396      5.48829      5.60092         0.000168     -0.000400     -0.000538
      3.65692      0.46497      2.12016         0.007218     -0.000432      0.006304
      0.15677      3.11802     18.47341        -0.023022      0.013986      0.020499
     -0.47940      0.44998     17.85636         0.011834      0.000868     -0.005845
      0.79987      4.40283      2.66023         0.010998     -0.002723      0.002720
      4.21151      3.60711      0.62541        -0.024389     -0.014972     -0.004477
      2.03156     -0.93555     18.73116        -0.020877     -0.013378      0.001349
      2.52924      2.39150     17.32518         0.018161     -0.012537      0.002468
      0.76500      7.76082      0.83206        -0.004982     -0.015783     -0.012485
      1.64462      2.26306      1.49206        -0.020506      0.016460      0.004214
     -0.03935      6.52173     16.74032        -0.000120      0.000044     -0.006827
      2.87811     -1.01528     16.30203        -0.005935     -0.003929      0.008999
      3.28280      3.68164      3.04970         0.004344      0.002662      0.001005
      3.81001      5.94871      1.75825         0.015913      0.002049      0.003874
      1.84725      4.91198     17.55883         0.000073      0.013067      0.001132
      0.59933      3.21488     15.85334        -0.003401      0.000868     -0.009941
      0.24243      7.66323      3.67243         0.002821      0.002478     -0.004367
      1.39901      2.24807      4.18110         0.006283      0.001154     -0.008243
     -0.20269      0.43999     15.18256        -0.008207     -0.004496      0.012964
     -0.37384      4.65881      6.88956         0.002455      0.001187     -0.004965
     -0.75569      2.51182     11.84307         0.000166      0.007998      0.006243
      2.05289      0.19222      7.60496         0.001931      0.001350     -0.003983
      4.24643     -0.52366     11.72062         0.000273      0.011794     -0.011036
      2.10007      3.26433      7.73411         0.002005     -0.002701     -0.002694
     -0.78632      7.01073      8.74998        -0.000039     -0.000306      0.004744
      1.67479      3.89216     10.70490         0.000128      0.003180     -0.001986
     -0.59838     -0.40067     16.46437        -0.002738      0.001925     -0.007689
      1.77506      3.09595      2.89994         0.003011      0.002705     -0.002913
      1.26633      3.42069     17.31590         0.002631      0.001251     -0.001909
      4.28234      4.42304      2.02259        -0.002900      0.011078      0.007096
      1.46603      6.46557     17.33619         0.008635      0.000460     -0.003506
      1.31539      6.27514     12.63878         0.003768     -0.000917      0.033009
     -0.43774      7.49682      2.07901        -0.014973     -0.025843     -0.001467
     -1.14557      1.94672     18.41433         0.031768     -0.007485     -0.002692
      2.39657      0.80031      0.94236         0.020767      0.002529      0.003531
      1.30138      1.60308     14.46071        -0.001009      0.005547     -0.010089
     -0.03578      1.07902      5.01114        -0.006279      0.002432      0.009736
      1.64462      6.44576      4.80132         0.001994      0.005265      0.000231
     -0.79778      4.41953     14.69233        -0.005634      0.000892      0.000336
 -----------------------------------------------------------------------------------
    total drift:                                0.022391     -0.022504     -0.008431
```

Its 56 atoms have −603.8841 eV, or −10.78365 eV each, and its largest force is 0.034 eV/Å. Those leftover forces are taken off the slab's, and the work that they do is added back to its energy, so that only the face moves the atoms.

The slab's point 1:

```
       N       E                     dE             d eps       ncg     rms          rms(c)
DAV:   1    -0.601549954283E+03   -0.60155E+03   -0.19939E-04  3448   0.289E-01    0.632E-02
DAV:   2    -0.601550059487E+03   -0.10520E-03   -0.29654E-04  5168   0.788E-02    0.576E-02
DAV:   3    -0.601550061581E+03   -0.20935E-05   -0.18975E-05  2720   0.603E-02    0.352E-02
DAV:   4    -0.601550025863E+03    0.35718E-04   -0.11132E-04  3864   0.953E-02    0.116E-02
DAV:   5    -0.601550076419E+03   -0.50556E-04   -0.24575E-05  2864   0.505E-02    0.113E-02
DAV:   6    -0.601550077037E+03   -0.61737E-06   -0.12287E-05  2664   0.454E-02
   1 F= -.60155008E+03 E0= -.60155008E+03  d E =-.184787E-20

  FREE ENERGIE OF THE ION-ELECTRON SYSTEM (eV)
  ---------------------------------------------------
  free  energy   TOTEN  =      -601.55007704 eV

  energy  without entropy=     -601.55007704  energy(sigma->0) =     -601.55007704

 dipolmoment           0.000000      0.000000      0.078256 electrons x Angstroem

 POSITION                                       TOTAL-FORCE (eV/Angst)
 -----------------------------------------------------------------------------------
     -0.09439      5.45871      7.84482         0.032150      0.087511     -0.084077
      1.11746      8.05738      8.36715         0.002776     -0.111551     -0.170484
      2.93322      4.21047      9.05490        -0.000948      0.041914     -0.066949
      0.45944      3.43310      9.50190        -0.031626      0.041667     -0.067002
      2.87081      7.53490     10.20372        -0.029412      0.000563     -0.061655
      2.43290      1.77410      9.99501         0.019628      0.048819     -0.067454
      4.64290      5.66613     10.51477         0.002923     -0.054206     -0.119411
      0.39012      8.17167     10.93418         0.003455      0.011519     -0.044127
      2.17547      3.91541     11.51560         0.018969     -0.009744     -0.106576
      3.73126      6.97764     12.62043         0.006866     -0.004744     -0.047523
      0.44694      2.82898     13.13483        -0.068637     -0.003117      0.088766
      1.13602      5.34072     13.50061         0.068670     -0.040003     -0.060517
      3.72103      0.99533     13.92951        -0.020639      0.039679      0.023781
      2.92670      3.47701     14.00051        -0.023657      0.056168     -0.087802
      0.38422      7.74162     14.62753         0.034568     -0.003213      0.041131
      2.97281      6.82522     15.12298        -0.016290     -0.018033     -0.020555
      4.76445      2.73599     15.69258        -0.009552      0.006757      0.006940
      0.87283      5.41486     16.38160         0.004554     -0.012142     -0.010670
      4.77251      0.43999     17.52124        -0.008785     -0.009930      0.021781
      0.59933      3.21488     18.19202        -0.010641      0.006223     -0.001977
      2.46689      7.20367     18.64071        -0.013640     -0.000751      0.010436
     -0.03935      6.52173     19.07900         0.001362      0.006364      0.009392
      2.52924      2.39150     19.66386         0.011996     -0.004179     -0.033195
      1.84725      4.91198     19.89751        -0.005468      0.011598     -0.006016
      4.49580      0.44998     20.19504        -0.009553      0.031640      0.034238
      0.15677      3.11802     20.81209        -0.036251     -0.001482      0.035915
      1.62034      7.28339     21.06984         0.013537     -0.040148      0.154937
      3.08941      1.79672     22.31222        -0.028677      0.004138      0.128459
     -0.21373      5.87865     22.63212        -0.028601     -0.052143      0.034279
      0.58989      0.42328     23.17384        -0.027015      0.043581      0.075862
      2.73137      4.14868     23.47295         0.004185      0.013796      0.081213
      2.28201      6.92155     23.82819         0.057263     -0.023103      0.027548
      4.68681      2.58207     24.30410         0.017527     -0.017952      0.055808
      2.20045      1.84527     24.74859         0.012360      0.012249      0.046287
      4.09351      5.87848     25.48846         0.010437      0.010685      0.079438
      0.23224      0.44333     25.83246        -0.019859      0.011693     -0.010212
      4.47819      4.71530      9.20652         0.049639      0.028143      0.203855
      1.98872      0.22796      9.85461         0.050317     -0.079065      0.147733
      1.98095      3.31153     10.03006        -0.014653     -0.025530      0.158162
      4.15733      7.10265     11.07120        -0.031916      0.044390      0.068364
      1.67479      3.89216     13.04358        -0.083072     -0.100101     -0.012955
      3.83521      7.69528     14.05930         0.062772      0.057054     -0.005581
      4.21951      2.51182     14.18175         0.054819     -0.037660     -0.007803
      3.96559      7.81828     18.80305        -0.008353      0.013721     -0.016886
      1.26633      3.42069     19.65458         0.027210     -0.008413     -0.014563
      1.46603      6.46557     19.67487         0.009667     -0.017741      0.049222
      3.18623      2.61519     23.70861         0.019217     -0.042310     -0.163500
      0.67800      1.29538     24.55912        -0.019132     -0.043318     -0.108123
      1.31539      6.27514     14.97746        -0.013982      0.045680      0.034097
      3.82963      1.94672     20.75301        -0.010077     -0.019247     -0.128588
      0.96507      7.17532     22.67453         0.081492      0.014707     -0.113233
      3.54260      5.64053     23.87374        -0.065801      0.089218     -0.081520
      1.49243      6.49750      7.16208        -0.048939      0.028619      0.232698
      1.30138      1.60308     16.79939         0.001974      0.001707     -0.014763
      4.17742      4.41953     17.03101        -0.001663     -0.002972     -0.008034
      3.20556      7.51684     26.35241         0.006503     -0.027007     -0.108590
 -----------------------------------------------------------------------------------
    total drift:                                0.005551     -0.065697     -0.064185
```

The slab's point 2:

```
       N       E                     dE             d eps       ncg     rms          rms(c)
DAV:   1    -0.601564785475E+03   -0.60156E+03   -0.85733E-04  4952   0.294E-01    0.799E-02
DAV:   2    -0.601564865010E+03   -0.79536E-04   -0.21830E-04  5112   0.102E-01    0.621E-02
DAV:   3    -0.601564791869E+03    0.73141E-04   -0.65092E-05  3144   0.167E-01    0.283E-02
DAV:   4    -0.601564798097E+03   -0.62284E-05   -0.23993E-04  4480   0.129E-01    0.232E-02
DAV:   5    -0.601564835103E+03   -0.37005E-04   -0.86580E-05  3696   0.543E-02    0.336E-02
DAV:   6    -0.601564761238E+03    0.73864E-04   -0.11010E-05  2368   0.128E-01    0.297E-02
DAV:   7    -0.601564751782E+03    0.94561E-05   -0.64980E-05  3416   0.794E-02
   1 F= -.60156475E+03 E0= -.60156475E+03  d E =-.192248E-22

  FREE ENERGIE OF THE ION-ELECTRON SYSTEM (eV)
  ---------------------------------------------------
  free  energy   TOTEN  =      -601.56475178 eV

  energy  without entropy=     -601.56475178  energy(sigma->0) =     -601.56475178

 dipolmoment           0.000000      0.000000      0.056560 electrons x Angstroem
```

The slab's point 3, which is its lowest:

```
       N       E                     dE             d eps       ncg     rms          rms(c)
DAV:   1    -0.601509252333E+03   -0.60151E+03   -0.18019E+01  4656   0.116E+01    0.558E-01
DAV:   2    -0.601563143836E+03   -0.53892E-01   -0.46456E-01  5520   0.405E+00    0.257E-01
DAV:   3    -0.601565184877E+03   -0.20410E-02   -0.25260E-02  5920   0.931E-01    0.190E-01
DAV:   4    -0.601565025273E+03    0.15960E-03   -0.22477E-03  5824   0.280E-01    0.122E-01
DAV:   5    -0.601564946722E+03    0.78551E-04   -0.80242E-04  5712   0.213E-01    0.446E-02
DAV:   6    -0.601564957253E+03   -0.10531E-04   -0.22587E-04  4960   0.820E-02    0.247E-02
DAV:   7    -0.601564959864E+03   -0.26112E-05   -0.27379E-05  2904   0.436E-02
   1 F= -.60156496E+03 E0= -.60156496E+03  d E =-.300738E-22

  FREE ENERGIE OF THE ION-ELECTRON SYSTEM (eV)
  ---------------------------------------------------
  free  energy   TOTEN  =      -601.56495986 eV

  energy  without entropy=     -601.56495986  energy(sigma->0) =     -601.56495986

 dipolmoment           0.000000      0.000000      0.052654 electrons x Angstroem

 POSITION                                       TOTAL-FORCE (eV/Angst)
 -----------------------------------------------------------------------------------
     -0.09635      5.47488      7.85135        -0.001531     -0.001434     -0.003540
      1.12509      8.03247      8.36551        -0.001354      0.001844     -0.000436
      2.91383      4.25526      9.06087        -0.000416      0.002277      0.008501
      0.44394      3.44914      9.50717        -0.008035      0.003856      0.001583
      2.87961      7.55770     10.20289        -0.001394      0.000572      0.002845
      2.43225      1.79355      9.94534         0.002395      0.001228     -0.001303
      4.65201      5.69055     10.51456         0.000059     -0.000459      0.001409
      0.39697      8.19942     10.93120        -0.000284     -0.000763      0.004441
      2.17756      3.90879     11.51501         0.000664     -0.003465      0.012831
      3.73598      6.98659     12.61644         0.003204      0.003978      0.005374
      0.44694      2.82898     13.13483        -0.073317      0.000897      0.096081
      1.13602      5.34072     13.50061         0.075819     -0.041069     -0.069320
      3.72103      0.99533     13.92951        -0.025931      0.058996      0.039876
      2.92670      3.47701     14.00051        -0.024328      0.062988     -0.080646
      0.38422      7.74162     14.62753         0.042758     -0.009171      0.053424
      2.97281      6.82522     15.12298        -0.008984     -0.024213     -0.041559
      4.76445      2.73599     15.69258        -0.008403      0.008477      0.012780
      0.87283      5.41486     16.38160         0.006258     -0.011266     -0.011254
      4.77251      0.43999     17.52124        -0.009386     -0.012100      0.022880
      0.59933      3.21488     18.19202        -0.012150      0.007752     -0.009217
      2.46689      7.20367     18.64071        -0.015212     -0.001252      0.009648
     -0.03935      6.52173     19.07900         0.001984      0.006520      0.010516
      2.52924      2.39150     19.66386         0.012798     -0.008083     -0.040537
      1.84725      4.91198     19.89751        -0.003768      0.019271     -0.009454
      4.49580      0.44998     20.19504        -0.016528      0.031886      0.039145
      0.15677      3.11802     20.81209        -0.031934      0.000015      0.022611
      1.62034      7.28339     21.06984         0.040216     -0.049146      0.064516
      3.08778      1.80618     22.31354        -0.024972     -0.014985     -0.005079
     -0.19030      5.86746     22.65958        -0.003097     -0.013606     -0.009316
      0.59284      0.42497     23.16577        -0.018796      0.019444      0.000383
      2.72740      4.15885     23.49633         0.012522      0.003724      0.004464
      2.30511      6.94293     23.82119         0.010230      0.001522      0.002070
      4.68688      2.58645     24.30049         0.010549      0.002165     -0.002203
      2.19919      1.84579     24.74660         0.006423      0.004166     -0.002463
      4.07834      5.88444     25.51115        -0.002033      0.003520     -0.003219
      0.21821      0.44480     25.81689         0.007917      0.002392     -0.016187
      4.47158      4.73830      9.21356         0.005389     -0.001964     -0.004089
      1.99342      0.23987      9.84301         0.004759     -0.000240     -0.008645
      1.96977      3.32532     10.02537        -0.000393     -0.001940     -0.009613
      4.16572      7.12790     11.07047         0.002950      0.002432      0.001863
      1.67479      3.89216     13.04358        -0.073341     -0.122848     -0.042855
      3.83521      7.69528     14.05930         0.073439      0.090446     -0.007524
      4.21951      2.51182     14.18175         0.053629     -0.042715     -0.014061
      3.96559      7.81828     18.80305        -0.010875      0.018653     -0.020632
      1.26633      3.42069     19.65458         0.024068     -0.016258     -0.005149
      1.46603      6.46557     19.67487         0.013637     -0.024914      0.044206
      3.18510      2.62208     23.70838        -0.000243      0.014490      0.012188
      0.67540      1.29744     24.54986        -0.000518      0.001476      0.003960
      1.31539      6.27514     14.97746        -0.022878      0.048776      0.034087
      3.82963      1.94672     20.75301        -0.017914     -0.001924     -0.089898
      0.97539      7.17782     22.67524         0.024226     -0.003006      0.005746
      3.55003      5.64771     23.88856        -0.003311     -0.034319      0.004275
      1.58568      6.42385      7.25677        -0.015111      0.014995     -0.008715
      1.30138      1.60308     16.79939         0.001638      0.005555     -0.012949
      4.17742      4.41953     17.03101        -0.000797     -0.006808     -0.001299
      3.16523      7.54203     26.31560        -0.000301      0.003632      0.009458
 -----------------------------------------------------------------------------------
    total drift:                                0.012418     -0.060897     -0.009427
```

The whole job in r²SCAN+rVV10, with the crystal's run, took 30 minutes on a machine with 16 CPU cores. For each point the relaxation's driver returned the following. Its force is the largest on a free atom, after the crystal's are taken off.

| Point | Energy (eV) | Work added back (eV) | Largest force (eV/Å) | Surface energy (J/m²) | Expected further fall (J/m²) | Electronic cycles |
| --- | --- | --- | --- | --- | --- | --- |
| 1 | −601.5501 | −0.0016 | 0.239 | 0.4569 | 0.0029 | 6 |
| 2 | −601.5648 | −0.0021 | 0.049 | 0.4540 | 0.0002 | 7 |
| 3 | −601.5650 | −0.0022 | 0.022 | 0.4539 | 0.0001 | 7 |

At the lowest point, γ = (E_slab + W − N e_crystal)/2A = (−601.5650 + (−0.0022) − 56 × (−10.78365))/(2 × 40.89) = 0.02833 eV/Å², or 0.454 J/m². PET-MAD gave 0.427. The largest force on a held atom is 0.15 eV/Å. The relaxation ends here, since the forces on free atoms are under 0.04 eV/Å.

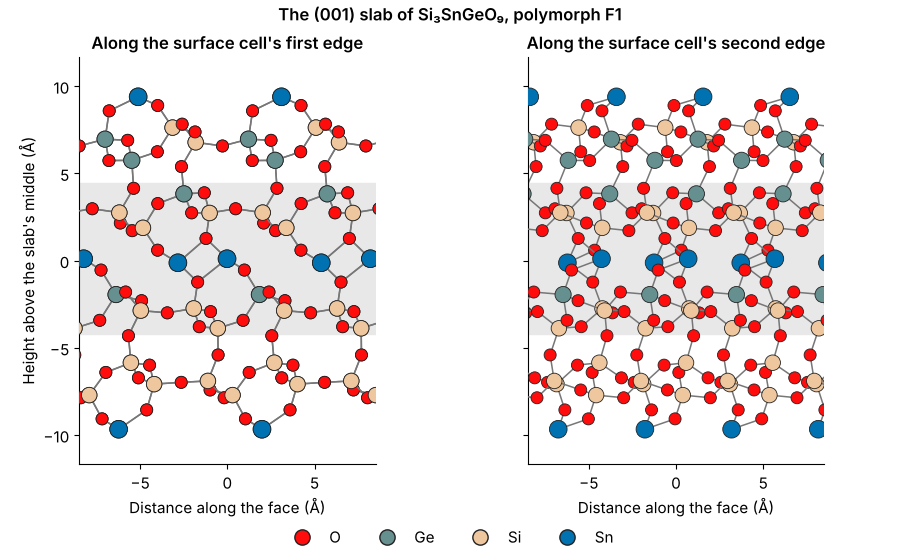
The (001) slab at its lowest point in DFT, seen edge on from two directions, with vacuum above and below. The grey band spans the atoms that were held where the crystal has them.

To test the thickness, the same cut is relaxed in PET-MAD with more repeats and a deeper skin of free atoms, in the cut's own symmetry. It returned:

| Atoms | Thickness (Å) | Energy (eV) | Crystal's energy per atom (eV) | γ (J/m²) |
| --- | --- | --- | --- | --- |
| 56 | 19.57 | −451.8904 | −8.108434 | 0.4275 |
| 112 | 38.92 | −905.9832 | −8.108434 | 0.4234 |
| 168 | 58.28 | −1360.0597 | −8.108434 | 0.4226 |

In the search for molecules' sites, one side of this face fell by 0.317 eV in 81.8 Å² of PET-MAD's slab, or 0.062 J/m². That is added to its error bar.

To test the mesh, the first point is run again on 5×3×1, with the crystal on 5×3×2. The crystal's energy and then the slab's:

```
  FREE ENERGIE OF THE ION-ELECTRON SYSTEM (eV)
  ---------------------------------------------------
  free  energy   TOTEN  =      -603.88475548 eV

  energy  without entropy=     -603.88475548  energy(sigma->0) =     -603.88475548

  FREE ENERGIE OF THE ION-ELECTRON SYSTEM (eV)
  ---------------------------------------------------
  free  energy   TOTEN  =      -601.55044467 eV

  energy  without entropy=     -601.55044467  energy(sigma->0) =     -601.55044467
```

With −0.0011 eV of work added back, they give 0.4571 J/m² against 0.4569, a change of +0.0002.

Once relaxed it has Sn and O outermost. The atom that moved most is Sn 56, by 0.48 Å. The atoms are numbered in the order of VASP's output. In the table x and y lie in the face and z is the height above the slab's middle, all in Å. The move is from the atom's place in the crystal, and a positive outward move is away from the middle. Neighbours are counted out to the bonds' cutoffs.

| Atom | x | y | z | Move | Outward | Neighbours in the crystal, as cut and relaxed |
| --- | --- | --- | --- | --- | --- | --- |
| O 1 | −0.096 | 5.475 | −9.072 | 0.158 | +0.088 | 2, 2, 2 |
| O 2 | 1.125 | 8.032 | −8.558 | 0.168 | +0.059 | 3, 2, 2 |
| O 3 | 2.914 | 4.255 | −7.862 | 0.255 | +0.018 | 2, 2, 2 |
| O 4 | 0.444 | 3.449 | −7.416 | 0.174 | −0.016 | 2, 2, 2 |
| O 5 | 2.880 | 7.558 | −6.720 | 0.128 | −0.045 | 2, 2, 2 |
| O 6 | 2.432 | 1.794 | −6.978 | 0.273 | +0.244 | 2, 2, 2 |
| O 7 | 4.652 | 5.691 | −6.409 | 0.152 | +0.073 | 2, 2, 2 |
| O 8 | 0.397 | 8.199 | −5.992 | 0.142 | +0.047 | 2, 2, 2 |
| O 9 | 2.178 | 3.909 | −5.408 | 0.051 | +0.013 | 2, 2, 2 |
| O 10 | 3.736 | 6.987 | −4.307 | 0.035 | +0.007 | 2, 2, 2 |
| O 11 | 0.447 | 2.829 | −3.788 | held |  | 2, 2, 2 |
| O 12 | 1.136 | 5.341 | −3.423 | held |  | 2, 2, 2 |
| O 13 | 3.721 | 0.995 | −2.994 | held |  | 2, 2, 2 |
| O 14 | 2.927 | 3.477 | −2.923 | held |  | 2, 2, 2 |
| O 15 | 0.384 | 7.742 | −2.296 | held |  | 2, 2, 2 |
| O 16 | 2.973 | 6.825 | −1.800 | held |  | 2, 2, 2 |
| O 17 | 4.764 | 2.736 | −1.231 | held |  | 3, 3, 3 |
| O 18 | 0.873 | 5.415 | −0.542 | held |  | 2, 2, 2 |
| O 19 | 4.773 | 0.440 | 0.598 | held |  | 2, 2, 2 |
| O 20 | 0.599 | 3.215 | 1.269 | held |  | 3, 3, 3 |
| O 21 | 2.467 | 7.204 | 1.718 | held |  | 2, 2, 2 |
| O 22 | −0.039 | 6.522 | 2.156 | held |  | 2, 2, 2 |
| O 23 | 2.529 | 2.392 | 2.741 | held |  | 2, 2, 2 |
| O 24 | 1.847 | 4.912 | 2.974 | held |  | 2, 2, 2 |
| O 25 | 4.496 | 0.450 | 3.272 | held |  | 2, 2, 2 |
| O 26 | 0.157 | 3.118 | 3.889 | held |  | 2, 2, 2 |
| O 27 | 1.620 | 7.283 | 4.147 | held |  | 2, 2, 2 |
| O 28 | 3.088 | 1.806 | 5.390 | 0.046 | −0.007 | 2, 2, 2 |
| O 29 | 4.785 | 5.867 | 5.736 | 0.202 | +0.132 | 2, 2, 2 |
| O 30 | 0.593 | 0.425 | 6.243 | 0.051 | −0.022 | 2, 2, 2 |
| O 31 | 2.727 | 4.159 | 6.573 | 0.067 | +0.043 | 2, 2, 2 |
| O 32 | 2.305 | 6.943 | 6.898 | 0.185 | +0.006 | 2, 2, 2 |
| O 33 | 4.687 | 2.586 | 7.377 | 0.060 | −0.055 | 2, 2, 2 |
| O 34 | 2.199 | 1.846 | 7.823 | 0.015 | +0.002 | 2, 2, 2 |
| O 35 | 4.078 | 5.884 | 8.588 | 0.161 | +0.143 | 3, 2, 2 |
| O 36 | 0.218 | 0.445 | 8.894 | 0.108 | −0.059 | 2, 2, 2 |
| Si 37 | 4.472 | 4.738 | −7.710 | 0.153 | +0.015 | 4, 4, 4 |
| Si 38 | 1.993 | 0.240 | −7.080 | 0.126 | +0.101 | 4, 4, 4 |
| Si 39 | 1.970 | 3.325 | −6.898 | 0.151 | +0.047 | 4, 4, 4 |
| Si 40 | 4.166 | 7.128 | −5.853 | 0.121 | +0.018 | 4, 4, 4 |
| Si 41 | 1.675 | 3.892 | −3.880 | held |  | 4, 4, 4 |
| Si 42 | 3.835 | 7.695 | −2.864 | held |  | 4, 4, 4 |
| Si 43 | 4.220 | 2.512 | −2.741 | held |  | 4, 4, 4 |
| Si 44 | 3.966 | 7.818 | 1.880 | held |  | 4, 4, 4 |
| Si 45 | 1.266 | 3.421 | 2.731 | held |  | 4, 4, 4 |
| Si 46 | 1.466 | 6.466 | 2.752 | held |  | 4, 4, 4 |
| Si 47 | 3.185 | 2.622 | 6.785 | 0.039 | −0.009 | 4, 4, 4 |
| Si 48 | 0.675 | 1.297 | 7.627 | 0.061 | −0.045 | 4, 4, 4 |
| Ge 49 | 1.315 | 6.275 | −1.946 | held |  | 4, 4, 4 |
| Ge 50 | 3.830 | 1.947 | 3.830 | held |  | 4, 4, 4 |
| Ge 51 | 0.975 | 7.178 | 5.752 | 0.096 | +0.038 | 4, 4, 4 |
| Ge 52 | 3.550 | 5.648 | 6.965 | 0.159 | +0.114 | 4, 4, 4 |
| Sn 53 | 1.586 | 6.424 | −9.666 | 0.133 | −0.117 | 3, 2, 2 |
| Sn 54 | 1.301 | 1.603 | −0.124 | held |  | 3, 3, 3 |
| Sn 55 | 4.177 | 4.420 | 0.108 | held |  | 3, 3, 3 |
| Sn 56 | 3.165 | 7.542 | 9.392 | 0.479 | −0.391 | 3, 2, 2 |

These are the cut slab's bonds that have an atom within 2 Å of the outermost ones, with the same pairs of atoms after relaxing.

| Bond | Count | Mean and range as cut (Å) | Relaxed (Å) |
| --- | --- | --- | --- |
| Ge–O | 1 | 1.740 (1.74) | 1.723 (1.72) |
| Si–O | 11 | 1.622 (1.58 to 1.65) | 1.623 (1.59 to 1.64) |
| Sn–O | 4 | 2.129 (2.03 to 2.23) | 2.029 (2.01 to 2.06) |

The surface stress f is the face's pull on the crystal along it. VASP printed these stresses for the slab's lowest point and then for the crystal, where a negative one is tension. x and y are those of the coordinates above, in which the surface cell's edges are (4.975, 0.000) and (−0.411, 8.219) Å.

```
  Direction    XX          YY          ZZ          XY          YZ          ZX
  in kB      -2.79058    -0.87372    -1.06351    -0.83438     0.07285     0.12484

  Direction    XX          YY          ZZ          XY          YZ          ZX
  in kB      -0.96219    -0.96952    -0.97240     0.05348     0.09392     0.01830
```

With the slab's cell of 1384.0 Å³, and the 791.5 Å³ that its atoms fill in the crystal, f = −0.01 (σ_slab V_slab − σ_crystal V_crystal)/2A in N/m. So f_xx = −0.01 × (−2.791 × 1384.0 − (−0.962) × 791.5)/(2 × 40.89) = 0.38 N/m, and likewise f_yy = 0.05 and f_xy = 0.15. Its principal values are 0.00 and 0.44 N/m. A positive value means that the face would shrink, and each is the mean of the slab's two sides.

At point 2, one step from the lowest, the slab's stress was:

```
  Direction    XX          YY          ZZ          XY          YZ          ZX
  in kB      -2.69433    -0.82378    -1.18299    -0.79955     0.09080     0.04902
```

That step changes a principal value by at most 0.02 N/m.

At the starting geometry the slab's stress on the usual mesh, and then the slab's and the crystal's on the finer mesh, were:

```
  Direction    XX          YY          ZZ          XY          YZ          ZX
  in kB      -2.42023    -0.99263    -2.17043    -0.54961    -0.31909     0.04099

  Direction    XX          YY          ZZ          XY          YZ          ZX
  in kB      -2.49421    -1.04950    -2.02734    -0.55508    -0.29825     0.02943

  Direction    XX          YY          ZZ          XY          YZ          ZX
  in kB      -1.19975    -1.19143    -1.25639     0.04500     0.09511     0.00273
```

There f_xx, f_yy and f_xy are 0.32, 0.07 and 0.10 N/m on the usual mesh, and 0.31, 0.06 and 0.10 on the finer. The largest change of a principal value is 0.01 N/m.

The error bar of this face's principal stresses, in N/m, is 0.019 for the last step and 0.012 for the mesh, which combine as √(0.019² + 0.012²) = 0.022. It leaves out the thickness and the held atoms.

### What the slabs give

| Face | DFT (J/m²) | PET-MAD (J/m²) | Ratio | 2γ in DFT (meV/Å²) |
| --- | --- | --- | --- | --- |
| (001) | 0.454 | 0.427 | 1.06 | 56.7 |

The errors of (001) in J/m² are 0.000 for further relaxation, 0.005 for the thickness, 0.062 for a rearrangement that molecules set off and 0.000 for the mesh, which combine as √(0.000² + 0.005² + 0.062² + 0.000²) = 0.062. The error bars cover further relaxation, the thickness, a rearrangement that molecules set off and the mesh. They don't cover the functional's own error.

The least work that parts the crystal along (001) is that of making two faces, 2γ = 0.908 J/m². A real crack takes more.

### Other orderings of this polymorph

Each of these is ranked in the same way, and the faces below are calculated in DFT. Its indices refer to its own conventional cell, so they needn't name the same plane.

#### F1-1

It stands for 17% of the weight, and its P-1 cell has a = 4.986, b = 8.206 and c = 19.466 Å, α = 95.3°, β = 93.0° and γ = 92.9°. In PET-MAD its faces have (001) 0.431, (011) 0.857, (0 1 −1) 0.909, (1 −1 1) 1.287, (010) 1.340, (012) 1.499, (100) 1.528, (0 1 −3) 1.636, (013) 1.664, (1 0 −1) 1.815 and (0 1 −2) 1.997 J/m².

##### The (001) face of F1-1

The slab has 56 atoms in 1 repeat of the crystal, and as cut is 19.6 Å thick between its outermost atoms, with 14.3 Å of vacuum. Its surface cell is 4.986 by 8.206 Å at 92.9°, with an area of 40.86 Å², and its k-mesh is 4×2×1. The cut breaks 2 Sn–O bonds in each surface cell. For speed the projectors are applied in real space, here and in the crystal's run. Its two sides differ, so a dipole correction is applied, and the energy is the mean of the two. The 27 atoms nearest the middle are held.

The crystal itself is calculated first, in a cell with the same surface vectors and a 4×2×1 mesh, so that errors of the mesh cancel. VASP printed:

```
  FREE ENERGIE OF THE ION-ELECTRON SYSTEM (eV)
  ---------------------------------------------------
  free  energy   TOTEN  =      -603.97372698 eV

  energy  without entropy=     -603.97372698  energy(sigma->0) =     -603.97372698

 POSITION                                       TOTAL-FORCE (eV/Angst)
 -----------------------------------------------------------------------------------
      3.08112      3.41607     11.57329         0.002732     -0.000627      0.002867
      0.90789     -0.18656      8.59918         0.004086      0.006069      0.002157
     -0.21389      5.50354      8.17960         0.006192     -0.007640     -0.007127
      0.81344     -0.70566     12.25698         0.004055      0.002701     -0.001916
      3.77801      6.85292     10.22545        -0.004584     -0.012089     -0.001486
      2.29613      3.94686      9.12411         0.004584      0.012089      0.001486
      2.99302      7.38371      7.77628        -0.002732      0.000627     -0.002867
      0.59196      2.79096     10.75039        -0.004086     -0.006069     -0.002157
      1.30193      5.29624     11.16996        -0.006192      0.007640      0.007127
      0.68641      3.31005      7.09258        -0.004055     -0.002701      0.001916
      3.19031      4.00069      6.67529         0.001668      0.000287     -0.002118
      2.88383      6.79910     12.67428        -0.001668     -0.000287      0.002118
      3.88395      0.92997     11.50982        -0.001786      0.009280     -0.001930
      2.60201      1.67442      7.83975         0.001786     -0.009280      0.001930
      1.60209     -0.05241      6.05046        -0.003127     -0.001539      0.004322
     -0.10224      2.65681     13.29911         0.003127      0.001539     -0.004322
      0.97205      5.36275     13.81323         0.002254      0.008934      0.002588
      0.11598      5.43703      5.53634        -0.002254     -0.008934     -0.002588
      3.75596      0.44756      2.09475        -0.000226     -0.005681     -0.002010
      0.22473      3.05894     18.56980        -0.002098     -0.007138     -0.005594
     -0.21589      0.35903     17.86526        -0.000523      0.000360      0.000537
      0.85468      4.37657      2.63661        -0.002180      0.000416      0.003242
      4.24942      3.52213      0.63080         0.005107     -0.002153     -0.004049
      2.23654     -0.91773     18.71877        -0.005107      0.002153      0.004049
      2.73000      2.15684     17.25482         0.000226      0.005681      0.002010
      0.86330      7.74084      0.77977         0.002098      0.007138      0.005594
      1.71574      2.24536      1.48431         0.000523     -0.000360     -0.000537
      0.23335      6.42321     16.71296         0.002180     -0.000416     -0.003242
      3.14664     -1.08173     16.30408         0.002134     -0.000843     -0.003365
      3.33931      3.68612      3.04549        -0.002134      0.000843      0.003365
      3.90667      5.91597      1.69020         0.007119      0.010391     -0.002158
      2.16747      4.88381     17.65936        -0.007119     -0.010391      0.002158
      0.75049      3.17867     15.73240         0.005854      0.000526      0.002696
      0.33754      7.62111      3.61717        -0.005854     -0.000526     -0.002696
      1.46463      2.23123      4.16927         0.002327      0.000237     -0.003371
      0.03522      0.37316     15.18030        -0.002327     -0.000237      0.003371
     -0.28849      4.60124      6.82206         0.000577     -0.001475      0.002499
      1.37652      6.19854     12.52751        -0.000577      0.001475     -0.002499
     -0.62000      2.44781     11.77659         0.000513      0.002085      0.006058
      2.11985      0.15658      7.57298        -0.000513     -0.002085     -0.006058
      4.29441     -0.62091     11.66440         0.001947      0.002619      0.006035
      2.19154      3.22531      7.68516        -0.001947     -0.002619     -0.006035
     -0.72474      6.94023      8.69455        -0.002425      0.001254      0.000330
      1.81277      3.85955     10.65501         0.002425     -0.001254     -0.000330
     -0.33935     -0.47691     16.45934        -0.001344      0.001787     -0.002891
      1.83920      3.08131      2.89023         0.001344     -0.001787      0.002891
      4.34819      4.38991      2.00040        -0.000561     -0.002967      0.001311
      1.72595      6.40987     17.34917         0.000561      0.002967     -0.001311
     -0.34393      7.46021      2.02170        -0.008894      0.014302      0.012652
      1.43197      3.33957     17.32787         0.008894     -0.014302     -0.012652
     -0.99660      1.80109     18.42814        -0.003850     -0.002504      0.006251
      2.49645      0.80330      0.92143         0.003850      0.002504     -0.006251
      1.46854      1.56352     14.37654        -0.004665      0.000814     -0.000060
      0.03131      1.04088      4.97303         0.004665     -0.000814      0.000060
      1.72972      6.40746      4.75597         0.009114     -0.000052     -0.002216
     -0.64169      4.39232     14.59360        -0.009114      0.000052      0.002216
 -----------------------------------------------------------------------------------
    total drift:                               -0.004436     -0.000878      0.000589
```

Its 56 atoms have −603.9737 eV, or −10.78525 eV each, and its largest force is 0.021 eV/Å. Those leftover forces are taken off the slab's, and the work that they do is added back to its energy, so that only the face moves the atoms.

The slab's point 1:

```
       N       E                     dE             d eps       ncg     rms          rms(c)
DAV:   1    -0.601612176687E+03   -0.60161E+03   -0.65219E-05  3280   0.852E-02    0.302E-01
DAV:   2    -0.601611459118E+03    0.71757E-03   -0.57857E-04  4384   0.237E-01    0.220E-01
DAV:   3    -0.601611242891E+03    0.21623E-03   -0.37497E-03  5144   0.427E-01    0.101E-01
DAV:   4    -0.601611256006E+03   -0.13116E-04   -0.12194E-03  5520   0.309E-01    0.499E-02
DAV:   5    -0.601611266383E+03   -0.10377E-04   -0.14748E-04  4144   0.628E-02
   1 F= -.60161127E+03 E0= -.60161127E+03  d E =-.710910E-17

  FREE ENERGIE OF THE ION-ELECTRON SYSTEM (eV)
  ---------------------------------------------------
  free  energy   TOTEN  =      -601.61126638 eV

  energy  without entropy=     -601.61126638  energy(sigma->0) =     -601.61126638

 dipolmoment           0.000000      0.000000      0.075975 electrons x Angstroem

 POSITION                                       TOTAL-FORCE (eV/Angst)
 -----------------------------------------------------------------------------------
     -0.00605      5.41646      7.82025         0.027428      0.078565     -0.080974
      1.18370      8.03076      8.38479        -0.014997     -0.103816     -0.158539
      3.04759      4.13899      9.03220         0.005293      0.030612     -0.056313
      0.57017      3.39065      9.47324        -0.027094      0.019895     -0.050227
      2.94187      7.46726     10.20450        -0.017409     -0.001118     -0.040761
      2.51955      1.73468     10.04944         0.019031      0.044141     -0.056429
     -0.24565      5.61111     10.48661         0.010639     -0.049782     -0.105915
      0.45424      8.10620     10.94879        -0.003115      0.013390     -0.016951
      2.26578      3.92529     11.49639         0.018852      0.006666     -0.064866
      3.80141      6.86214     12.60547        -0.001819     -0.021438     -0.018948
      0.59196      2.79096     13.13442        -0.056959     -0.011488      0.069572
      1.30193      5.29624     13.55399         0.040036     -0.018700     -0.027303
      3.88395      0.92997     13.89385        -0.022355      0.049283      0.019258
      3.08112      3.41607     13.95732        -0.023749      0.047524     -0.084053
      0.40162      7.48973     14.64101         0.037173     -0.007303      0.058277
      2.88383      6.79910     15.05831         0.009288     -0.015172     -0.036380
     -0.10224      2.65681     15.68314        -0.003222      0.008528     -0.000114
      0.97206      5.36275     16.19726         0.006297      0.004380     -0.000500
      0.03522      0.37316     17.56433        -0.000976     -0.002925      0.007473
      0.75049      3.17867     18.11643         0.000865      0.004839      0.001473
      2.73483      7.11366     18.68811        -0.005567      0.001731     -0.002128
      0.23335      6.42321     19.09699         0.005121      0.006766      0.007853
      2.73000      2.15684     19.63885        -0.001520      0.009986     -0.038222
      2.16747      4.88381     20.04339        -0.008241     -0.011844     -0.013280
      4.77021      0.35903     20.24929        -0.023759      0.026207      0.023801
      0.22473      3.05894     20.95383        -0.022018     -0.026106      0.013697
      1.82472      7.27765     21.10280         0.030982     -0.017582      0.176018
      3.19738      1.67942     22.35249        -0.004273      0.017288      0.138822
     -0.05662      5.83202     22.58884        -0.023005     -0.033850      0.057271
      0.72163      0.36813     23.21507        -0.005100      0.030594      0.078862
      2.89298      4.08164     23.43164        -0.009595      0.024242      0.078943
      2.44225      6.84082     23.84258         0.054022     -0.023860      0.024462
      4.81118      2.52102     24.32390         0.005652     -0.008416      0.063897
      2.31733      1.81863     24.78139         0.002273      0.016213      0.049000
      4.29747      5.79630     25.44237        -0.004038      0.007581      0.072243
      0.35722      0.39675     25.87011        -0.018807      0.017507     -0.002278
      4.58562      4.66117      9.17879         0.038882      0.027231      0.184173
      2.06079      0.19560      9.87905         0.061261     -0.084381      0.107868
      2.08325      3.27774     10.02738        -0.013988     -0.025873      0.118360
      4.23430      7.03017     11.06389        -0.043988      0.045442      0.028180
      1.81277      3.85955     13.03904        -0.078648     -0.073008     -0.029622
      3.88260      7.57447     14.04843         0.064814      0.036972     -0.017161
      4.36611      2.44781     14.16062         0.049129     -0.041678     -0.004161
      1.37652      6.19854     14.91154        -0.029046      0.040870     -0.001298
      4.23494      7.71847     18.84337        -0.005460      0.013378     -0.005094
      1.72595      6.40987     19.73320        -0.003800     -0.020703      0.046427
      3.31365      2.54754     23.72318         0.024737     -0.061236     -0.185576
      0.80242      1.24808     24.59654        -0.015903     -0.060790     -0.117535
      1.43197      3.33957     19.71190         0.049109     -0.020069     -0.014661
      3.98950      1.80109     20.81217        -0.022784      0.005293     -0.123421
      1.12837      7.12416     22.68979         0.071402      0.040728     -0.135804
      3.71792      5.56727     23.83505        -0.101667      0.086727     -0.046516
      1.55322      6.49832      7.14597        -0.036061      0.017956      0.216096
      1.46854      1.56352     16.76057        -0.002465      0.000419     -0.000432
      4.34442      4.39232     16.97763        -0.004924     -0.006942      0.001435
      3.36511      7.39148     26.34410         0.024067     -0.032876     -0.107996
 -----------------------------------------------------------------------------------
    total drift:                               -0.034979     -0.002434      0.009070
```

The slab's point 2, which is its lowest:

```
       N       E                     dE             d eps       ncg     rms          rms(c)
DAV:   1    -0.601626776801E+03   -0.60163E+03   -0.70219E-04  5016   0.200E-01    0.634E-02
DAV:   2    -0.601626825133E+03   -0.48332E-04   -0.56792E-05  3264   0.829E-02    0.484E-02
DAV:   3    -0.601626788789E+03    0.36344E-04   -0.23382E-04  4224   0.205E-01    0.188E-02
DAV:   4    -0.601626802302E+03   -0.13512E-04   -0.10434E-04  4104   0.575E-02    0.190E-02
DAV:   5    -0.601626797265E+03    0.50362E-05   -0.10231E-05  2680   0.427E-02
   1 F= -.60162680E+03 E0= -.60162680E+03  d E =-.486605E-22

  FREE ENERGIE OF THE ION-ELECTRON SYSTEM (eV)
  ---------------------------------------------------
  free  energy   TOTEN  =      -601.62679727 eV

  energy  without entropy=     -601.62679727  energy(sigma->0) =     -601.62679727

 dipolmoment           0.000000      0.000000      0.073329 electrons x Angstroem

 POSITION                                       TOTAL-FORCE (eV/Angst)
 -----------------------------------------------------------------------------------
     -0.01089      5.43077      7.83013         0.000293     -0.017913      0.006868
      1.18695      8.01203      8.38245        -0.002715     -0.004466      0.015675
      3.03464      4.16492      9.03626        -0.007391      0.011630     -0.000432
      0.56007      3.39899      9.47714        -0.010381      0.004530      0.002065
      2.94321      7.47523     10.20495        -0.010992     -0.000274     -0.008739
      2.52040      1.74366     10.01841         0.002698     -0.011063     -0.003008
     -0.24165      5.62399     10.49090         0.011523     -0.008209     -0.011775
      0.45391      8.12341     10.94669         0.012877      0.004267     -0.001914
      2.26795      3.92054     11.49658         0.005912      0.011476     -0.007293
      3.80228      6.86611     12.60435        -0.003478     -0.008664     -0.011141
      0.59196      2.79096     13.13442        -0.056673     -0.007705      0.068260
      1.30193      5.29624     13.55399         0.044937     -0.022379     -0.040710
      3.88395      0.92997     13.89385        -0.023541      0.059726      0.023953
      3.08112      3.41607     13.95732        -0.024589      0.051649     -0.082063
      0.40162      7.48973     14.64101         0.039051     -0.010425      0.059595
      2.88383      6.79910     15.05831         0.013095     -0.018087     -0.043328
     -0.10224      2.65681     15.68314        -0.002471      0.009236      0.000811
      0.97206      5.36275     16.19726         0.007775      0.005353     -0.002793
      0.03522      0.37316     17.56433        -0.000922     -0.004231      0.008331
      0.75049      3.17867     18.11643         0.001541      0.005396     -0.001073
      2.73483      7.11366     18.68811        -0.006983      0.001362      0.001014
      0.23335      6.42321     19.09699         0.006985      0.007133      0.013242
      2.73000      2.15684     19.63885        -0.000310      0.007263     -0.036679
      2.16747      4.88381     20.04339        -0.007190     -0.005677     -0.012602
      4.77021      0.35903     20.24929        -0.026287      0.021836      0.023104
      0.22473      3.05894     20.95383        -0.021785     -0.025342      0.008248
      1.82472      7.27765     21.10280         0.050757     -0.024668      0.104456
      3.19778      1.68139     22.35454         0.003826     -0.003174     -0.009889
     -0.04591      5.82285     22.60895         0.005960      0.007992      0.005000
      0.72249      0.36915     23.20845        -0.003126      0.001916     -0.008944
      2.88335      4.08441     23.45105         0.008690      0.015116     -0.001530
      2.45240      6.85179     23.83972        -0.000517      0.002058     -0.010448
      4.81016      2.52346     24.32313        -0.002080     -0.000284     -0.002624
      2.31579      1.81574     24.78022        -0.002580     -0.001847      0.001941
      4.28296      5.79496     25.45843        -0.013575      0.003513     -0.001274
      0.34448      0.39608     25.85727        -0.001563     -0.002960     -0.006439
      4.58008      4.67446      9.18772         0.010085     -0.000147     -0.013258
      2.06171      0.19969      9.87256        -0.006060     -0.005295     -0.028287
      2.07569      3.28357     10.02612        -0.003764     -0.001802     -0.009926
      4.23636      7.04451     11.06482        -0.002030     -0.001784      0.008983
      1.81277      3.85955     13.03904        -0.076078     -0.087158     -0.014852
      3.88260      7.57447     14.04843         0.066031      0.059612      0.010493
      4.36611      2.44781     14.16062         0.047515     -0.042468     -0.000782
      1.37652      6.19854     14.91154        -0.030794      0.042804      0.005017
      4.23494      7.71847     18.84337        -0.006138      0.018299     -0.006491
      1.72595      6.40987     19.73320         0.000196     -0.029918      0.034457
      3.31243      2.54838     23.72228        -0.000465     -0.001865      0.014910
      0.79951      1.24758     24.58869         0.004430     -0.003758      0.011851
      1.43197      3.33957     19.71190         0.044340     -0.022589     -0.008441
      3.98950      1.80109     20.81217        -0.031300      0.007875     -0.077446
      1.13209      7.12507     22.68814        -0.005679     -0.005379      0.011109
      3.71631      5.56782     23.84580        -0.010495      0.023327      0.011355
      1.62847      6.43646      7.22432         0.016143      0.004537      0.024882
      1.46854      1.56352     16.76057         0.001851      0.001049     -0.001669
      4.34442      4.39232     16.97763        -0.009130     -0.008211      0.004450
      3.33446      7.40562     26.31653         0.004570     -0.001214     -0.014223
 -----------------------------------------------------------------------------------
    total drift:                               -0.054931     -0.005157     -0.017755
```

The whole job in r²SCAN+rVV10, with the crystal's run, took 66 minutes on a machine with 16 CPU cores. For each point the relaxation's driver returned the following. Its force is the largest on a free atom, after the crystal's are taken off.

| Point | Energy (eV) | Work added back (eV) | Largest force (eV/Å) | Surface energy (J/m²) | Expected further fall (J/m²) | Electronic cycles |
| --- | --- | --- | --- | --- | --- | --- |
| 1 | −601.6113 | −0.0032 | 0.223 | 0.4625 | 0.0026 | 5 |
| 2 | −601.6268 | −0.0030 | 0.028 | 0.4595 | 0.0001 | 5 |

At the lowest point, γ = (E_slab + W − N e_crystal)/2A = (−601.6268 + (−0.0030) − 56 × (−10.78525))/(2 × 40.86) = 0.02868 eV/Å², or 0.460 J/m². PET-MAD gave 0.431. The largest force on a held atom is 0.12 eV/Å. The relaxation ends here, since the forces on free atoms are under 0.04 eV/Å.

To test the thickness, the same cut is relaxed in PET-MAD with more repeats and a deeper skin of free atoms, in the cut's own symmetry. It returned:

| Atoms | Thickness (Å) | Energy (eV) | Crystal's energy per atom (eV) | γ (J/m²) |
| --- | --- | --- | --- | --- |
| 56 | 19.57 | −451.9405 | −8.109633 | 0.4311 |
| 112 | 38.92 | −906.0986 | −8.109633 | 0.4274 |
| 168 | 58.27 | −1360.2376 | −8.109633 | 0.4275 |

Once relaxed it has Sn and O outermost on top and Sn below. The atom that moved most is Sn 56, by 0.46 Å. The atoms are numbered in the order of VASP's output. In the table x and y lie in the face and z is the height above the slab's middle, all in Å. The move is from the atom's place in the crystal, and a positive outward move is away from the middle. Neighbours are counted out to the bonds' cutoffs.

| Atom | x | y | z | Move | Outward | Neighbours in the crystal, as cut and relaxed |
| --- | --- | --- | --- | --- | --- | --- |
| O 1 | −0.011 | 5.431 | −9.093 | 0.156 | +0.090 | 2, 2, 2 |
| O 2 | 1.187 | 8.012 | −8.541 | 0.141 | +0.052 | 3, 2, 2 |
| O 3 | 3.035 | 4.165 | −7.887 | 0.227 | +0.023 | 2, 2, 2 |
| O 4 | 0.560 | 3.399 | −7.446 | 0.155 | −0.001 | 2, 2, 2 |
| O 5 | 2.943 | 7.475 | −6.718 | 0.113 | −0.045 | 2, 2, 2 |
| O 6 | 2.520 | 1.744 | −6.905 | 0.232 | +0.205 | 2, 2, 2 |
| O 7 | −0.242 | 5.624 | −6.432 | 0.143 | +0.073 | 2, 2, 2 |
| O 8 | 0.454 | 8.123 | −5.977 | 0.127 | +0.037 | 2, 2, 2 |
| O 9 | 2.268 | 3.921 | −5.427 | 0.040 | +0.012 | 2, 2, 2 |
| O 10 | 3.802 | 6.866 | −4.319 | 0.028 | +0.005 | 2, 2, 2 |
| O 11 | 0.592 | 2.791 | −3.789 | held |  | 2, 2, 2 |
| O 12 | 1.302 | 5.296 | −3.369 | held |  | 2, 2, 2 |
| O 13 | 3.884 | 0.930 | −3.029 | held |  | 2, 2, 2 |
| O 14 | 3.081 | 3.416 | −2.966 | held |  | 2, 2, 2 |
| O 15 | 0.402 | 7.490 | −2.282 | held |  | 2, 2, 2 |
| O 16 | 2.884 | 6.799 | −1.865 | held |  | 2, 2, 2 |
| O 17 | −0.102 | 2.657 | −1.240 | held |  | 3, 3, 3 |
| O 18 | 0.972 | 5.363 | −0.726 | held |  | 2, 2, 2 |
| O 19 | 0.035 | 0.373 | 0.641 | held |  | 2, 2, 2 |
| O 20 | 0.750 | 3.179 | 1.193 | held |  | 3, 3, 3 |
| O 21 | 2.735 | 7.114 | 1.765 | held |  | 2, 2, 2 |
| O 22 | 0.233 | 6.423 | 2.174 | held |  | 2, 2, 2 |
| O 23 | 2.730 | 2.157 | 2.716 | held |  | 2, 2, 2 |
| O 24 | 2.167 | 4.884 | 3.120 | held |  | 2, 2, 2 |
| O 25 | 4.770 | 0.359 | 3.326 | held |  | 2, 2, 2 |
| O 26 | 0.225 | 3.059 | 4.031 | held |  | 2, 2, 2 |
| O 27 | 1.825 | 7.278 | 4.179 | held |  | 2, 2, 2 |
| O 28 | 3.198 | 1.681 | 5.431 | 0.037 | −0.010 | 2, 2, 2 |
| O 29 | −0.046 | 5.823 | 5.686 | 0.160 | +0.096 | 2, 2, 2 |
| O 30 | 0.722 | 0.369 | 6.285 | 0.035 | −0.009 | 2, 2, 2 |
| O 31 | 2.883 | 4.084 | 6.528 | 0.042 | +0.027 | 2, 2, 2 |
| O 32 | 2.452 | 6.852 | 6.916 | 0.152 | +0.011 | 2, 2, 2 |
| O 33 | 4.810 | 2.523 | 7.400 | 0.049 | −0.047 | 2, 2, 2 |
| O 34 | 2.316 | 1.816 | 7.857 | 0.007 | +0.001 | 2, 2, 2 |
| O 35 | 4.283 | 5.795 | 8.535 | 0.115 | +0.108 | 3, 2, 2 |
| O 36 | 0.344 | 0.396 | 8.934 | 0.109 | −0.046 | 2, 2, 2 |
| Si 37 | 4.580 | 4.674 | −7.736 | 0.140 | +0.018 | 4, 4, 4 |
| Si 38 | 2.062 | 0.200 | −7.051 | 0.111 | +0.084 | 4, 4, 4 |
| Si 39 | 2.076 | 3.284 | −6.897 | 0.137 | +0.043 | 4, 4, 4 |
| Si 40 | 4.236 | 7.045 | −5.858 | 0.108 | +0.014 | 4, 4, 4 |
| Si 41 | 1.813 | 3.860 | −3.884 | held |  | 4, 4, 4 |
| Si 42 | 3.883 | 7.574 | −2.875 | held |  | 4, 4, 4 |
| Si 43 | 4.366 | 2.448 | −2.763 | held |  | 4, 4, 4 |
| Si 44 | 1.377 | 6.199 | −2.012 | held |  | 4, 4, 4 |
| Si 45 | 4.235 | 7.718 | 1.920 | held |  | 4, 4, 4 |
| Si 46 | 1.726 | 6.410 | 2.810 | held |  | 4, 4, 4 |
| Si 47 | 3.312 | 2.548 | 6.799 | 0.027 | −0.012 | 4, 4, 4 |
| Si 48 | 0.800 | 1.248 | 7.665 | 0.048 | −0.035 | 4, 4, 4 |
| Ge 49 | 1.432 | 3.340 | 2.789 | held |  | 4, 4, 4 |
| Ge 50 | 3.990 | 1.801 | 3.889 | held |  | 4, 4, 4 |
| Ge 51 | 1.132 | 7.125 | 5.765 | 0.080 | +0.033 | 4, 4, 4 |
| Ge 52 | 3.716 | 5.568 | 6.922 | 0.137 | +0.090 | 4, 4, 4 |
| Sn 53 | 1.628 | 6.436 | −9.699 | 0.135 | −0.084 | 3, 2, 2 |
| Sn 54 | 1.469 | 1.564 | −0.163 | held |  | 3, 3, 3 |
| Sn 55 | 4.344 | 4.392 | 0.054 | held |  | 3, 3, 3 |
| Sn 56 | 3.334 | 7.406 | 9.393 | 0.463 | −0.390 | 3, 2, 2 |

These are the cut slab's bonds that have an atom within 2 Å of the outermost ones, with the same pairs of atoms after relaxing.

| Bond | Count | Mean and range as cut (Å) | Relaxed (Å) |
| --- | --- | --- | --- |
| Ge–O | 1 | 1.742 (1.74) | 1.724 (1.72) |
| Si–O | 12 | 1.621 (1.58 to 1.65) | 1.622 (1.59 to 1.64) |
| Sn–O | 4 | 2.132 (2.03 to 2.23) | 2.027 (2.00 to 2.06) |

#### F1-127

It stands for 13% of the weight, and its P1 cell has a = 4.969, b = 8.223 and c = 19.441 Å, α = 95.5°, β = 93.2° and γ = 92.9°. In PET-MAD its faces have (001) 0.443, (0 1 −1) 0.890, (011) 0.933, (010) 1.230, (1 −1 1) 1.272, (013) 1.497, (0 1 −3) 1.602, (100) 1.628, (1 0 −1) 1.704, (012) 1.843 and (0 1 −2) 1.887 J/m².

##### The (001) face of F1-127

The slab has 56 atoms in 1 repeat of the crystal, and as cut is 19.5 Å thick between its outermost atoms, with 14.3 Å of vacuum. Its surface cell is 4.969 by 8.223 Å at 92.9°, with an area of 40.81 Å², and its k-mesh is 4×2×1. The cut breaks 2 Sn–O bonds in each surface cell. For speed the projectors are applied in real space, here and in the crystal's run. Its two sides differ, so a dipole correction is applied, and the energy is the mean of the two. The 26 atoms nearest the middle are held.

The crystal itself is calculated first, in a cell with the same surface vectors and a 4×2×1 mesh, so that errors of the mesh cancel. VASP printed:

```
  FREE ENERGIE OF THE ION-ELECTRON SYSTEM (eV)
  ---------------------------------------------------
  free  energy   TOTEN  =      -603.82132377 eV

  energy  without entropy=     -603.82132377  energy(sigma->0) =     -603.82132377

 POSITION                                       TOTAL-FORCE (eV/Angst)
 -----------------------------------------------------------------------------------
      3.98973      5.45845      1.94052        -0.015360     -0.007929     -0.019830
      0.93006     -0.13197     18.36264         0.010365      0.000236     -0.011015
     -0.09639      5.38665     17.77552        -0.004092      0.000481      0.002667
      1.73409      1.32702      2.54262        -0.016728     -0.003867     -0.018597
      0.07200      0.39986      0.60110         0.000671      0.011235      0.018935
      2.30293      3.92514     18.71654        -0.004740     -0.003087      0.013819
      3.30207     -0.90509     17.25344        -0.007872      0.008246     -0.002903
      1.63144      4.60306      0.88147         0.003422      0.009225     -0.003123
      2.10306      7.15454      1.38240         0.014253     -0.006737     -0.007565
      0.71346      3.22506     16.65769         0.007217     -0.000381      0.002222
      3.20328      3.95301     16.27095         0.002917      0.001628      0.003647
      4.31130      0.45531      3.08100        -0.005468      0.005418      0.010842
      4.63756      2.75092      1.69081         0.011534     -0.022040      0.008068
      2.63877      1.63151     17.45404        -0.002435     -0.005261     -0.002551
      1.40438     -0.06407     15.74400         0.004877     -0.001109      0.003083
      0.92947      4.48190      3.65877        -0.010071      0.001742      0.006958
      1.84934      7.20352      4.28457        -0.027923     -0.003480     -0.000679
      0.13104      5.36467     15.10213         0.002520      0.001986     -0.002506
      3.68120      0.17858     11.59212        -0.000648      0.000390      0.000376
      1.26687      4.93299      8.74064         0.004590     -0.003667     -0.009645
      0.63235      2.23390      8.17133         0.013497      0.005196     -0.010372
      1.00820      4.26481     12.26524        -0.000557      0.003165      0.002547
     -0.67420      3.58092     10.29268        -0.007943      0.000391      0.001377
      2.96877      0.71645      9.13304        -0.000692      0.000757     -0.001482
      3.63615      4.15881      7.62211        -0.000428      0.005722     -0.008451
      1.19946     -0.41733     10.71633         0.000219      0.000044      0.001681
      1.92167      2.07201     11.18326         0.004835      0.000682      0.000612
      1.41149      0.05669      7.05576        -0.002918      0.001882     -0.002789
      3.90063      0.82494      6.68841        -0.002042      0.001507      0.000871
      3.47095      3.59772     12.72993         0.001321     -0.000393      0.001725
     -0.88353      5.91221     11.50542        -0.005928     -0.000481     -0.003430
      2.95978      6.68735      7.80378        -0.005008     -0.000043     -0.001748
      1.71571      4.96761      6.11990         0.002956     -0.002941      0.004363
      0.54990     -0.57061     13.27679         0.002231      0.000466      0.002053
      1.56294      2.13637     13.82794         0.003032      0.000662      0.000665
      0.85224      2.19386      5.49586        -0.002053     -0.002284      0.004861
     -0.25112      4.53066     16.39234         0.001168      0.000362     -0.002101
      2.05567      0.14235     17.21448         0.007586     -0.002758      0.003125
      0.21184      1.25282      1.97163         0.006935      0.011306     -0.018906
      2.21020      3.17872     17.28269        -0.000604     -0.002979      0.001685
      2.77471      5.76750      0.89424         0.000492      0.007089     -0.001636
      0.46004      1.37206      6.79288        -0.000292     -0.003229     -0.001000
      1.97733      2.97149     12.54668        -0.002270      0.000040     -0.003812
      0.00955     -0.77895     11.76343         0.000858      0.002932     -0.003066
      2.38190      5.19557      7.57938        -0.006306     -0.001179      0.003108
     -0.50600      4.35761     11.70287         0.005633     -0.002868      0.004262
      2.91014      0.01694      7.67902        -0.002145      0.002856     -0.001858
      2.43481      0.63943     10.65177        -0.005071      0.001326      0.002910
      2.67828     -0.14019      2.88060        -0.022188     -0.004748      0.001915
      0.34452      4.31823      2.02778        -0.001695      0.015873     -0.003826
     -0.34771     -1.32804     18.32687         0.027878      0.008540      0.005730
     -0.01784      3.74447      8.70417         0.012738     -0.028242      0.022908
      2.39100      3.30707      4.76190        -0.004014     -0.004697      0.001306
     -0.02768      1.12608     14.60105         0.009242      0.003930     -0.000446
      1.64965      6.50835     14.37353        -0.000687     -0.002512      0.001507
      0.25686      6.13438      4.98440         0.005188      0.001597      0.003507
 -----------------------------------------------------------------------------------
    total drift:                               -0.007695     -0.006618     -0.016743
```

Its 56 atoms have −603.8213 eV, or −10.78252 eV each, and its largest force is 0.039 eV/Å. Those leftover forces are taken off the slab's, and the work that they do is added back to its energy, so that only the face moves the atoms.

The slab's point 1:

```
       N       E                     dE             d eps       ncg     rms          rms(c)
DAV:   1    -0.601397237880E+03   -0.60140E+03   -0.10942E-05  2560   0.650E-02    0.185E-01
DAV:   2    -0.601397139331E+03    0.98549E-04   -0.43004E-05  2920   0.870E-02    0.144E-01
DAV:   3    -0.601397094669E+03    0.44662E-04   -0.11281E-03  5176   0.246E-01    0.506E-02
DAV:   4    -0.601397200113E+03   -0.10544E-03   -0.29772E-04  5432   0.772E-02    0.536E-02
DAV:   5    -0.601397218195E+03   -0.18082E-04   -0.81063E-06  2680   0.414E-02    0.604E-02
DAV:   6    -0.601397062158E+03    0.15604E-03   -0.18503E-04  4104   0.232E-01    0.145E-02
DAV:   7    -0.601397092944E+03   -0.30786E-04   -0.22281E-04  5032   0.730E-02    0.243E-02
DAV:   8    -0.601397124066E+03   -0.31123E-04   -0.15290E-05  2896   0.324E-02    0.210E-02
DAV:   9    -0.601397075828E+03    0.48238E-04   -0.87592E-06  2480   0.864E-02    0.127E-02
DAV:  10    -0.601396953206E+03    0.12262E-03   -0.19292E-04  3888   0.215E-01    0.221E-02
DAV:  11    -0.601397021477E+03   -0.68271E-04   -0.86746E-05  3760   0.522E-02    0.243E-02
DAV:  12    -0.601397017195E+03    0.42817E-05   -0.93243E-06  2720   0.416E-02
   1 F= -.60139702E+03 E0= -.60139702E+03  d E =-.228682E-20

  FREE ENERGIE OF THE ION-ELECTRON SYSTEM (eV)
  ---------------------------------------------------
  free  energy   TOTEN  =      -601.39701720 eV

  energy  without entropy=     -601.39701720  energy(sigma->0) =     -601.39701720

 dipolmoment           0.000000      0.000000      0.018796 electrons x Angstroem

 POSITION                                       TOTAL-FORCE (eV/Angst)
 -----------------------------------------------------------------------------------
      1.87543      4.08559      7.83539         0.030875      0.057010     -0.041435
      2.77139      6.81601      8.43480        -0.026544     -0.085687     -0.139126
     -0.06057      2.78627      9.05307        -0.008203      0.029498     -0.064660
      2.43812      2.00246      9.43589        -0.015739      0.032607     -0.082872
      4.63662      6.05376     10.00352        -0.041780      0.019808     -0.075202
      4.40707      0.39312     10.09503         0.003888      0.020959     -0.069890
      1.68157      4.19781     10.51273         0.011133     -0.043754     -0.112663
      2.27981      6.90515     11.06345         0.022601      0.016797     -0.058410
      4.03559      2.60240     11.50764         0.010244     -0.010316     -0.108844
      0.40694      5.49761     12.66579         0.000053     -0.013936     -0.063353
      2.27472      1.48868     13.09443        -0.032526      0.004304      0.048234
      2.99693      3.97802     13.56136         0.033940     -0.020813     -0.021445
      0.19173      7.81822     13.88352        -0.007040      0.042418      0.033236
      4.75645      2.08459     13.97021        -0.000119      0.020517     -0.008962
      2.08346      6.17082     14.64334         0.016591     -0.007409      0.026422
      4.54621      5.50373     15.10802         0.008265     -0.013030     -0.004810
      1.62516      1.33540     15.65489         0.006877      0.006093      0.022073
      2.63820      4.04238     16.20604         0.000358     -0.003676      0.007068
      1.20630      7.27068     17.48023        -0.006508     -0.004146      0.021654
      2.47964      1.84194     18.12210         0.008303     -0.005705      0.016857
      4.27854      5.85902     18.64904        -0.013899      0.016108      0.035204
      1.78872      5.13107     19.03578         0.002512      0.022056      0.009453
      4.37732      1.00092     19.63154         0.008406     -0.021982      0.024283
      3.71403      3.53752     19.83213         0.000011     -0.057762     -0.034733
      0.97886      7.29266     20.15362        -0.027246      0.034464      0.073214
      2.00531      1.77404     20.74074         0.023039     -0.014251     -0.030820
      3.37614      5.81404     21.10239        -0.023054      0.016821      0.109189
      0.07663      0.43862     22.30248         0.003582      0.033222      0.118103
      1.73812      4.53826     22.68933         0.000603      0.000164      0.022544
      2.14981      7.11000     23.11445         0.020071      0.006719      0.072764
      4.70446      2.75672     23.50847         0.009394     -0.045139      0.076991
      4.11157      5.49308     23.62706         0.012533     -0.013675      0.035053
      1.83058      1.31269     24.19715         0.004224     -0.014510      0.038924
      4.42906      0.38826     24.79804         0.004569     -0.000947      0.037395
      0.92502      4.59653     25.47819         0.001005      0.036409      0.057852
      1.88035      7.28793     26.01333        -0.031803      0.004214      0.001364
      1.48122      3.29210      9.17167         0.045929      0.040839      0.162316
      3.39397      7.11880      9.88428         0.042472     -0.079952      0.070946
      3.93552      1.93223     10.03896        -0.016541      0.011637      0.164861
      3.51007      2.54544     13.02987        -0.030348     -0.058885      0.019552
      0.56926      6.26362     14.08096         0.012898      0.029693     -0.059879
      1.08481      1.12706     14.14152         0.009641     -0.016733     -0.030136
      3.05258      4.87750     14.92478        -0.009062      0.016675     -0.024308
      0.82413      6.43667     18.77044         0.009135     -0.016047     -0.035641
      3.13093      2.04836     19.59257        -0.002888      0.031905     -0.020033
      3.28546      5.08473     19.66079         0.000453     -0.056475      0.068482
      2.84726      5.72790     22.62758         0.018372      0.003114     -0.126363
      0.29560      1.25493     23.68763         0.008978     -0.005411     -0.171159
      1.01485      5.70211     11.05857        -0.042095     -0.020099      0.108902
      0.72754      0.57797     20.70496         0.024915      0.049339     -0.088098
      0.44184      4.31436     23.84597        -0.024099      0.101741     -0.061964
      2.35253      8.08599     24.56312        -0.005317     -0.086448     -0.083182
      3.39107      5.28630      7.26194        -0.038708      0.034403      0.234049
      3.13777      0.20186     16.75163         0.002590      0.002052     -0.018807
      1.04758      3.03209     16.97915         0.006696     -0.004531     -0.017190
      0.23238      6.21373     26.48906        -0.021640     -0.020268     -0.062997
 -----------------------------------------------------------------------------------
    total drift:                               -0.005671     -0.036635     -0.017220
```

The slab's point 2, which is its lowest:

```
       N       E                     dE             d eps       ncg     rms          rms(c)
DAV:   1    -0.597817658132E+03   -0.59782E+03   -0.57561E+02  4888   0.106E+02    0.450E+00
DAV:   2    -0.601235836326E+03   -0.34182E+01   -0.33944E+01  5832   0.312E+01    0.203E+00
DAV:   3    -0.601415838410E+03   -0.18000E+00   -0.19283E+00  6000   0.742E+00    0.136E+00
DAV:   4    -0.601421756269E+03   -0.59179E-02   -0.18643E-01  6040   0.220E+00    0.119E+00
DAV:   5    -0.601415029757E+03    0.67265E-02   -0.27844E-02  5944   0.151E+00    0.815E-01
DAV:   6    -0.601412190522E+03    0.28392E-02   -0.29063E-02  5808   0.250E+00    0.225E-01
DAV:   7    -0.601413515356E+03   -0.13248E-02   -0.13366E-02  6000   0.601E-01    0.223E-01
DAV:   8    -0.601413351451E+03    0.16390E-03   -0.15231E-03  6032   0.204E-01    0.188E-01
DAV:   9    -0.601413444315E+03   -0.92864E-04   -0.12795E-04  4280   0.118E-01    0.170E-01
DAV:  10    -0.601413171208E+03    0.27311E-03   -0.88734E-04  5112   0.244E-01    0.803E-02
DAV:  11    -0.601413237670E+03   -0.66462E-04   -0.39087E-04  5816   0.116E-01    0.524E-02
DAV:  12    -0.601413255392E+03   -0.17723E-04   -0.29583E-05  3088   0.464E-02    0.410E-02
DAV:  13    -0.601413204346E+03    0.51046E-04   -0.20850E-05  2504   0.154E-01    0.266E-02
DAV:  14    -0.601413189773E+03    0.14573E-04   -0.16541E-04  3808   0.218E-01
   1 F= -.60141319E+03 E0= -.60141319E+03  d E =-.234163E-20

  FREE ENERGIE OF THE ION-ELECTRON SYSTEM (eV)
  ---------------------------------------------------
  free  energy   TOTEN  =      -601.41318977 eV

  energy  without entropy=     -601.41318977  energy(sigma->0) =     -601.41318977

 dipolmoment           0.000000      0.000000     -0.003696 electrons x Angstroem

 POSITION                                       TOTAL-FORCE (eV/Angst)
 -----------------------------------------------------------------------------------
      1.89559      4.10736      7.85219        -0.007950     -0.012769      0.019319
      2.74917      6.82253      8.41389         0.017125      0.009649      0.018641
     -0.06258      2.80473      9.05121        -0.012835      0.005688      0.011684
      2.43688      2.01708      9.43776        -0.004974      0.002445      0.005951
      4.59463      6.04755      9.99053        -0.009747      0.001585      0.012181
      4.40211      0.39906     10.07193        -0.004266      0.002404     -0.007900
      1.66792      4.21487     10.51808         0.015226      0.001478     -0.016321
      2.23713      6.93671     11.03604         0.013253     -0.001660     -0.004482
      4.03812      2.60256     11.50676        -0.001021      0.007412      0.017838
      0.39656      5.50701     12.66037        -0.008256      0.001752      0.010157
      2.27472      1.48868     13.09443        -0.022167      0.010909      0.044989
      2.99693      3.97802     13.56136         0.034207     -0.020182     -0.015516
      0.19173      7.81822     13.88352        -0.002394      0.063399      0.050843
      4.75645      2.08459     13.97021        -0.001605      0.023229     -0.008629
      2.08346      6.17082     14.64334        -0.002073     -0.019245     -0.000555
      4.54621      5.50373     15.10802         0.022201     -0.019783     -0.006852
      1.62516      1.33540     15.65489         0.008984      0.007577      0.027849
      2.63820      4.04238     16.20604         0.001716      0.001039      0.006863
      1.20630      7.27068     17.48023        -0.007287     -0.007203      0.024681
      2.47964      1.84194     18.12210         0.010458     -0.006697      0.013840
      4.27854      5.85902     18.64904        -0.019326      0.017867      0.044208
      1.78872      5.13107     19.03578         0.007015      0.025018      0.014947
      4.37732      1.00092     19.63154         0.011370     -0.030295      0.033676
      3.71403      3.53752     19.83213         0.002970     -0.057936     -0.035343
      0.97886      7.29266     20.15362        -0.029054      0.030415      0.076241
      2.00531      1.77404     20.74074         0.037364     -0.010735     -0.048776
      3.37667      5.81191     21.10484        -0.004325     -0.004821      0.013537
      0.08411      0.44563     22.30648         0.001446      0.010905      0.024482
      1.74324      4.52182     22.68969         0.003666      0.008095     -0.001998
      2.15180      7.08972     23.12748         0.013402     -0.007231     -0.005419
      4.71765      2.74632     23.55856         0.008655     -0.021832      0.015675
      4.11487      5.48149     23.63044        -0.007831     -0.011295     -0.025865
      1.85537      1.29917     24.20149        -0.015825     -0.007755     -0.019379
      4.45702      0.35661     24.79994        -0.003033      0.004235      0.005158
      0.94430      4.62510     25.48116        -0.002792     -0.000644     -0.001425
      1.88717      7.29522     26.02611        -0.023292      0.004902     -0.003917
      1.48321      3.30873      9.17714         0.011147      0.004244     -0.014834
      3.36210      7.13412      9.86441        -0.006771     -0.007147     -0.023135
      3.93535      1.94114     10.03722        -0.006524      0.005141     -0.025701
      3.51007      2.54544     13.02987        -0.020336     -0.057883     -0.014970
      0.56926      6.26362     14.08096        -0.020721      0.052295     -0.103004
      1.08481      1.12706     14.14152         0.010716     -0.021456     -0.034148
      3.05258      4.87750     14.92478        -0.002705     -0.003039     -0.026985
      0.82413      6.43667     18.77044         0.011658     -0.011386     -0.033043
      3.13093      2.04836     19.59257        -0.014602      0.031033     -0.007735
      3.28546      5.08473     19.66079         0.006268     -0.055694      0.095088
      2.85115      5.71309     22.62818        -0.004669      0.010624      0.008333
      0.31838      1.24496     23.69695         0.002068      0.002995     -0.007481
      0.98488      5.71808     11.04857         0.031783     -0.027336      0.005552
      0.72754      0.57797     20.70496         0.029976      0.065820     -0.053791
      0.45258      4.31392     23.85722        -0.009156      0.014663      0.008268
      2.37303      8.06887     24.56849        -0.033506     -0.008518     -0.014816
      3.49694      5.24800      7.37539        -0.029979      0.010497     -0.027149
      3.13777      0.20186     16.75163        -0.003085      0.005977     -0.016537
      1.04758      3.03209     16.97915         0.011900     -0.007457     -0.016678
      0.21058      6.24283     26.46396         0.017535     -0.003294      0.012383
 -----------------------------------------------------------------------------------
    total drift:                               -0.038961     -0.023934     -0.106526
```

The slab's point 3:

```
       N       E                     dE             d eps       ncg     rms          rms(c)
DAV:   1    -0.601056567494E+03   -0.60106E+03   -0.10245E+02  4880   0.325E+01    0.138E+00
DAV:   2    -0.601390645566E+03   -0.33408E+00   -0.32212E+00  5208   0.133E+01    0.606E-01
DAV:   3    -0.601411124750E+03   -0.20479E-01   -0.20865E-01  5920   0.280E+00    0.496E-01
DAV:   4    -0.601411095250E+03    0.29500E-04   -0.17316E-02  5920   0.744E-01    0.354E-01
DAV:   5    -0.601411568871E+03   -0.47362E-03   -0.67608E-03  5872   0.403E-01    0.144E-01
DAV:   6    -0.601412143905E+03   -0.57503E-03   -0.18316E-03  5920   0.196E-01    0.802E-02
DAV:   7    -0.601412152442E+03   -0.85373E-05   -0.23182E-04  5648   0.744E-02    0.541E-02
DAV:   8    -0.601412157820E+03   -0.53772E-05   -0.17874E-05  2960   0.505E-02
   1 F= -.60141216E+03 E0= -.60141216E+03  d E =-.112703E-21

  FREE ENERGIE OF THE ION-ELECTRON SYSTEM (eV)
  ---------------------------------------------------
  free  energy   TOTEN  =      -601.41215782 eV

  energy  without entropy=     -601.41215782  energy(sigma->0) =     -601.41215782

 dipolmoment           0.000000      0.000000     -0.007660 electrons x Angstroem
```

The whole job in r²SCAN+rVV10, with the crystal's run, took 52 minutes on a machine with 16 CPU cores. For each point the relaxation's driver returned the following. Its force is the largest on a free atom, after the crystal's are taken off.

| Point | Energy (eV) | Work added back (eV) | Largest force (eV/Å) | Surface energy (J/m²) | Expected further fall (J/m²) | Electronic cycles |
| --- | --- | --- | --- | --- | --- | --- |
| 1 | −601.3970 | −0.0058 | 0.239 | 0.4747 | 0.0038 | 12 |
| 2 | −601.4132 | −0.0079 | 0.041 | 0.4711 | 0.0004 | 14 |
| 3 | −601.4122 | −0.0081 | 0.020 | 0.4713 | 0.0004 | 8 |

At the lowest point, γ = (E_slab + W − N e_crystal)/2A = (−601.4132 + (−0.0079) − 56 × (−10.78252))/(2 × 40.81) = 0.02941 eV/Å², or 0.471 J/m². The later steps didn't lower it. PET-MAD gave 0.443. The largest force on a held atom is 0.12 eV/Å. The relaxation ends here, since a further step is expected to gain under 0.004 J/m².

To test the thickness, the same cut is relaxed in PET-MAD with more repeats and a deeper skin of free atoms, in the cut's own symmetry. It returned:

| Atoms | Thickness (Å) | Energy (eV) | Crystal's energy per atom (eV) | γ (J/m²) |
| --- | --- | --- | --- | --- |
| 56 | 19.54 | −451.7430 | −8.107138 | 0.4430 |
| 112 | 38.86 | −905.7572 | −8.107138 | 0.4401 |
| 168 | 58.18 | −1359.7626 | −8.107138 | 0.4390 |

Once relaxed it has Sn and O outermost. The atom that moved most is Sn 56, by 0.25 Å. The atoms are numbered in the order of VASP's output. In the table x and y lie in the face and z is the height above the slab's middle, all in Å. The move is from the atom's place in the crystal, and a positive outward move is away from the middle. Neighbours are counted out to the bonds' cutoffs.

| Atom | x | y | z | Move | Outward | Neighbours in the crystal, as cut and relaxed |
| --- | --- | --- | --- | --- | --- | --- |
| O 1 | 1.896 | 4.107 | −9.058 | 0.039 | +0.022 | 2, 2, 2 |
| O 2 | 2.749 | 6.823 | −8.496 | 0.107 | +0.084 | 3, 2, 2 |
| O 3 | −0.063 | 2.805 | −7.859 | 0.102 | +0.015 | 2, 2, 2 |
| O 4 | 2.437 | 2.017 | −7.472 | 0.074 | −0.004 | 2, 2, 2 |
| O 5 | −0.375 | 6.048 | −6.920 | 0.118 | +0.010 | 2, 2, 2 |
| O 6 | 4.402 | 0.399 | −6.838 | 0.120 | +0.110 | 2, 2, 2 |
| O 7 | 1.668 | 4.215 | −6.392 | 0.090 | +0.031 | 2, 2, 2 |
| O 8 | 2.237 | 6.937 | −5.874 | 0.166 | +0.083 | 2, 2, 2 |
| O 9 | 4.038 | 2.603 | −5.403 | 0.021 | +0.004 | 2, 2, 2 |
| O 10 | 0.397 | 5.507 | −4.250 | 0.023 | +0.010 | 2, 2, 2 |
| O 11 | 2.275 | 1.489 | −3.816 | held |  | 2, 2, 2 |
| O 12 | 2.997 | 3.978 | −3.349 | held |  | 2, 2, 2 |
| O 13 | 0.192 | 7.818 | −3.027 | held |  | 2, 2, 2 |
| O 14 | 4.756 | 2.085 | −2.940 | held |  | 2, 2, 2 |
| O 15 | 2.083 | 6.171 | −2.267 | held |  | 2, 2, 2 |
| O 16 | 4.546 | 5.504 | −1.802 | held |  | 2, 2, 2 |
| O 17 | 1.625 | 1.335 | −1.255 | held |  | 3, 3, 3 |
| O 18 | 2.638 | 4.042 | −0.704 | held |  | 2, 2, 2 |
| O 19 | 1.206 | 7.271 | 0.570 | held |  | 2, 2, 2 |
| O 20 | 2.480 | 1.842 | 1.212 | held |  | 3, 3, 3 |
| O 21 | 4.279 | 5.859 | 1.739 | held |  | 2, 2, 2 |
| O 22 | 1.789 | 5.131 | 2.126 | held |  | 2, 2, 2 |
| O 23 | 4.377 | 1.001 | 2.721 | held |  | 2, 2, 2 |
| O 24 | 3.714 | 3.538 | 2.922 | held |  | 2, 2, 2 |
| O 25 | 0.979 | 7.293 | 3.244 | held |  | 2, 2, 2 |
| O 26 | 2.005 | 1.774 | 3.831 | held |  | 2, 2, 2 |
| O 27 | 3.377 | 5.812 | 4.195 | 0.022 | +0.010 | 2, 2, 2 |
| O 28 | 0.084 | 0.446 | 5.396 | 0.048 | +0.010 | 2, 2, 2 |
| O 29 | 1.743 | 4.522 | 5.780 | 0.178 | +0.112 | 2, 2, 2 |
| O 30 | 2.152 | 7.090 | 6.217 | 0.095 | +0.049 | 2, 2, 2 |
| O 31 | 4.718 | 2.746 | 6.648 | 0.190 | +0.172 | 2, 2, 2 |
| O 32 | 4.115 | 5.481 | 6.720 | 0.127 | −0.006 | 2, 2, 2 |
| O 33 | 1.855 | 1.299 | 7.291 | 0.130 | −0.037 | 2, 2, 2 |
| O 34 | 4.457 | 0.357 | 7.890 | 0.178 | +0.023 | 2, 2, 2 |
| O 35 | 0.944 | 4.625 | 8.571 | 0.192 | +0.127 | 3, 2, 2 |
| O 36 | 1.887 | 7.295 | 9.116 | 0.109 | +0.046 | 2, 2, 2 |
| Si 37 | 1.483 | 3.309 | −7.733 | 0.061 | −0.006 | 4, 4, 4 |
| Si 38 | 3.362 | 7.134 | −7.046 | 0.137 | +0.093 | 4, 4, 4 |
| Si 39 | 3.935 | 1.941 | −6.873 | 0.057 | +0.020 | 4, 4, 4 |
| Si 40 | 3.510 | 2.545 | −3.880 | held |  | 4, 4, 4 |
| Si 41 | 0.569 | 6.264 | −2.829 | held |  | 4, 4, 4 |
| Si 42 | 1.085 | 1.127 | −2.769 | held |  | 4, 4, 4 |
| Si 43 | 3.053 | 4.878 | −1.985 | held |  | 4, 4, 4 |
| Si 44 | 0.824 | 6.437 | 1.860 | held |  | 4, 4, 4 |
| Si 45 | 3.131 | 2.048 | 2.683 | held |  | 4, 4, 4 |
| Si 46 | 3.285 | 5.085 | 2.751 | held |  | 4, 4, 4 |
| Si 47 | 2.851 | 5.713 | 5.718 | 0.101 | +0.038 | 4, 4, 4 |
| Si 48 | 0.318 | 1.245 | 6.787 | 0.111 | +0.030 | 4, 4, 4 |
| Ge 49 | 0.985 | 5.718 | −5.861 | 0.105 | +0.034 | 4, 4, 4 |
| Ge 50 | 0.728 | 0.578 | 3.795 | held |  | 4, 4, 4 |
| Ge 51 | 0.453 | 4.314 | 6.947 | 0.172 | +0.134 | 4, 4, 4 |
| Ge 52 | 2.373 | 8.069 | 7.658 | 0.108 | −0.008 | 4, 4, 4 |
| Sn 53 | 3.497 | 5.248 | −9.535 | 0.240 | −0.235 | 3, 2, 2 |
| Sn 54 | 3.138 | 0.202 | −0.158 | held |  | 3, 3, 3 |
| Sn 55 | 1.048 | 3.032 | 0.069 | held |  | 3, 3, 3 |
| Sn 56 | 0.211 | 6.243 | 9.554 | 0.246 | −0.216 | 3, 2, 2 |

These are the cut slab's bonds that have an atom within 2 Å of the outermost ones, with the same pairs of atoms after relaxing.

| Bond | Count | Mean and range as cut (Å) | Relaxed (Å) |
| --- | --- | --- | --- |
| Ge–O | 5 | 1.747 (1.70 to 1.78) | 1.743 (1.72 to 1.76) |
| Si–O | 7 | 1.621 (1.58 to 1.64) | 1.624 (1.60 to 1.64) |
| Sn–O | 4 | 2.137 (2.04 to 2.25) | 2.027 (2.02 to 2.03) |

Over the orderings F1-28, F1-1 and F1-127, which stand for 95% of the weight at 300 K, the lowest face in DFT averages 0.46 J/m², with a spread of 0.01. The weighted mean is (0.656 × 0.454 + 0.170 × 0.460 + 0.126 × 0.471)/0.952 = 0.457 J/m².

### Result

The one face calculated in r²SCAN+rVV10, (001), has 0.45 ± 0.06 J/m², with Sn and O outermost. Its cut breaks 2 Sn–O bonds in each surface cell. Making two such faces takes 2γ = 0.91 J/m², or 57 meV/Å². PET-MAD gives 0.43 for it. The error bars cover further relaxation, the thickness, a rearrangement that molecules set off and the mesh. They don't cover the functional's own error. In PET-MAD the 11 faces run from 0.43 to 1.71 J/m².

By PET-MAD's energies the equilibrium crystal has the most area on (001) (52% of its area), (011) (14%) and (0 1 −1) (14%), with a mean of 0.75 J/m².

### Limits

The faces are clean, in vacuum and at 0 K, and have the crystal's own composition. A rearrangement that one shake missed, a reconstruction in a larger cell, another termination or adsorbed molecules could lower them. The two sides of (001) differ, so its energy is their mean. The shape lacks (1 −3 1), which gave no usable slab and might take a share of it. In PET-MAD an atom moves over 2 Å on (011), (100) and (1 0 −1), which may be a reaction. DFT didn't check that, and the ranking depends on it.

## Band edges against the vacuum of Si₃SnGeO₉, polymorph F1

### Set-up

The slabs are cut from F1-28, the ordering of polymorph F1 that stands for the most weight at 300 K, 66%. The slabs are those of the surface energies, with the same indices.

A crystal's levels have no zero of their own, so a slab ties them to the vacuum. A thin slab's own levels are moved by its faces and by confinement, so the crystal's edges are carried into it instead, by the potential at the cores of the atoms in its middle. The ionisation energy runs from the valence top to the vacuum, and the electron affinity from the conduction bottom. Both depend on the face, through its dipole.

### The crystal

In r²SCAN+rVV10 on a 5×3×2 mesh, VASP printed the potential at each atom's core, and the levels at the k-points of the two edges:

```
 average (electrostatic) potential at core
       1-121.5793       2-121.3826       3-121.2231       4-121.4531       5-121.4056
       6-121.3894       7-121.5512       8-121.3944       9-121.2233      10-121.3891
      11-121.3406      12-121.4036      13-121.4909      14-121.4906      15-121.0269
      16-121.0737      17-120.4767      18-120.2518      19-121.6813      20-121.4943
      21-121.3655      22-121.5013      23-121.5148      24-121.5448      25-121.6254
      26-121.6085      27-121.4062      28-121.4601      29-121.3797      30-121.3718
      31-121.6204      32-121.5859      33-121.1031      34-121.2879      35-120.3183
      36-120.2980      37 -89.0640      38 -89.4474      39 -89.4158      40 -89.4189
      41 -89.4401      42 -89.4930      43 -89.4564      44 -89.0901      45 -89.1256
      46 -89.4546      47 -89.4672      48 -89.5120      49 -36.8514      50 -37.1934
      51 -37.2980      52 -37.2536      53 -82.2718      54 -82.2722      55 -82.2396
      56 -82.2615

 k-point    14 :       0.4000    0.3333    0.5000
  band No.  band energies     occupation 
    186       1.7814      2.00000
    187       2.3067      2.00000
    188       2.3244      2.00000
    189       6.4153      0.00000
    190       6.5349      0.00000
    191       7.1907      0.00000

 k-point     1 :       0.0000    0.0000    0.0000
  band No.  band energies     occupation 
    186       1.0840      2.00000
    187       2.0456      2.00000
    188       2.0874      2.00000
    189       5.6531      0.00000
    190       6.1709      0.00000
    191       6.5694      0.00000
```

The highest filled level is 2.324 eV and the lowest empty one 5.653, on the crystal's own zero. The band structure of this state, which has more k-points and is given with its DFT results, found its top 0.000 eV above the mesh's, so at 2.324 eV, and a gap of 3.328.

### The (001) face

The slab has 56 atoms in 1 repeat of the crystal, and as cut is 19.6 Å thick. No thicker one was run in DFT.

This is VASP's electrostatic energy of an electron, averaged over planes, on the slab's own zero. Each pair is a height above the slab's middle in Å and the energy in eV.

```
−16.42 4.400; −15.92 4.401; −15.42 4.401; −14.92 4.402; −14.42 4.404; −13.92 4.405; −13.42 4.407; −12.92 4.409; −12.42 4.407; −11.92 4.389; −11.42 4.307; −10.92 3.976; −10.42 2.805; −9.92 0.876; −9.42 −0.093; −8.92 −0.119; −8.42 0.386; −7.92 −3.256; −7.42 −7.800; −6.92 −9.555; −6.42 −5.815; −5.92 −3.154; −5.42 −0.325; −4.92 3.270; −4.42 0.546; −3.92 −3.295; −3.42 −5.633; −2.92 −9.636; −2.42 −6.695; −1.92 −2.428; −1.42 −1.193; −0.92 −0.512; −0.42 −3.645; 0.08 −3.742; 0.58 −2.563; 1.08 −0.327; 1.58 −3.240; 2.08 −5.702; 2.58 −8.591; 3.08 −8.649; 3.58 −2.405; 4.08 −1.756; 4.58 2.091; 5.08 1.372; 5.58 −1.758; 6.08 −3.641; 6.58 −7.886; 7.08 −7.172; 7.58 −6.138; 8.08 −1.144; 8.58 −0.889; 9.08 −1.002; 9.58 0.862; 10.08 2.799; 10.58 4.130; 11.08 4.510; 11.58 4.606; 12.08 4.629; 12.58 4.633; 13.08 4.634; 13.58 4.633; 14.08 4.632; 14.58 4.631; 15.08 4.630; 15.58 4.630; 16.08 4.630; 16.58 4.629
```

The vacuum level, read 1.5 Å from the cell's edge, is 4.401 eV below the slab and 4.630 above it. It changes by 0.002 eV over the next 0.7 Å inward.

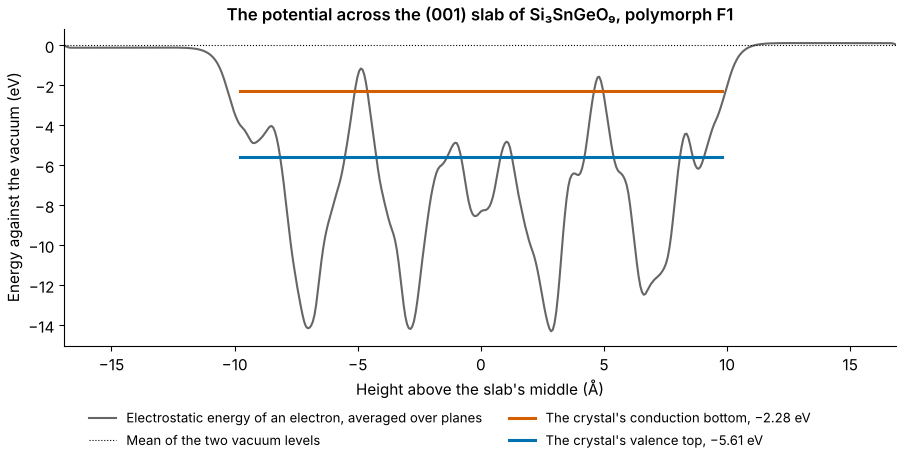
The potential across the (001) slab in r²SCAN+rVV10, with the crystal's band edges placed on it. The step at the cell's edge is the dipole correction.

VASP printed the potential at each atom's core, and the levels at the k-points of the slab's highest filled one and its lowest empty one:

```
 average (electrostatic) potential at core
       1-124.1388       2-123.9370       3-125.0717       4-124.8047       5-124.7178
       6-124.7855       7-124.6925       8-124.6124       9-124.8671      10-124.7602
      11-124.7744      12-124.6625      13-124.8796      14-125.0169      15-124.8380
      16-124.8342      17-124.4787      18-123.8892      19-123.7152      20-124.5116
      21-124.8098      22-124.8999      23-125.0262      24-125.0036      25-124.8025
      26-124.9138      27-124.9838      28-124.9999      29-125.0053      30-124.8910
      31-125.0409      32-125.2638      33-124.8834      34-125.0410      35-124.0719
      36-124.0840      37 -92.6948      38 -92.5670      39 -92.9467      40 -92.7523
      41 -92.8895      42 -92.7868      43 -92.8434      44 -92.5106      45 -92.8609
      46 -92.9398      47 -92.9611      48 -92.6986      49 -40.2666      50 -40.7373
      51 -40.7403      52 -40.5022      53 -86.3088      54 -85.6837      55 -85.6773
      56 -86.2264

 k-point     6 :       0.5000    0.5000    0.0000
  band No.  band energies     occupation 
    186      -1.9087      2.00000
    187      -1.5237      2.00000
    188      -1.0990      2.00000
    189       2.2064      0.00000
    190       2.4874      0.00000
    191       3.0844      0.00000

 k-point     1 :       0.0000    0.0000    0.0000
  band No.  band energies     occupation 
    186      -2.3818      2.00000
    187      -2.2931      2.00000
    188      -1.3663      2.00000
    189       1.8994      0.00000
    190       2.1018      0.00000
    191       2.5568      0.00000
```

The potential at each atom's core, in eV, is compared with that at the same site of the crystal. The atoms marked as inner give the shift between the two zeros, and the others show how far the face's influence reaches.

| Atom | Height (Å) | In the slab | In the crystal | Shift | Inner |
| --- | --- | --- | --- | --- | --- |
| Sn 53 | −9.67 | −86.309 | −82.240 | −4.069 |  |
| O 1 | −9.07 | −124.139 | −120.252 | −3.887 |  |
| O 2 | −8.56 | −123.937 | −121.027 | −2.910 |  |
| O 3 | −7.86 | −125.072 | −121.341 | −3.731 |  |
| Si 37 | −7.71 | −92.695 | −89.064 | −3.631 |  |
| O 4 | −7.42 | −124.805 | −121.389 | −3.416 |  |
| Si 38 | −7.08 | −92.567 | −89.416 | −3.151 |  |
| O 6 | −6.98 | −124.785 | −121.491 | −3.295 |  |
| Si 39 | −6.90 | −92.947 | −89.440 | −3.507 |  |
| O 5 | −6.72 | −124.718 | −121.551 | −3.167 |  |
| O 7 | −6.41 | −124.692 | −121.223 | −3.469 |  |
| O 8 | −5.99 | −124.612 | −121.383 | −3.230 |  |
| Si 40 | −5.85 | −92.752 | −89.493 | −3.259 |  |
| O 9 | −5.41 | −124.867 | −121.389 | −3.478 |  |
| O 10 | −4.31 | −124.760 | −121.406 | −3.355 |  |
| Si 41 | −3.88 | −92.889 | −89.456 | −3.433 | yes |
| O 11 | −3.79 | −124.774 | −121.394 | −3.380 | yes |
| O 12 | −3.42 | −124.662 | −121.223 | −3.439 | yes |
| O 13 | −2.99 | −124.880 | −121.491 | −3.389 | yes |
| O 14 | −2.92 | −125.017 | −121.579 | −3.438 | yes |
| Si 42 | −2.86 | −92.787 | −89.419 | −3.368 | yes |
| Si 43 | −2.74 | −92.843 | −89.447 | −3.396 | yes |
| O 15 | −2.30 | −124.838 | −121.453 | −3.385 | yes |
| Ge 49 | −1.95 | −40.267 | −36.851 | −3.415 | yes |
| O 16 | −1.80 | −124.834 | −121.404 | −3.431 | yes |
| O 17 | −1.23 | −124.479 | −121.074 | −3.405 | yes |
| O 18 | −0.54 | −123.889 | −120.477 | −3.413 | yes |
| Sn 54 | −0.12 | −85.684 | −82.272 | −3.412 | yes |
| Sn 55 | 0.11 | −85.677 | −82.261 | −3.416 | yes |
| O 19 | 0.60 | −123.715 | −120.298 | −3.417 | yes |
| O 20 | 1.27 | −124.512 | −121.103 | −3.409 | yes |
| O 21 | 1.72 | −124.810 | −121.380 | −3.430 | yes |
| Si 44 | 1.88 | −92.511 | −89.090 | −3.420 | yes |
| O 22 | 2.16 | −124.900 | −121.460 | −3.440 | yes |
| Si 45 | 2.73 | −92.861 | −89.455 | −3.406 | yes |
| O 23 | 2.74 | −125.026 | −121.625 | −3.401 | yes |
| Si 46 | 2.75 | −92.940 | −89.512 | −3.428 | yes |
| O 24 | 2.97 | −125.004 | −121.586 | −3.418 | yes |
| O 25 | 3.27 | −124.802 | −121.365 | −3.437 | yes |
| Ge 50 | 3.83 | −40.737 | −37.298 | −3.439 | yes |
| O 26 | 3.89 | −124.914 | −121.494 | −3.419 | yes |
| O 27 | 4.15 | −124.984 | −121.545 | −3.439 | yes |
| O 28 | 5.39 | −125.000 | −121.515 | −3.485 |  |
| O 29 | 5.74 | −125.005 | −121.609 | −3.397 |  |
| Ge 51 | 5.75 | −40.740 | −37.254 | −3.487 |  |
| O 30 | 6.24 | −124.891 | −121.406 | −3.485 |  |
| O 31 | 6.57 | −125.041 | −121.620 | −3.420 |  |
| Si 47 | 6.79 | −92.961 | −89.467 | −3.494 |  |
| O 32 | 6.90 | −125.264 | −121.681 | −3.583 |  |
| Ge 52 | 6.97 | −40.502 | −37.193 | −3.309 |  |
| O 33 | 7.38 | −124.883 | −121.501 | −3.382 |  |
| Si 48 | 7.63 | −92.699 | −89.126 | −3.573 |  |
| O 34 | 7.82 | −125.041 | −121.372 | −3.669 |  |
| O 35 | 8.59 | −124.072 | −121.288 | −2.784 |  |
| O 36 | 8.89 | −124.084 | −120.318 | −3.766 |  |
| Sn 56 | 9.39 | −86.226 | −82.272 | −3.954 |  |

The 27 inner atoms' mean shift is −3.416 eV, with a scatter of 0.018 about a slope that, if it went on, would drop 0.03 eV from the middle to a side.

So the crystal's valence top lies at 2.324 + (−3.416) = −1.092 eV on the slab's zero. The ionisation energy is 4.515 − (−1.092) = 5.607 eV, as the mean of 5.49 below and 5.72 above. The electron affinity is that less the gap, 5.607 − 3.328 = 2.280 eV.

To test the mesh, the slab's starting geometry is run on 4×2×1 and on 5×3×1. The cores' potentials and the planar averages, on each in turn:

```
 average (electrostatic) potential at core
       1-124.2241       2-124.0138       3-124.9611       4-124.7331       5-124.6307
       6-124.7135       7-124.6161       8-124.5292       9-124.7489      10-124.6500
      11-124.6627      12-124.5408      13-124.7694      14-124.9016      15-124.7215
      16-124.7066      17-124.3607      18-123.7680      19-123.5959      20-124.3939
      21-124.6878      22-124.7759      23-124.9134      24-124.8849      25-124.6815
      26-124.8056      27-124.8549      28-124.8935      29-124.9161      30-124.8087
      31-124.9837      32-125.1464      33-124.8360      34-124.9963      35-124.0660
      36-124.0942      37 -92.6600      38 -92.5214      39 -92.8458      40 -92.6641
      41 -92.7682      42 -92.6725      43 -92.7284      44 -92.3883      45 -92.7454
      46 -92.8154      47 -92.8956      48 -92.6641      49 -40.1445      50 -40.6223
      51 -40.6348      52 -40.4367      53 -86.4540      54 -85.5647      55 -85.5574
      56 -86.2578

−15.42 4.227; −13.92 4.235; −12.42 4.243; −10.92 3.684; −9.42 0.072; −7.92 −3.175; −6.42 −5.906; −4.92 3.377; −3.42 −5.518; −1.92 −2.310; −0.42 −3.526; 1.08 −0.209; 2.58 −8.473; 4.08 −1.639; 5.58 −1.752; 7.08 −7.008; 8.58 −0.678; 10.08 2.595; 11.58 4.549; 13.08 4.573; 14.58 4.567; 16.08 4.564

 average (electrostatic) potential at core
       1-124.2084       2-124.0002       3-124.9610       4-124.7360       5-124.6397
       6-124.7202       7-124.6239       8-124.5411       9-124.7695      10-124.6783
      11-124.6984      12-124.5775      13-124.8084      14-124.9395      15-124.7621
      16-124.7476      17-124.4042      18-123.8117      19-123.6394      20-124.4378
      21-124.7312      22-124.8190      23-124.9553      24-124.9274      25-124.7232
      26-124.8468      27-124.8933      28-124.9315      29-124.9514      30-124.8432
      31-125.0184      32-125.1807      33-124.8698      34-125.0300      35-124.0973
      36-124.1225      37 -92.6599      38 -92.5265      39 -92.8550      40 -92.6810
      41 -92.8030      42 -92.7118      43 -92.7694      44 -92.4326      45 -92.7891
      46 -92.8585      47 -92.9317      48 -92.6979      49 -40.1869      50 -40.6636
      51 -40.6718      52 -40.4710      53 -86.4314      54 -85.6101      55 -85.6025
      56 -86.2856

−15.42 4.314; −13.92 4.314; −12.42 4.304; −10.92 3.717; −9.42 0.085; −7.92 −3.176; −6.42 −5.917; −4.92 3.355; −3.42 −5.549; −1.92 −2.343; −0.42 −3.561; 1.08 −0.244; 2.58 −8.507; 4.08 −1.672; 5.58 −1.782; 7.08 −7.036; 8.58 −0.703; 10.08 2.575; 11.58 4.541; 13.08 4.576; 14.58 4.576; 16.08 4.575
```

The vacuum level less the inner cores' mean is 4.396 − (−108.372) = 112.768 eV on the first, and 4.444 − (−108.413) = 112.857 on the second.

At each point of the relaxation the driver returned the mean vacuum level and the held cores' mean potential, in eV.

| Point | Vacuum | Cores | Difference |
| --- | --- | --- | --- |
| 1 | 4.396 | −108.372 | 112.768 |
| 2 | 4.502 | −108.483 | 112.985 |
| 3 | 4.516 | −108.490 | 113.006 |

For both energies the error in eV is 0.018 for the inner cores' scatter, 0.030 for the field inside, 0.021 for the last step of the relaxation and 0.089 for the mesh, which combine as √(0.018² + 0.030² + 0.021² + 0.089²) = 0.098. The slab's highest filled level lies 0.01 eV below the crystal's valence top. Within the atoms' spheres it is 60% O p, 21% Sn s and 15% Sn p, with none on the 25% of the atoms that lie within 2.5 Å of the outermost. The slab's lowest empty level lies 0.34 eV below the crystal's conduction bottom. Within the atoms' spheres it is 79% Sn p, 14% O p and 2% O s, with 97% on the 25% of the atoms that lie within 2.5 Å of the outermost.

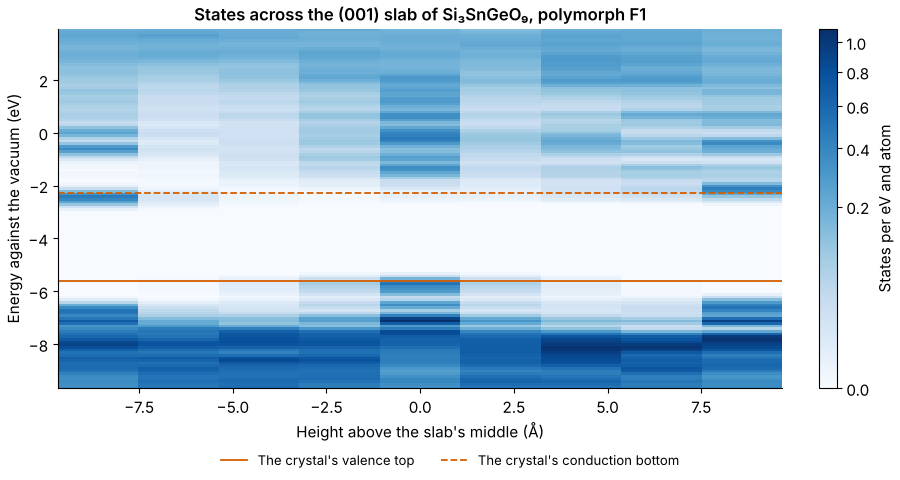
The density of states in slices across the (001) slab in r²SCAN+rVV10, counting only what lies within the atoms' spheres, with each atom shared between its two nearest slices. It comes from a 4×2×1 mesh with each level broadened by a Gaussian of 0.1 eV, so edges are blurred and a wide band can show false dips. The colour scale is stretched at its low end, so that faint states show.

These are the states per eV and atom near the edges, by slices of height in Å. Energies are in eV from the crystal's valence top.

| Energy | −9.7 to −7.5 | −7.5 to −5.4 | −5.4 to −3.2 | −3.2 to −1.1 | −1.1 to 1.1 | 1.1 to 3.2 | 3.2 to 5.4 | 5.4 to 7.5 | 7.5 to 9.7 |
| --- | --- | --- | --- | --- | --- | --- | --- | --- | --- |
| −2.41 | 0.911 | 0.772 | 0.766 | 0.737 | 0.635 | 0.670 | 0.978 | 0.977 | 0.915 |
| −2.21 | 0.711 | 0.619 | 0.784 | 0.716 | 0.645 | 0.664 | 0.897 | 0.770 | 1.065 |
| −2.01 | 0.530 | 0.483 | 0.730 | 0.638 | 0.833 | 0.520 | 0.522 | 0.437 | 0.631 |
| −1.81 | 0.376 | 0.469 | 0.442 | 0.312 | 0.462 | 0.195 | 0.118 | 0.038 | 0.059 |
| −1.61 | 0.547 | 0.207 | 0.114 | 0.156 | 0.672 | 0.212 | 0.101 | 0.091 | 0.606 |
| −1.41 | 0.500 | 0.140 | 0.131 | 0.255 | 0.925 | 0.222 | 0.101 | 0.082 | 0.544 |
| −1.21 | 0.505 | 0.054 | 0.033 | 0.042 | 0.163 | 0.029 | 0.017 | 0.023 | 0.275 |
| −1.01 | 0.381 | 0.026 | 0.013 | 0.031 | 0.209 | 0.030 | 0.015 | 0.031 | 0.520 |
| −0.81 | 0.052 | 0.003 | 0.007 | 0.035 | 0.231 | 0.033 | 0.010 | 0.014 | 0.294 |
| −0.61 | 0.000 | 0.000 | 0.000 | 0.005 | 0.036 | 0.004 | 0.001 | 0.001 | 0.026 |
| −0.41 | 0.000 | 0.000 | 0.004 | 0.039 | 0.290 | 0.035 | 0.003 | 0.000 | 0.000 |
| −0.21 | 0.000 | 0.000 | 0.005 | 0.057 | 0.370 | 0.050 | 0.004 | 0.000 | 0.000 |
| −0.01 | 0.000 | 0.000 | 0.005 | 0.073 | 0.455 | 0.062 | 0.005 | 0.000 | 0.000 |
| 0.19 | 0.000 | 0.000 | 0.000 | 0.004 | 0.027 | 0.004 | 0.000 | 0.000 | 0.000 |
| 0.39 | 0.000 | 0.000 | 0.000 | 0.000 | 0.000 | 0.000 | 0.000 | 0.000 | 0.000 |
| 0.59 | 0.000 | 0.000 | 0.000 | 0.000 | 0.000 | 0.000 | 0.000 | 0.000 | 0.000 |
| 0.79 | 0.000 | 0.000 | 0.000 | 0.000 | 0.000 | 0.000 | 0.000 | 0.000 | 0.000 |
| 0.99 | 0.000 | 0.000 | 0.000 | 0.000 | 0.000 | 0.000 | 0.000 | 0.000 | 0.000 |
| 1.99 | 0.000 | 0.000 | 0.000 | 0.000 | 0.000 | 0.000 | 0.000 | 0.000 | 0.000 |
| 2.19 | 0.000 | 0.000 | 0.000 | 0.000 | 0.000 | 0.000 | 0.000 | 0.000 | 0.000 |
| 2.39 | 0.000 | 0.000 | 0.000 | 0.000 | 0.000 | 0.000 | 0.000 | 0.000 | 0.000 |
| 2.59 | 0.000 | 0.000 | 0.000 | 0.000 | 0.000 | 0.000 | 0.000 | 0.000 | 0.000 |
| 2.79 | 0.021 | 0.001 | 0.000 | 0.000 | 0.000 | 0.000 | 0.000 | 0.000 | 0.000 |
| 2.99 | 0.247 | 0.008 | 0.000 | 0.000 | 0.000 | 0.000 | 0.001 | 0.002 | 0.009 |
| 3.19 | 0.466 | 0.014 | 0.001 | 0.000 | 0.002 | 0.002 | 0.011 | 0.020 | 0.109 |
| 3.39 | 0.139 | 0.004 | 0.000 | 0.000 | 0.002 | 0.002 | 0.018 | 0.043 | 0.374 |
| 3.59 | 0.002 | 0.000 | 0.001 | 0.003 | 0.024 | 0.007 | 0.021 | 0.040 | 0.326 |
| 3.79 | 0.000 | 0.000 | 0.001 | 0.005 | 0.030 | 0.006 | 0.018 | 0.034 | 0.055 |
| 3.99 | 0.000 | 0.001 | 0.007 | 0.023 | 0.163 | 0.028 | 0.057 | 0.081 | 0.072 |
| 4.19 | 0.000 | 0.000 | 0.012 | 0.046 | 0.336 | 0.039 | 0.062 | 0.102 | 0.083 |
| 4.39 | 0.000 | 0.001 | 0.010 | 0.039 | 0.233 | 0.025 | 0.040 | 0.080 | 0.064 |
| 4.59 | 0.011 | 0.002 | 0.020 | 0.084 | 0.239 | 0.032 | 0.024 | 0.011 | 0.011 |
| 4.79 | 0.124 | 0.010 | 0.022 | 0.073 | 0.189 | 0.041 | 0.071 | 0.066 | 0.100 |
| 4.99 | 0.372 | 0.020 | 0.015 | 0.044 | 0.131 | 0.065 | 0.148 | 0.107 | 0.206 |
| 5.19 | 0.113 | 0.008 | 0.024 | 0.095 | 0.295 | 0.091 | 0.205 | 0.136 | 0.377 |
| 5.39 | 0.064 | 0.013 | 0.022 | 0.088 | 0.481 | 0.109 | 0.198 | 0.099 | 0.141 |
| 5.59 | 0.237 | 0.029 | 0.022 | 0.086 | 0.418 | 0.090 | 0.123 | 0.031 | 0.027 |
| 5.79 | 0.117 | 0.014 | 0.020 | 0.083 | 0.224 | 0.040 | 0.074 | 0.065 | 0.090 |

### The hybrid's correction

A semilocal functional usually puts a crystal's filled levels too high and its gap too narrow. The effect of the hybrid HSE06 is found on a thin slab of 56 atoms cut on (001) and relaxed in PET-MAD, and on the crystal. Each is run in both functionals at one geometry, cutoff (500 eV) and mesh, so that those errors cancel. The slab gives the move of the valence top against the vacuum, and the crystal the change of the gap.

The thin slab in r²SCAN+rVV10, with its cycles, its levels at the two edges and its planar average:

```
       N       E                     dE             d eps       ncg     rms          rms(c)
DAV:   1    -0.601520309512E+03   -0.60152E+03   -0.12394E+01  1800   0.274E+01    0.806E+00
DAV:   2    -0.601503977346E+03    0.16332E-01   -0.12817E+00  1830   0.601E+00    0.765E+00
DAV:   3    -0.601433868116E+03    0.70109E-01   -0.19586E-01  1920   0.346E+00    0.566E+00
DAV:   4    -0.601419255140E+03    0.14613E-01   -0.27325E-01  1860   0.394E+00    0.142E+00
DAV:   5    -0.601412458286E+03    0.67969E-02   -0.51311E-02  1920   0.219E+00    0.517E-01
DAV:   6    -0.601411154697E+03    0.13036E-02   -0.12769E-02  1890   0.792E-01    0.339E-01
DAV:   7    -0.601410638346E+03    0.51635E-03   -0.16760E-03  1875   0.396E-01    0.221E-01
DAV:   8    -0.601409600137E+03    0.10382E-02   -0.21417E-03  1770   0.624E-01    0.106E-01
DAV:   9    -0.601409100666E+03    0.49947E-03   -0.12422E-03  1875   0.439E-01    0.661E-02
DAV:  10    -0.601408955899E+03    0.14477E-03   -0.66845E-04  1650   0.265E-01    0.658E-02
DAV:  11    -0.601408767558E+03    0.18834E-03   -0.10736E-04   960   0.221E-01    0.436E-02
DAV:  12    -0.601407929874E+03    0.83768E-03   -0.10421E-03  1455   0.618E-01    0.444E-02
DAV:  13    -0.601408134246E+03   -0.20437E-03   -0.79632E-04  1755   0.200E-01    0.324E-02
DAV:  14    -0.601408265516E+03   -0.13127E-03   -0.15558E-04  1665   0.610E-02    0.322E-02
DAV:  15    -0.601408157858E+03    0.10766E-03   -0.12685E-05   780   0.612E-02    0.289E-02
DAV:  16    -0.601407838484E+03    0.31937E-03   -0.16518E-04  1080   0.226E-01    0.203E-02
DAV:  17    -0.601407769252E+03    0.69232E-04   -0.22121E-04  1350   0.149E-01    0.146E-02
DAV:  18    -0.601407888929E+03   -0.11968E-03   -0.62322E-05  1155   0.485E-02    0.133E-02
DAV:  19    -0.601407889127E+03   -0.19882E-06   -0.57327E-06   810   0.316E-02
   1 F= -.60140789E+03 E0= -.60140789E+03  d E =-.830441E-16

 k-point     2 :       0.5000    0.0000    0.0000
  band No.  band energies     occupation 
    186      -1.9608      2.00000
    187      -1.3623      2.00000
    188      -1.0157      2.00000
    189       1.9363      0.00000
    190       2.4019      0.00000
    191       3.3336      0.00000

 k-point     1 :       0.0000    0.0000    0.0000
  band No.  band energies     occupation 
    186      -2.3305      2.00000
    187      -2.2644      2.00000
    188      -1.2569      2.00000
    189       1.7407      0.00000
    190       2.0738      0.00000
    191       2.6041      0.00000

−16.42 4.248; −15.92 4.249; −15.42 4.250; −14.92 4.252; −14.42 4.255; −13.92 4.259; −13.42 4.263; −12.92 4.266; −12.42 4.264; −11.92 4.241; −11.42 4.130; −10.92 3.699; −10.42 2.263; −9.92 0.516; −9.42 0.083; −8.92 0.245; −8.42 0.507; −7.92 −3.169; −7.42 −7.408; −6.92 −9.482; −6.42 −5.902; −5.92 −3.080; −5.42 −0.236; −4.92 3.376; −4.42 0.663; −3.92 −3.204; −3.42 −5.523; −2.92 −9.525; −2.42 −6.584; −1.92 −2.318; −1.42 −1.084; −0.92 −0.405; −0.42 −3.539; 0.08 −3.637; 0.58 −2.456; 1.08 −0.219; 1.58 −3.130; 2.08 −5.591; 2.58 −8.478; 3.08 −8.536; 3.58 −2.292; 4.08 −1.644; 4.58 2.197; 5.08 1.436; 5.58 −1.756; 6.08 −3.524; 6.58 −7.788; 7.08 −7.012; 7.58 −6.033; 8.08 −1.173; 8.58 −0.685; 9.08 −0.887; 9.58 0.737; 10.08 2.583; 10.58 4.012; 11.08 4.431; 11.58 4.538; 12.08 4.562; 12.58 4.565; 13.08 4.563; 13.58 4.561; 14.08 4.559; 14.58 4.557; 15.08 4.555; 15.58 4.553; 16.08 4.553; 16.58 4.552
```

The crystal in r²SCAN+rVV10:

```
       N       E                     dE             d eps       ncg     rms          rms(c)
DAV:   1    -0.603686941134E+03   -0.60369E+03   -0.10105E+01  2670   0.265E+01    0.653E+00
DAV:   2    -0.603839997084E+03   -0.15306E+00   -0.22046E+00  3765   0.892E+00    0.661E+00
DAV:   3    -0.603837628043E+03    0.23690E-02   -0.86388E-02  3780   0.167E+00    0.579E+00
DAV:   4    -0.603840759859E+03   -0.31318E-02   -0.33218E-01  3615   0.429E+00    0.117E+00
DAV:   5    -0.603831187481E+03    0.95724E-02   -0.42386E-02  3795   0.154E+00    0.810E-01
DAV:   6    -0.603829854212E+03    0.13333E-02   -0.77098E-03  3840   0.539E-01    0.462E-01
DAV:   7    -0.603829735840E+03    0.11837E-03   -0.97480E-04  3750   0.233E-01    0.160E-01
DAV:   8    -0.603829650772E+03    0.85068E-04   -0.44109E-04  3615   0.106E-01    0.805E-02
DAV:   9    -0.603829601811E+03    0.48961E-04   -0.50424E-05  1785   0.484E-02    0.673E-02
DAV:  10    -0.603829569539E+03    0.32271E-04   -0.24128E-05  1620   0.585E-02    0.355E-02
DAV:  11    -0.603829558385E+03    0.11155E-04   -0.13723E-05  1530   0.477E-02
   1 F= -.60382956E+03 E0= -.60382956E+03  d E =-.118982E-19

 k-point     4 :       0.3333    0.5000    0.0000
  band No.  band energies     occupation 
    186       1.6235      2.00000
    187       2.2900      2.00000
    188       2.3077      2.00000
    189       6.4071      0.00000
    190       6.5600      0.00000
    191       6.9978      0.00000

 k-point     1 :       0.0000    0.0000    0.0000
  band No.  band energies     occupation 
    186       1.0850      2.00000
    187       2.0482      2.00000
    188       2.0894      2.00000
    189       5.6533      0.00000
    190       6.1711      0.00000
    191       6.5696      0.00000
```

The thin slab in HSE06, with its cycles, its levels at the two edges and its planar average:

```
       N       E                     dE             d eps       ncg     rms          rms(c)
DAV:   1    -0.502723973906E+03   -0.50272E+03   -0.11208E+01  1740   0.269E+01    0.106E+01
DAV:   2    -0.502890539985E+03   -0.16657E+00   -0.11376E+00  1830   0.442E+00    0.101E+01
DAV:   3    -0.502843760878E+03    0.46779E-01   -0.53254E-02  1890   0.145E+00    0.812E+00
DAV:   4    -0.502799603664E+03    0.44157E-01   -0.32589E-01  1650   0.372E+00    0.124E+00
DAV:   5    -0.502790117318E+03    0.94863E-02   -0.24285E-02  1830   0.119E+00    0.584E-01
DAV:   6    -0.502786912965E+03    0.32044E-02   -0.50190E-02  1800   0.136E+00    0.354E-01
DAV:   7    -0.502786888457E+03    0.24508E-04   -0.50986E-03  1680   0.655E-01    0.190E-01
DAV:   8    -0.502787611264E+03   -0.72281E-03   -0.34640E-03  1920   0.412E-01    0.230E-01
DAV:   9    -0.502786882458E+03    0.72881E-03   -0.11493E-03  1680   0.243E-01    0.103E-01
DAV:  10    -0.502786895816E+03   -0.13358E-04   -0.35337E-04  1800   0.810E-02    0.469E-02
DAV:  11    -0.502786893352E+03    0.24631E-05   -0.16019E-04  1560   0.744E-02    0.185E-02
DAV:  12    -0.502786904972E+03   -0.11620E-04   -0.26731E-05  1020   0.223E-02    0.815E-03
DAV:  13    -0.502786908816E+03   -0.38441E-05   -0.39096E-06   720   0.216E-02
   1 F= -.50278691E+03 E0= -.50278691E+03  d E =-.842704E-23

 k-point     2 :       0.5000    0.0000    0.0000
  band No.  band energies     occupation 
    186      -2.4381      2.00000
    187      -1.7925      2.00000
    188      -1.4369      2.00000
    189       2.1953      0.00000
    190       2.6655      0.00000
    191       3.6624      0.00000

 k-point     1 :       0.0000    0.0000    0.0000
  band No.  band energies     occupation 
    186      -2.8298      2.00000
    187      -2.7770      2.00000
    188      -1.6232      2.00000
    189       1.9984      0.00000
    190       2.3481      0.00000
    191       3.0004      0.00000

−16.42 4.231; −15.92 4.231; −15.42 4.231; −14.92 4.231; −14.42 4.231; −13.92 4.231; −13.42 4.231; −12.92 4.229; −12.42 4.221; −11.92 4.192; −11.42 4.075; −10.92 3.641; −10.42 2.212; −9.92 0.484; −9.42 0.070; −8.92 0.245; −8.42 0.527; −7.92 −3.126; −7.42 −7.345; −6.92 −9.414; −6.42 −5.841; −5.92 −3.042; −5.42 −0.220; −4.92 3.380; −4.42 0.677; −3.92 −3.171; −3.42 −5.472; −2.92 −9.472; −2.42 −6.545; −1.92 −2.307; −1.42 −1.093; −0.92 −0.420; −0.42 −3.545; 0.08 −3.634; 0.58 −2.457; 1.08 −0.213; 1.58 −3.106; 2.08 −5.544; 2.58 −8.419; 3.08 −8.486; 3.58 −2.263; 4.08 −1.648; 4.58 2.174; 5.08 1.412; 5.58 −1.763; 6.08 −3.503; 6.58 −7.755; 7.08 −6.975; 7.58 −6.002; 8.08 −1.146; 8.58 −0.668; 9.08 −0.875; 9.58 0.734; 10.08 2.560; 10.58 3.976; 11.08 4.394; 11.58 4.504; 12.08 4.531; 12.58 4.538; 13.08 4.540; 13.58 4.540; 14.08 4.540; 14.58 4.541; 15.08 4.541; 15.58 4.541; 16.08 4.541; 16.58 4.541
```

The crystal in HSE06:

```
       N       E                     dE             d eps       ncg     rms          rms(c)
DAV:   1    -0.503586012895E+03   -0.50359E+03   -0.88162E+00  3108   0.273E+01    0.888E+00
DAV:   2    -0.503903881396E+03   -0.31787E+00   -0.28611E+00  3840   0.864E+00    0.102E+01
DAV:   3    -0.503955458394E+03   -0.51577E-01   -0.15482E-01  3840   0.181E+00    0.117E+01
DAV:   4    -0.503873478466E+03    0.81980E-01   -0.89170E-02  3552   0.330E+00    0.667E+00
DAV:   5    -0.503837627592E+03    0.35851E-01   -0.45077E-02  3636   0.154E+00    0.302E+00
DAV:   6    -0.503829917052E+03    0.77105E-02   -0.14239E-02  3840   0.664E-01    0.239E+00
DAV:   7    -0.503831247000E+03   -0.13299E-02   -0.11968E-03  3804   0.185E-01    0.227E+00
DAV:   8    -0.503831725661E+03   -0.47866E-03   -0.17039E-04  2976   0.135E-01    0.234E+00
DAV:   9    -0.503821735306E+03    0.99904E-02   -0.16703E-02  3600   0.133E+00    0.997E-01
DAV:  10    -0.503822436419E+03   -0.70111E-03   -0.66766E-03  3696   0.279E-01    0.793E-01
DAV:  11    -0.503822830023E+03   -0.39360E-03   -0.90365E-04  3804   0.207E-01    0.723E-01
DAV:  12    -0.503821953250E+03    0.87677E-03   -0.12107E-03  3600   0.302E-01    0.449E-01
DAV:  13    -0.503821079548E+03    0.87370E-03   -0.23592E-03  3792   0.516E-01    0.235E-01
DAV:  14    -0.503821236878E+03   -0.15733E-03   -0.62741E-04  3792   0.106E-01    0.195E-01
DAV:  15    -0.503821246006E+03   -0.91283E-05   -0.34038E-05  2208   0.412E-02    0.198E-01
DAV:  16    -0.503821220293E+03    0.25713E-04   -0.87320E-05  2616   0.649E-02    0.171E-01
DAV:  17    -0.503821215663E+03    0.46301E-05   -0.12505E-05  1668   0.288E-02
   1 F= -.50382122E+03 E0= -.50382122E+03  d E =-.284154E-12

 k-point     4 :       0.3333    0.5000    0.0000
  band No.  band energies     occupation 
    186       1.1711      2.00000
    187       1.8844      2.00000
    188       1.8989      2.00000
    189       6.7540      0.00000
    190       6.8844      0.00000
    191       7.4355      0.00000

 k-point     1 :       0.0000    0.0000    0.0000
  band No.  band energies     occupation 
    186       0.5584      2.00000
    187       1.6759      2.00000
    188       1.7176      2.00000
    189       6.0575      0.00000
    190       6.5298      0.00000
    191       6.9477      0.00000
```

| eV | r²SCAN+rVV10 | HSE06 |
| --- | --- | --- |
| Slab (2×1×1): vacuum level | 4.402 | 4.386 |
| Slab: highest filled level | −1.016 | −1.437 |
| Slab: their difference | 5.418 | 5.823 |
| Crystal (3×2×1): highest filled level | 2.308 | 1.899 |
| Crystal: lowest empty level | 5.653 | 6.058 |
| Crystal: gap on that mesh | 3.345 | 4.159 |

HSE06 changes the ionisation energy by 5.823 − 5.418 = +0.405 eV, and the gap by +0.814 eV, to 4.14. The electron affinity therefore changes by −0.409 eV. These changes are applied to every face, which assumes that the thin slab's levels respond as the crystal's do. As a test, the thin slab's own gap goes from 2.757 to 3.435 eV, a change that differs from the crystal's by 0.136 eV. That is taken as the error of the shift, though it tests the gap and not the valence top alone.

### The alignment

| Face | Ionisation energy, r²SCAN+rVV10 (eV) | Electron affinity (eV) | Ionisation energy, shifted by HSE06 (eV) | Electron affinity (eV) |
| --- | --- | --- | --- | --- |
| (001) | 5.61 | 2.28 | 6.01 | 1.87 |

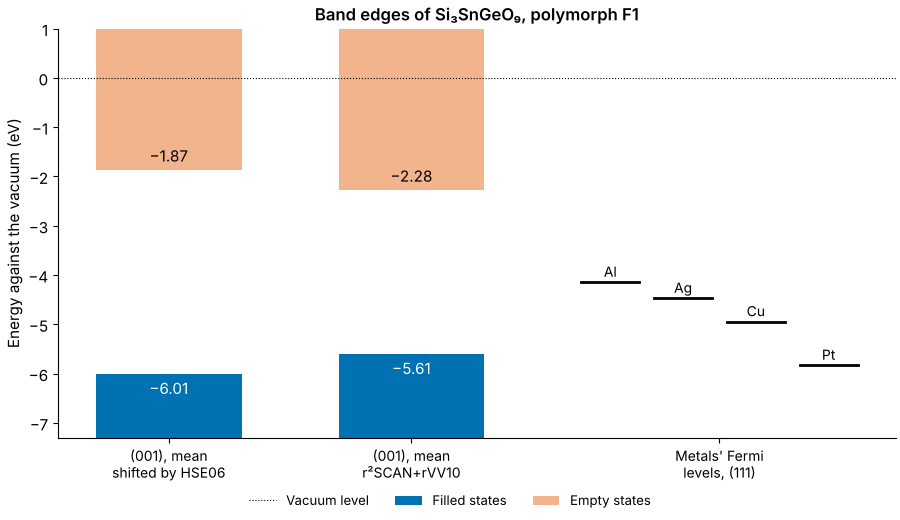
The band edges against the vacuum, face by face, beside the Fermi levels of metals as calculated in r²SCAN+rVV10. A mean is that of a slab's two unlike sides.

In r²SCAN+rVV10 the (001) slab has an empty level 0.34 eV below the conduction bottom, with 97% of it on the outer 21% of the atoms.

By the Schottky–Mott rule a metal of work function Φ has a barrier of Φ less the affinity for electrons, and of the ionisation energy less Φ for holes. A negative barrier means that carriers spill in. Real interfaces have states of their own, which draw the barriers toward a common value. The metals' work functions come from (111) slabs, calculated in r²SCAN+rVV10 by the same method. For each, the Fermi level and the planar average were:

```
Al, 9 layers, 20×20×1 mesh

 E-fermi :   4.0038     XC(G=0):  -7.6679     alpha+bet : -9.9940

−14.64 8.146; −13.14 8.146; −11.64 8.032; −10.14 3.371; −8.64 −3.695; −7.14 −11.490; −5.64 3.044; −4.14 −6.661; −2.64 −9.401; −1.14 3.188; 0.36 −9.142; 1.86 −6.858; 3.36 3.047; 4.86 −11.383; 6.36 −4.547; 7.86 2.814; 9.36 −13.411; 10.86 7.278; 12.36 8.130; 13.86 8.147; 15.36 8.145
```

So Al has 8.146 − (4.004) = 4.14 eV.

```
Ag, 9 layers, 20×20×1 mesh

 E-fermi :   3.0705     XC(G=0):  -8.9833     alpha+bet : -6.3007

−15.12 7.538; −13.62 7.537; −12.12 7.489; −10.62 5.384; −9.12 −10.134; −7.62 −4.396; −6.12 2.654; −4.62 −13.264; −3.12 0.235; −1.62 −0.237; −0.12 −13.071; 1.38 2.918; 2.88 −5.026; 4.38 −9.917; 5.88 3.656; 7.38 −9.875; 8.88 −4.741; 10.38 3.585; 11.88 7.450; 13.38 7.536; 14.88 7.538
```

So Ag has 7.538 − (3.070) = 4.47 eV.

```
Cu, 10 layers, 22×22×1 mesh

 E-fermi :   1.7365     XC(G=0):  -9.4817     alpha+bet : -7.3724

−14.81 6.679; −13.31 6.674; −11.81 6.627; −10.31 4.255; −8.81 −5.879; −7.31 −8.695; −5.81 −1.137; −4.31 0.255; −2.81 −7.567; −1.31 −7.301; 0.19 0.661; 1.69 −1.623; 3.19 −9.003; 4.69 −5.147; 6.19 1.355; 7.69 −3.765; 9.19 −9.046; 10.69 5.743; 12.19 6.656; 13.69 6.675; 15.19 6.680
```

So Cu has 6.679 − (1.736) = 4.94 eV.

```
Pt, 9 layers, 20×20×1 mesh

 E-fermi :   4.3449     XC(G=0): -10.1580     alpha+bet : -9.2344

−14.69 10.172; −13.19 10.170; −11.69 10.127; −10.19 6.765; −8.69 −10.223; −7.19 −10.721; −5.69 3.965; −4.19 −12.144; −2.69 −10.215; −1.19 3.995; 0.31 −12.902; 1.81 −9.117; 3.31 3.831; 4.81 −13.684; 6.31 −8.427; 7.81 4.113; 9.31 −14.334; 10.81 9.616; 12.31 10.164; 13.81 10.171; 15.31 10.172
```

So Pt has 10.172 − (4.345) = 5.83 eV.

The barriers are those on (001), as the mean of its two sides, in the HSE06-shifted levels, whose ionisation energy is 6.01 eV and affinity 1.87 eV.

| Metal | Φ on (111) (eV) | Barrier for electrons (eV) | Barrier for holes (eV) |
| --- | --- | --- | --- |
| Al | 4.14 | 2.27 | 1.87 |
| Ag | 4.47 | 2.60 | 1.54 |
| Cu | 4.94 | 3.07 | 1.07 |
| Pt | 5.83 | 3.96 | 0.19 |

### Other orderings of this polymorph

#### F1-1

It stands for 17% of the weight at 300 K. For its crystal VASP printed:

```
 average (electrostatic) potential at core
       1-121.5475       2-121.3807       3-121.2084       4-121.3796       5-121.3771
       6-121.3771       7-121.5475       8-121.3807       9-121.2084      10-121.3796
      11-121.3286      12-121.3286      13-121.4827      14-121.4827      15-121.0183
      16-121.0183      17-120.2356      18-120.2356      19-121.6686      20-121.5953
      21-121.4311      22-121.5133      23-121.5556      24-121.5556      25-121.6686
      26-121.5953      27-121.4311      28-121.5133      29-121.3848      30-121.3848
      31-121.6223      32-121.6223      33-121.2596      34-121.2596      35-120.3099
      36-120.3099      37 -89.0338      38 -89.0338      39 -89.4141      40 -89.4141
      41 -89.4260      42 -89.4260      43 -89.4627      44 -89.4627      45 -89.1120
      46 -89.1120      47 -89.4782      48 -89.4782      49 -37.1973      50 -37.1973
      51 -37.2586      52 -37.2586      53 -82.2630      54 -82.2630      55 -82.2246
      56 -82.2246

 k-point    14 :       0.4000    0.3333    0.5000
  band No.  band energies     occupation 
    186       1.7230      2.00000
    187       2.3100      2.00000
    188       2.3135      2.00000
    189       6.4188      0.00000
    190       6.4693      0.00000
    191       7.0984      0.00000

 k-point     1 :       0.0000    0.0000    0.0000
  band No.  band energies     occupation 
    186       1.1004      2.00000
    187       2.1038      2.00000
    188       2.1165      2.00000
    189       5.5041      0.00000
    190       6.0585      0.00000
    191       6.6716      0.00000
```

With the k-points of its band structure as well, its valence top is 2.313 eV, and its gap is 3.191 eV.

##### The (001) face of F1-1

The slab has 56 atoms in 1 repeat of the crystal, and as cut is 19.6 Å thick. No thicker one was run in DFT.

This is VASP's electrostatic energy of an electron, averaged over planes, on the slab's own zero. Each pair is a height above the slab's middle in Å and the energy in eV.

```
−16.42 4.342; −15.92 4.343; −15.42 4.343; −14.92 4.343; −14.42 4.344; −13.92 4.345; −13.42 4.347; −12.92 4.348; −12.42 4.345; −11.92 4.325; −11.42 4.233; −10.92 3.872; −10.42 2.609; −9.92 0.715; −9.42 −0.153; −8.92 0.103; −8.42 0.246; −7.92 −3.391; −7.42 −7.192; −6.92 −9.564; −6.42 −6.103; −5.92 −3.201; −5.42 −0.332; −4.92 3.308; −4.42 0.483; −3.92 −3.167; −3.42 −6.002; −2.92 −9.748; −2.42 −6.978; −1.92 −4.402; −1.42 −0.731; −0.92 −1.267; −0.42 −3.150; 0.08 −3.364; 0.58 −2.130; 1.08 −0.325; 1.58 −2.380; 2.08 −5.826; 2.58 −6.471; 3.08 −7.635; 3.58 −3.081; 4.08 −2.224; 4.58 1.539; 5.08 1.466; 5.58 −2.062; 6.08 −3.503; 6.58 −7.884; 7.08 −6.896; 7.58 −5.930; 8.08 −1.606; 8.58 −0.729; 9.08 −0.992; 9.58 0.840; 10.08 2.814; 10.58 4.156; 11.08 4.538; 11.58 4.635; 12.08 4.657; 12.58 4.661; 13.08 4.662; 13.58 4.661; 14.08 4.661; 14.58 4.661; 15.08 4.660; 15.58 4.660; 16.08 4.660; 16.58 4.660
```

The vacuum level, read 1.5 Å from the cell's edge, is 4.343 eV below the slab and 4.660 above it. It changes by 0.001 eV over the next 0.7 Å inward.

VASP printed the potential at each atom's core, and the levels at the k-points of the slab's highest filled one and its lowest empty one:

```
 average (electrostatic) potential at core
       1-124.1813       2-123.9836       3-125.0149       4-124.7850       5-124.7295
       6-124.7807       7-124.6809       8-124.6203       9-124.8386      10-124.7206
      11-124.7541      12-124.6191      13-124.8601      14-124.9702      15-124.7462
      16-124.7334      17-124.4105      18-123.6295      19-123.7033      20-124.6536
      21-124.7834      22-124.9163      23-125.0459      24-125.0102      25-124.8258
      26-124.9954      27-124.9665      28-125.0109      29-124.9669      30-124.8832
      31-125.0255      32-125.2405      33-124.8541      34-125.0037      35-124.0412
      36-124.0493      37 -92.6809      38 -92.5932      39 -92.9172      40 -92.7419
      41 -92.8887      42 -92.7915      43 -92.8059      44 -92.4301      45 -92.5126
      46 -92.8843      47 -92.9464      48 -92.6679      49 -40.5896      50 -40.6730
      51 -40.7268      52 -40.4893      53 -86.3727      54 -85.6563      55 -85.6204
      56 -86.2026

 k-point     6 :       0.5000    0.5000    0.0000
  band No.  band energies     occupation 
    186      -1.8933      2.00000
    187      -1.5782      2.00000
    188      -1.0897      2.00000
    189       2.0729      0.00000
    190       2.4982      0.00000
    191       3.0765      0.00000

 k-point     1 :       0.0000    0.0000    0.0000
  band No.  band energies     occupation 
    186      -2.3488      2.00000
    187      -2.2579      2.00000
    188      -1.2838      2.00000
    189       1.8024      0.00000
    190       2.0489      0.00000
    191       2.3903      0.00000
```

The potential at each atom's core, in eV, is compared with that at the same site of the crystal. The atoms marked as inner give the shift between the two zeros, and the others show how far the face's influence reaches.

| Atom | Height (Å) | In the slab | In the crystal | Shift | Inner |
| --- | --- | --- | --- | --- | --- |
| Sn 53 | −9.70 | −86.373 | −82.225 | −4.148 |  |
| O 1 | −9.09 | −124.181 | −120.236 | −3.946 |  |
| O 2 | −8.54 | −123.984 | −121.018 | −2.965 |  |
| O 3 | −7.89 | −125.015 | −121.329 | −3.686 |  |
| Si 37 | −7.74 | −92.681 | −89.034 | −3.647 |  |
| O 4 | −7.45 | −124.785 | −121.380 | −3.405 |  |
| Si 38 | −7.05 | −92.593 | −89.414 | −3.179 |  |
| O 6 | −6.90 | −124.781 | −121.483 | −3.298 |  |
| Si 39 | −6.90 | −92.917 | −89.426 | −3.491 |  |
| O 5 | −6.72 | −124.730 | −121.547 | −3.182 |  |
| O 7 | −6.43 | −124.681 | −121.208 | −3.472 |  |
| O 8 | −5.98 | −124.620 | −121.381 | −3.240 |  |
| Si 40 | −5.86 | −92.742 | −89.463 | −3.279 |  |
| O 9 | −5.43 | −124.839 | −121.377 | −3.462 |  |
| O 10 | −4.32 | −124.721 | −121.377 | −3.344 |  |
| Si 41 | −3.88 | −92.889 | −89.463 | −3.426 | yes |
| O 11 | −3.79 | −124.754 | −121.381 | −3.373 | yes |
| O 12 | −3.37 | −124.619 | −121.208 | −3.411 | yes |
| O 13 | −3.03 | −124.860 | −121.483 | −3.377 | yes |
| O 14 | −2.97 | −124.970 | −121.547 | −3.423 | yes |
| Si 42 | −2.87 | −92.791 | −89.426 | −3.365 | yes |
| Si 43 | −2.76 | −92.806 | −89.414 | −3.392 | yes |
| O 15 | −2.28 | −124.746 | −121.380 | −3.367 | yes |
| Si 44 | −2.01 | −92.430 | −89.034 | −3.396 | yes |
| O 16 | −1.87 | −124.733 | −121.329 | −3.405 | yes |
| O 17 | −1.24 | −124.410 | −121.018 | −3.392 | yes |
| O 18 | −0.73 | −123.629 | −120.236 | −3.394 | yes |
| Sn 54 | −0.16 | −85.656 | −82.263 | −3.393 | yes |
| Sn 55 | 0.05 | −85.620 | −82.225 | −3.396 | yes |
| O 19 | 0.64 | −123.703 | −120.310 | −3.393 | yes |
| O 20 | 1.19 | −124.654 | −121.260 | −3.394 | yes |
| O 21 | 1.76 | −124.783 | −121.385 | −3.399 | yes |
| Si 45 | 1.92 | −92.513 | −89.112 | −3.401 | yes |
| O 22 | 2.17 | −124.916 | −121.513 | −3.403 | yes |
| O 23 | 2.72 | −125.046 | −121.669 | −3.377 | yes |
| Ge 49 | 2.79 | −40.590 | −37.197 | −3.392 | yes |
| Si 46 | 2.81 | −92.884 | −89.478 | −3.406 | yes |
| O 24 | 3.12 | −125.010 | −121.622 | −3.388 | yes |
| O 25 | 3.33 | −124.826 | −121.431 | −3.395 | yes |
| Ge 50 | 3.89 | −40.673 | −37.259 | −3.414 | yes |
| O 26 | 4.03 | −124.995 | −121.595 | −3.400 | yes |
| O 27 | 4.18 | −124.966 | −121.556 | −3.411 | yes |
| O 28 | 5.43 | −125.011 | −121.556 | −3.455 |  |
| O 29 | 5.69 | −124.967 | −121.595 | −3.372 |  |
| Ge 51 | 5.76 | −40.727 | −37.259 | −3.468 |  |
| O 30 | 6.29 | −124.883 | −121.431 | −3.452 |  |
| O 31 | 6.53 | −125.025 | −121.622 | −3.403 |  |
| Si 47 | 6.80 | −92.946 | −89.478 | −3.468 |  |
| O 32 | 6.92 | −125.240 | −121.669 | −3.572 |  |
| Ge 52 | 6.92 | −40.489 | −37.197 | −3.292 |  |
| O 33 | 7.40 | −124.854 | −121.513 | −3.341 |  |
| Si 48 | 7.67 | −92.668 | −89.112 | −3.556 |  |
| O 34 | 7.86 | −125.004 | −121.385 | −3.619 |  |
| O 35 | 8.54 | −124.041 | −121.260 | −2.782 |  |
| O 36 | 8.93 | −124.049 | −120.310 | −3.739 |  |
| Sn 56 | 9.39 | −86.203 | −82.263 | −3.940 |  |

The 27 inner atoms' mean shift is −3.396 eV, with a scatter of 0.014 about a slope that, if it went on, would drop 0.01 eV from the middle to a side.

So the crystal's valence top lies at 2.313 + (−3.396) = −1.083 eV on the slab's zero. The ionisation energy is 4.502 − (−1.083) = 5.585 eV, as the mean of 5.43 below and 5.74 above. The electron affinity is that less the gap, 5.585 − 3.191 = 2.394 eV.

At each point of the relaxation the driver returned the mean vacuum level and the held cores' mean potential, in eV.

| Point | Vacuum | Cores | Difference |
| --- | --- | --- | --- |
| 1 | 4.427 | −108.386 | 112.813 |
| 2 | 4.502 | −108.462 | 112.964 |

For both energies the error in eV is 0.014 for the inner cores' scatter, 0.008 for the field inside and 0.151 for the last step of the relaxation, which combine as √(0.014² + 0.008² + 0.151²) = 0.152. The slab's highest filled level lies 0.01 eV below the crystal's valence top. Within the atoms' spheres it is 59% O p, 22% Sn s and 16% Sn p, with none on the 25% of the atoms that lie within 2.5 Å of the outermost. The slab's lowest empty level lies 0.31 eV below the crystal's conduction bottom. Within the atoms' spheres it is 80% Sn p and 14% O p, with 97% on the 25% of the atoms that lie within 2.5 Å of the outermost.

These are the states per eV and atom near the edges, by slices of height in Å. Energies are in eV from the crystal's valence top.

| Energy | −9.7 to −7.5 | −7.5 to −5.4 | −5.4 to −3.2 | −3.2 to −1.1 | −1.1 to 1.1 | 1.1 to 3.2 | 3.2 to 5.4 | 5.4 to 7.5 | 7.5 to 9.7 |
| --- | --- | --- | --- | --- | --- | --- | --- | --- | --- |
| −2.41 | 0.857 | 0.745 | 0.816 | 0.686 | 0.637 | 0.861 | 1.204 | 0.998 | 0.878 |
| −2.21 | 0.758 | 0.680 | 0.779 | 0.605 | 0.549 | 0.660 | 0.922 | 0.742 | 1.027 |
| −2.01 | 0.512 | 0.502 | 0.600 | 0.568 | 0.831 | 0.527 | 0.570 | 0.528 | 0.772 |
| −1.81 | 0.349 | 0.437 | 0.426 | 0.383 | 0.551 | 0.190 | 0.102 | 0.053 | 0.077 |
| −1.61 | 0.683 | 0.240 | 0.103 | 0.104 | 0.557 | 0.235 | 0.094 | 0.091 | 0.557 |
| −1.41 | 0.435 | 0.112 | 0.177 | 0.340 | 0.876 | 0.197 | 0.084 | 0.096 | 0.582 |
| −1.21 | 0.584 | 0.062 | 0.057 | 0.085 | 0.232 | 0.034 | 0.019 | 0.024 | 0.249 |
| −1.01 | 0.241 | 0.017 | 0.012 | 0.040 | 0.251 | 0.037 | 0.019 | 0.037 | 0.529 |
| −0.81 | 0.008 | 0.001 | 0.005 | 0.030 | 0.192 | 0.028 | 0.011 | 0.018 | 0.318 |
| −0.61 | 0.000 | 0.000 | 0.001 | 0.012 | 0.092 | 0.010 | 0.002 | 0.002 | 0.031 |
| −0.41 | 0.000 | 0.000 | 0.002 | 0.025 | 0.186 | 0.022 | 0.003 | 0.000 | 0.000 |
| −0.21 | 0.000 | 0.000 | 0.004 | 0.054 | 0.352 | 0.047 | 0.004 | 0.000 | 0.000 |
| −0.01 | 0.000 | 0.000 | 0.006 | 0.085 | 0.536 | 0.072 | 0.006 | 0.000 | 0.000 |
| 0.19 | 0.000 | 0.000 | 0.000 | 0.006 | 0.037 | 0.005 | 0.000 | 0.000 | 0.000 |
| 0.39 | 0.000 | 0.000 | 0.000 | 0.000 | 0.000 | 0.000 | 0.000 | 0.000 | 0.000 |
| 0.59 | 0.000 | 0.000 | 0.000 | 0.000 | 0.000 | 0.000 | 0.000 | 0.000 | 0.000 |
| 0.79 | 0.000 | 0.000 | 0.000 | 0.000 | 0.000 | 0.000 | 0.000 | 0.000 | 0.000 |
| 0.99 | 0.000 | 0.000 | 0.000 | 0.000 | 0.000 | 0.000 | 0.000 | 0.000 | 0.000 |
| 1.79 | 0.000 | 0.000 | 0.000 | 0.000 | 0.000 | 0.000 | 0.000 | 0.000 | 0.000 |
| 1.99 | 0.000 | 0.000 | 0.000 | 0.000 | 0.000 | 0.000 | 0.000 | 0.000 | 0.000 |
| 2.19 | 0.000 | 0.000 | 0.000 | 0.000 | 0.000 | 0.000 | 0.000 | 0.000 | 0.000 |
| 2.39 | 0.000 | 0.000 | 0.000 | 0.000 | 0.000 | 0.000 | 0.000 | 0.000 | 0.000 |
| 2.59 | 0.002 | 0.000 | 0.000 | 0.000 | 0.000 | 0.000 | 0.000 | 0.000 | 0.000 |
| 2.79 | 0.121 | 0.004 | 0.000 | 0.000 | 0.000 | 0.000 | 0.000 | 0.000 | 0.000 |
| 2.99 | 0.459 | 0.013 | 0.000 | 0.000 | 0.003 | 0.003 | 0.006 | 0.006 | 0.016 |
| 3.19 | 0.288 | 0.008 | 0.000 | 0.000 | 0.008 | 0.007 | 0.016 | 0.018 | 0.077 |
| 3.39 | 0.011 | 0.000 | 0.000 | 0.001 | 0.018 | 0.013 | 0.031 | 0.046 | 0.388 |
| 3.59 | 0.000 | 0.000 | 0.001 | 0.003 | 0.042 | 0.026 | 0.045 | 0.040 | 0.335 |
| 3.79 | 0.000 | 0.000 | 0.002 | 0.007 | 0.095 | 0.051 | 0.074 | 0.040 | 0.066 |
| 3.99 | 0.000 | 0.000 | 0.003 | 0.013 | 0.166 | 0.058 | 0.091 | 0.076 | 0.066 |
| 4.19 | 0.000 | 0.000 | 0.004 | 0.019 | 0.228 | 0.033 | 0.056 | 0.097 | 0.074 |
| 4.39 | 0.000 | 0.000 | 0.002 | 0.008 | 0.085 | 0.016 | 0.042 | 0.083 | 0.063 |
| 4.59 | 0.020 | 0.003 | 0.011 | 0.029 | 0.273 | 0.094 | 0.117 | 0.032 | 0.028 |
| 4.79 | 0.171 | 0.011 | 0.008 | 0.021 | 0.192 | 0.080 | 0.109 | 0.080 | 0.084 |
| 4.99 | 0.378 | 0.020 | 0.013 | 0.045 | 0.350 | 0.116 | 0.134 | 0.097 | 0.172 |
| 5.19 | 0.060 | 0.004 | 0.006 | 0.021 | 0.168 | 0.072 | 0.134 | 0.104 | 0.398 |
| 5.39 | 0.146 | 0.026 | 0.019 | 0.057 | 0.471 | 0.096 | 0.150 | 0.109 | 0.156 |
| 5.59 | 0.243 | 0.028 | 0.016 | 0.056 | 0.463 | 0.073 | 0.074 | 0.024 | 0.025 |

#### F1-127

It stands for 13% of the weight at 300 K. For its crystal VASP printed:

```
 average (electrostatic) potential at core
       1-121.5736       2-121.4476       3-121.3136       4-121.4879       5-121.4579
       6-121.4489       7-121.5952       8-121.4427       9-121.2926      10-121.4302
      11-121.3429      12-121.3800      13-121.5534      14-121.5273      15-121.0637
      16-121.2241      17-120.4771      18-120.2445      19-121.5114      20-121.4748
      21-121.3120      22-121.3593      23-121.4228      24-121.3985      25-121.6183
      26-121.3530      27-121.2010      28-121.4109      29-121.3625      30-121.2897
      31-121.4852      32-121.5311      33-121.0674      34-120.9980      35-120.1954
      36-120.2589      37 -89.0293      38 -89.3935      39 -89.3511      40 -89.4781
      41 -89.4337      42 -89.0436      43 -89.0131      44 -89.3986      45 -89.3941
      46 -89.3829      47 -89.4707      48 -89.4794      49 -36.8728      50 -37.1822
      51 -37.2266      52 -37.2243      53 -82.2525      54 -82.1831      55 -82.2161
      56 -82.2566

 k-point    14 :       0.4000    0.3333    0.5000
  band No.  band energies     occupation 
    186       1.7937      2.00000
    187       2.3240      2.00000
    188       2.3456      2.00000
    189       6.4670      0.00000
    190       6.6113      0.00000
    191       7.2854      0.00000

 k-point     1 :       0.0000    0.0000    0.0000
  band No.  band energies     occupation 
    186       1.1292      2.00000
    187       2.0811      2.00000
    188       2.1224      2.00000
    189       5.8230      0.00000
    190       6.2701      0.00000
    191       6.5371      0.00000
```

With the k-points of its band structure as well, its valence top is 2.346 eV, and its gap is 3.478 eV.

##### The (001) face of F1-127

The slab has 56 atoms in 1 repeat of the crystal, and as cut is 19.5 Å thick. No thicker one was run in DFT.

This is VASP's electrostatic energy of an electron, averaged over planes, on the slab's own zero. Each pair is a height above the slab's middle in Å and the energy in eV.

```
−16.41 4.498; −15.91 4.498; −15.41 4.498; −14.91 4.499; −14.41 4.500; −13.91 4.502; −13.41 4.505; −12.91 4.508; −12.41 4.510; −11.91 4.503; −11.41 4.451; −10.91 4.225; −10.41 3.359; −9.91 1.390; −9.41 −0.241; −8.91 −0.400; −8.41 −0.056; −7.91 −3.653; −7.41 −7.443; −6.91 −9.917; −6.41 −5.390; −5.91 −1.392; −5.41 −0.191; −4.91 3.156; −4.41 0.503; −3.91 −3.474; −3.41 −5.655; −2.91 −9.710; −2.41 −6.912; −1.91 −4.372; −1.41 −1.096; −0.91 −1.140; −0.41 −3.191; 0.09 −3.571; 0.59 −2.206; 1.09 −0.319; 1.59 −3.152; 2.09 −6.062; 2.59 −8.932; 3.09 −8.210; 3.59 −2.164; 4.09 −1.298; 4.59 2.298; 5.09 1.598; 5.59 −3.320; 6.09 −4.579; 6.59 −8.050; 7.09 −6.719; 7.59 −3.225; 8.09 −0.881; 8.59 0.106; 9.09 −0.871; 9.59 0.123; 10.09 1.984; 10.59 3.714; 11.09 4.285; 11.59 4.435; 12.09 4.471; 12.59 4.479; 13.09 4.480; 13.59 4.480; 14.09 4.480; 14.59 4.480; 15.09 4.480; 15.59 4.479; 16.09 4.479; 16.59 4.479
```

The vacuum level, read 1.5 Å from the cell's edge, is 4.498 eV below the slab and 4.480 above it. It changes by 0.002 eV over the next 0.7 Å inward.

VASP printed the potential at each atom's core, and the levels at the k-points of the slab's highest filled one and its lowest empty one:

```
 average (electrostatic) potential at core
       1-124.0569       2-123.8733       3-124.9433       4-124.7058       5-124.9879
       6-124.8371       7-124.7114       8-124.7654       9-124.8228      10-124.7818
      11-124.7287      12-124.6013      13-124.8596      14-124.9109      15-124.7698
      16-124.7038      17-124.4071      18-123.6101      19-123.6726      20-124.4859
      21-124.7908      22-124.8696      23-125.0397      24-124.9398      25-124.7776
      26-124.8680      27-124.8656      28-124.9633      29-124.7590      30-124.8060
      31-124.9177      32-124.9035      33-124.8906      34-125.1563      35-124.1254
      36-124.3509      37 -92.5780      38 -92.6013      39 -92.8889      40 -92.8845
      41 -92.7723      42 -92.7868      43 -92.4225      44 -92.4725      45 -92.8166
      46 -92.9096      47 -92.8267      48 -92.8888      49 -40.5727      50 -40.6884
      51 -40.4241      52 -40.5253      53 -86.2547      54 -85.6365      55 -85.6024
      56 -86.3472

 k-point     6 :       0.5000    0.5000    0.0000
  band No.  band energies     occupation 
    186      -1.9513      2.00000
    187      -1.5262      2.00000
    188      -1.0834      2.00000
    189       2.1111      0.00000
    190       2.2878      0.00000
    191       3.1867      0.00000

 k-point     1 :       0.0000    0.0000    0.0000
  band No.  band energies     occupation 
    186      -2.3385      2.00000
    187      -2.3034      2.00000
    188      -1.2970      2.00000
    189       1.9180      0.00000
    190       2.0105      0.00000
    191       2.6330      0.00000
```

The potential at each atom's core, in eV, is compared with that at the same site of the crystal. The atoms marked as inner give the shift between the two zeros, and the others show how far the face's influence reaches.

| Atom | Height (Å) | In the slab | In the crystal | Shift | Inner |
| --- | --- | --- | --- | --- | --- |
| Sn 53 | −9.53 | −86.255 | −82.252 | −4.002 |  |
| O 1 | −9.06 | −124.057 | −120.259 | −3.798 |  |
| O 2 | −8.50 | −123.873 | −121.067 | −2.806 |  |
| O 3 | −7.86 | −124.943 | −121.362 | −3.581 |  |
| Si 37 | −7.73 | −92.578 | −89.044 | −3.534 |  |
| O 4 | −7.47 | −124.706 | −121.411 | −3.295 |  |
| Si 38 | −7.05 | −92.601 | −89.394 | −3.207 |  |
| O 5 | −6.92 | −124.988 | −121.618 | −3.370 |  |
| Si 39 | −6.87 | −92.889 | −89.471 | −3.418 |  |
| O 6 | −6.84 | −124.837 | −121.531 | −3.306 |  |
| O 7 | −6.39 | −124.711 | −121.312 | −3.399 |  |
| O 8 | −5.87 | −124.765 | −121.475 | −3.291 |  |
| Ge 49 | −5.86 | −40.573 | −37.224 | −3.348 |  |
| O 9 | −5.40 | −124.823 | −121.398 | −3.424 |  |
| O 10 | −4.25 | −124.782 | −121.423 | −3.359 |  |
| Si 40 | −3.88 | −92.885 | −89.479 | −3.405 | yes |
| O 11 | −3.82 | −124.729 | −121.353 | −3.376 | yes |
| O 12 | −3.35 | −124.601 | −121.201 | −3.400 | yes |
| O 13 | −3.03 | −124.860 | −121.485 | −3.374 | yes |
| O 14 | −2.94 | −124.911 | −121.511 | −3.400 | yes |
| Si 41 | −2.83 | −92.772 | −89.383 | −3.389 | yes |
| Si 42 | −2.77 | −92.787 | −89.399 | −3.388 | yes |
| O 15 | −2.27 | −124.770 | −121.359 | −3.410 | yes |
| Si 43 | −1.99 | −92.422 | −89.013 | −3.409 | yes |
| O 16 | −1.80 | −124.704 | −121.290 | −3.414 | yes |
| O 17 | −1.26 | −124.407 | −120.998 | −3.409 | yes |
| O 18 | −0.70 | −123.610 | −120.195 | −3.415 | yes |
| Sn 54 | −0.16 | −85.636 | −82.216 | −3.420 | yes |
| Sn 55 | 0.07 | −85.602 | −82.183 | −3.419 | yes |
| O 19 | 0.57 | −123.673 | −120.245 | −3.428 | yes |
| O 20 | 1.21 | −124.486 | −121.064 | −3.422 | yes |
| O 21 | 1.74 | −124.791 | −121.343 | −3.448 | yes |
| Si 44 | 1.86 | −92.472 | −89.029 | −3.443 | yes |
| O 22 | 2.13 | −124.870 | −121.430 | −3.439 | yes |
| Si 45 | 2.68 | −92.817 | −89.394 | −3.423 | yes |
| O 23 | 2.72 | −125.040 | −121.595 | −3.444 | yes |
| Si 46 | 2.75 | −92.910 | −89.478 | −3.431 | yes |
| O 24 | 2.92 | −124.940 | −121.527 | −3.413 | yes |
| O 25 | 3.24 | −124.778 | −121.314 | −3.464 | yes |
| Ge 50 | 3.79 | −40.688 | −37.227 | −3.462 | yes |
| O 26 | 3.83 | −124.868 | −121.448 | −3.420 | yes |
| O 27 | 4.19 | −124.866 | −121.449 | −3.417 |  |
| O 28 | 5.40 | −124.963 | −121.458 | −3.505 |  |
| Si 47 | 5.72 | −92.827 | −89.434 | −3.393 |  |
| O 29 | 5.78 | −124.759 | −121.443 | −3.316 |  |
| O 30 | 6.22 | −124.806 | −121.293 | −3.513 |  |
| O 31 | 6.65 | −124.918 | −121.553 | −3.364 |  |
| O 32 | 6.72 | −124.903 | −121.574 | −3.330 |  |
| Si 48 | 6.79 | −92.889 | −89.351 | −3.538 |  |
| Ge 51 | 6.95 | −40.424 | −37.182 | −3.242 |  |
| O 33 | 7.29 | −124.891 | −121.488 | −3.403 |  |
| Ge 52 | 7.66 | −40.525 | −36.873 | −3.653 |  |
| O 34 | 7.89 | −125.156 | −121.380 | −3.776 |  |
| O 35 | 8.57 | −124.125 | −121.224 | −2.901 |  |
| O 36 | 9.12 | −124.351 | −120.477 | −3.874 |  |
| Sn 56 | 9.55 | −86.347 | −82.257 | −4.091 |  |

The 26 inner atoms' mean shift is −3.418 eV, with a scatter of 0.013 about a slope that, if it went on, would drop 0.07 eV from the middle to a side.

So the crystal's valence top lies at 2.346 + (−3.418) = −1.072 eV on the slab's zero. The ionisation energy is 4.489 − (−1.072) = 5.561 eV, as the mean of 5.57 below and 5.55 above. The electron affinity is that less the gap, 5.561 − 3.478 = 2.083 eV.

At each point of the relaxation the driver returned the mean vacuum level and the held cores' mean potential, in eV.

| Point | Vacuum | Cores | Difference |
| --- | --- | --- | --- |
| 1 | 4.394 | −109.703 | 114.097 |
| 2 | 4.489 | −109.809 | 114.298 |
| 3 | 4.492 | −109.809 | 114.301 |

For both energies the error in eV is 0.013 for the inner cores' scatter, 0.072 for the field inside and 0.201 for the last step of the relaxation, which combine as √(0.013² + 0.072² + 0.201²) = 0.214. The slab's highest filled level lies 0.01 eV below the crystal's valence top. Within the atoms' spheres it is 60% O p, 22% Sn s and 15% Sn p, with none on the 23% of the atoms that lie within 2.5 Å of the outermost. The slab's lowest empty level lies 0.49 eV below the crystal's conduction bottom. Within the atoms' spheres it is 76% Sn p, 14% O p and 4% O s, with 93% on the 23% of the atoms that lie within 2.5 Å of the outermost.

These are the states per eV and atom near the edges, by slices of height in Å. Energies are in eV from the crystal's valence top.

| Energy | −9.6 to −7.4 | −7.4 to −5.3 | −5.3 to −3.2 | −3.2 to −1.1 | −1.1 to 1.1 | 1.1 to 3.2 | 3.2 to 5.3 | 5.3 to 7.4 | 7.4 to 9.6 |
| --- | --- | --- | --- | --- | --- | --- | --- | --- | --- |
| −2.41 | 0.800 | 0.892 | 0.899 | 0.689 | 0.571 | 0.636 | 0.851 | 1.025 | 1.247 |
| −2.21 | 0.842 | 0.750 | 0.845 | 0.651 | 0.604 | 0.653 | 0.939 | 0.911 | 1.006 |
| −2.01 | 0.836 | 0.685 | 0.708 | 0.569 | 0.793 | 0.511 | 0.637 | 0.595 | 0.299 |
| −1.81 | 0.217 | 0.193 | 0.382 | 0.414 | 0.593 | 0.224 | 0.194 | 0.149 | 0.170 |
| −1.61 | 0.542 | 0.147 | 0.067 | 0.090 | 0.445 | 0.174 | 0.097 | 0.119 | 0.898 |
| −1.41 | 0.427 | 0.115 | 0.162 | 0.340 | 0.960 | 0.237 | 0.103 | 0.037 | 0.298 |
| −1.21 | 0.326 | 0.032 | 0.051 | 0.100 | 0.273 | 0.040 | 0.023 | 0.026 | 0.378 |
| −1.01 | 0.447 | 0.028 | 0.014 | 0.030 | 0.189 | 0.026 | 0.012 | 0.021 | 0.379 |
| −0.81 | 0.183 | 0.010 | 0.010 | 0.041 | 0.261 | 0.036 | 0.010 | 0.008 | 0.168 |
| −0.61 | 0.006 | 0.000 | 0.001 | 0.007 | 0.051 | 0.006 | 0.001 | 0.000 | 0.004 |
| −0.41 | 0.000 | 0.000 | 0.003 | 0.032 | 0.238 | 0.026 | 0.003 | 0.000 | 0.000 |
| −0.21 | 0.000 | 0.000 | 0.005 | 0.058 | 0.369 | 0.048 | 0.004 | 0.000 | 0.000 |
| −0.01 | 0.000 | 0.000 | 0.005 | 0.084 | 0.511 | 0.068 | 0.005 | 0.000 | 0.000 |
| 0.19 | 0.000 | 0.000 | 0.000 | 0.006 | 0.033 | 0.005 | 0.000 | 0.000 | 0.000 |
| 0.39 | 0.000 | 0.000 | 0.000 | 0.000 | 0.000 | 0.000 | 0.000 | 0.000 | 0.000 |
| 0.59 | 0.000 | 0.000 | 0.000 | 0.000 | 0.000 | 0.000 | 0.000 | 0.000 | 0.000 |
| 0.79 | 0.000 | 0.000 | 0.000 | 0.000 | 0.000 | 0.000 | 0.000 | 0.000 | 0.000 |
| 0.99 | 0.000 | 0.000 | 0.000 | 0.000 | 0.000 | 0.000 | 0.000 | 0.000 | 0.000 |
| 1.99 | 0.000 | 0.000 | 0.000 | 0.000 | 0.000 | 0.000 | 0.000 | 0.000 | 0.000 |
| 2.19 | 0.000 | 0.000 | 0.000 | 0.000 | 0.000 | 0.000 | 0.000 | 0.000 | 0.000 |
| 2.39 | 0.000 | 0.000 | 0.000 | 0.000 | 0.000 | 0.000 | 0.000 | 0.000 | 0.000 |
| 2.59 | 0.000 | 0.000 | 0.000 | 0.000 | 0.000 | 0.000 | 0.000 | 0.000 | 0.000 |
| 2.79 | 0.001 | 0.000 | 0.000 | 0.000 | 0.000 | 0.000 | 0.000 | 0.001 | 0.020 |
| 2.99 | 0.095 | 0.005 | 0.001 | 0.000 | 0.000 | 0.000 | 0.002 | 0.020 | 0.348 |
| 3.19 | 0.408 | 0.021 | 0.003 | 0.000 | 0.000 | 0.000 | 0.002 | 0.031 | 0.472 |
| 3.39 | 0.289 | 0.014 | 0.002 | 0.000 | 0.000 | 0.000 | 0.000 | 0.002 | 0.032 |
| 3.59 | 0.014 | 0.001 | 0.001 | 0.002 | 0.021 | 0.005 | 0.007 | 0.004 | 0.004 |
| 3.79 | 0.000 | 0.001 | 0.002 | 0.004 | 0.037 | 0.008 | 0.012 | 0.006 | 0.007 |
| 3.99 | 0.000 | 0.001 | 0.004 | 0.011 | 0.113 | 0.018 | 0.024 | 0.012 | 0.016 |
| 4.19 | 0.002 | 0.005 | 0.011 | 0.032 | 0.347 | 0.039 | 0.044 | 0.051 | 0.081 |
| 4.39 | 0.009 | 0.013 | 0.011 | 0.020 | 0.215 | 0.023 | 0.029 | 0.073 | 0.146 |
| 4.59 | 0.045 | 0.048 | 0.025 | 0.013 | 0.093 | 0.015 | 0.025 | 0.082 | 0.217 |
| 4.79 | 0.061 | 0.062 | 0.035 | 0.030 | 0.231 | 0.041 | 0.059 | 0.150 | 0.418 |
| 4.99 | 0.176 | 0.092 | 0.047 | 0.030 | 0.213 | 0.041 | 0.058 | 0.111 | 0.227 |
| 5.19 | 0.353 | 0.100 | 0.048 | 0.026 | 0.161 | 0.088 | 0.176 | 0.048 | 0.068 |
| 5.39 | 0.097 | 0.079 | 0.046 | 0.059 | 0.491 | 0.130 | 0.209 | 0.038 | 0.049 |
| 5.59 | 0.134 | 0.124 | 0.070 | 0.064 | 0.529 | 0.087 | 0.100 | 0.024 | 0.036 |
| 5.79 | 0.111 | 0.058 | 0.034 | 0.036 | 0.240 | 0.043 | 0.043 | 0.070 | 0.112 |

Over the lowest such faces of the orderings F1-28, F1-1 and F1-127, which stand for 95% of the weight at 300 K, the ionisation energy averages 6.00 eV with a spread of 0.02, and the affinity 1.87 eV with a spread of 0.09, with the same correction from HSE06 for each. The weighted means are (0.656 × 6.012 + 0.170 × 5.990 + 0.126 × 5.966)/0.952 = 6.002 and (0.656 × 1.871 + 0.170 × 1.985 + 0.126 × 1.674)/0.952 = 1.865 eV.

### Wall times

VASP, r²SCAN+rVV10: the crystal of 56 atoms on a 5×3×2 mesh took 108 minutes on a machine with 16 CPU cores. VASP, HSE06 and r²SCAN+rVV10 together: the crystal of 56 atoms on a 3×2×1 mesh took 26 minutes on a machine with 60 CPU cores. VASP, HSE06 and r²SCAN+rVV10 together: the thin slab of 56 atoms on a 2×1×1 mesh took 10 minutes on a machine with 60 CPU cores.

### Result

On (001), the lowest of the faces that give band edges in DFT, the ionisation energy is 6.01 ± 0.17 eV and the electron affinity 1.87 ± 0.17 eV in the HSE06-shifted levels, with a gap of 4.14 eV. These are the means of its two unlike sides. The error in eV is 0.018 for the inner cores' scatter, 0.030 for the field inside, 0.021 for the last step of the relaxation, 0.089 for the mesh and 0.136 for the hybrid's shift, which combine as √(0.018² + 0.030² + 0.021² + 0.089² + 0.136²) = 0.168, and leaves out the functional's own. In r²SCAN+rVV10 they are 5.61 and 2.28 eV, which shows how much the functional matters.

By the Schottky–Mott rule, which ignores the interface's own states, the barrier for electrons from Al is 2.27 eV, and that for holes from Pt is 0.19 eV. Water's redox levels weren't simulated, so nothing is claimed about splitting it.

### Limits

The faces are clean and in vacuum. Water, adsorbates or another termination add dipoles, which would move these levels. Spin–orbit coupling is left out, and would move an edge that lies on a heavy element.
